# Simulated properties of Ce2CuSi3S9F, polymorph F1 (part 2 of 2)

The nominal charges in Ce2CuSi3S9F are Ce +3, Cu +1, Si +4, S -2 and F -1. A structure search gave the polymorphs and their orderings their names. “The learned potential” is the interatomic potential of that search. PET-MAD and PET-OMat are open learned potentials, and are named wherever they're used. These logs supplement a report on the compound, whose other calculations supply the inputs that aren't derived here.

F1-1, one ordering of polymorph F1, as relaxed in r²SCAN+rVV10 with no U, in fractional coordinates:
P21; a 7.076, b 10.992, c 9.622, α 90.0, β 107.9, γ 90.0
Ce 2a 0.095 0.716 0.662
Ce 2a 0.546 0.357 0.626
Si 2a 0.097 0.309 0.706
Si 2a 0.604 0.700 0.722
Si 2a 0.954 0.909 0.951
Cu 2a 0.639 0.590 0.043
S 2a 0.118 0.221 0.099
S 2a 0.038 0.943 0.182
S 2a 0.551 0.069 0.194
S 2a 0.618 0.757 0.164
S 2a 0.673 0.626 0.541
S 2a 0.870 0.181 0.634
S 2a 0.884 0.913 0.475
S 2a 0.450 0.863 0.667
S 2a 0.184 0.928 0.865
F 2a 0.230 0.498 0.109
Ce has 7 or 8 S at 2.84–3.27 Å; Si has 4 S/F at 1.59–2.21 Å; Cu has 3 S at 2.20–2.28 Å.
By those neighbours, the Ce polyhedra share corners and edges with one another and form sheets; the Si polyhedra share corners with one another and form isolated groups; no two Cu share an anion. All the bonds between cations and anions together form a three-dimensional network.

A calculation below may use another cell or other axes, or relax the structure again.

## Native point defects in polymorph F1 of Ce₂CuSi₃S₉F

### The set-up

The host is state F1-1, which belongs to polymorph F1. Its space group is P2_1, with 32 atoms in its smallest cell.

Each defect is put in a supercell of 64 atoms, whose edges are 10.04, 13.07 and 13.07 Å and whose angles are 114.5°, 77.2° and 77.2°. A defect lies 10.04 Å from its nearest image. The supercell's vectors are the rows (1, 1, 0), (1, 0, 1) and (1, 0, −1) in the small cell's. The cell is held at the perfect crystal's size and shape, as suits a dilute defect, and all the atoms move, with no symmetry imposed.

The energies are from VASP in r²SCAN+rVV10, with plane waves to 420 eV and lighter PAW datasets than the crystal's own relaxation had, as is usual for supercells. The supercell has one k-point, (0.230, −0.272, 0.250), chosen so that the waves of the shortest lattice vectors are small there, which is meant to average a defect level's dispersion. A second point, (0.313, 0.103, 0.083), is used to measure the error of that choice. VASP's output for the small cell, with these settings, ended as follows.

```
       N       E                     dE             d eps       ncg     rms          rms(c)
...
DAV:  73    -0.386044084992E+03   -0.11832E-02   -0.15904E-04 12040   0.147E-01    0.517E-02
DAV:  74    -0.386044268870E+03   -0.18388E-03   -0.88828E-05 10700   0.433E-02    0.476E-02
DAV:  75    -0.386044007505E+03    0.26136E-03   -0.41890E-05  9320   0.625E-02    0.551E-02
DAV:  76    -0.386044034375E+03   -0.26870E-04   -0.51745E-06  6520   0.198E-02    0.541E-02
DAV:  77    -0.386042116013E+03    0.19184E-02   -0.18064E-04 12230   0.193E-01    0.995E-02
DAV:  78    -0.386042167353E+03   -0.51339E-04   -0.54155E-05  8760   0.219E-02    0.985E-02
DAV:  79    -0.386042213317E+03   -0.45965E-04   -0.23779E-06  6780   0.106E-02    0.977E-02
DAV:  80    -0.386042205452E+03    0.78655E-05   -0.14264E-06  6100   0.885E-03
   1 F= -.38604221E+03 E0= -.38604221E+03  d E =-.311927E-12  mag=     0.0000

  free  energy   TOTEN  =      -386.04220545 eV
  energy  without entropy=     -386.04220545  energy(sigma->0) =     -386.04220545
```

The perfect supercell's runs took 139 min of wall time on 16 CPU cores. VASP's last iterations for it, and its energy in eV, were these.

```
       N       E                     dE             d eps       ncg     rms          rms(c)
DAV:   1    -0.772291040020E+03   -0.77229E+03   -0.43673E-04   536   0.706E-02    0.188E-02
DAV:   2    -0.772291048491E+03   -0.84709E-05   -0.89321E-05   512   0.434E-02    0.157E-02
DAV:   3    -0.772291053573E+03   -0.50823E-05   -0.48705E-05   480   0.310E-02
   1 F= -.77229105E+03 E0= -.77229105E+03  d E =-.898084E-34  mag=     0.0000

  free  energy   TOTEN  =      -772.29105357 eV
  energy  without entropy=     -772.29105357  energy(sigma->0) =     -772.29105357
```

With the second sampling of k, which measures the error of the first, it gave this.

```
   1 F= -.77219455E+03 E0= -.77219455E+03  d E =-.217541E-13  mag=     0.0000
```

Its levels round the gap, in eV, were these.

```
 spin component 1
 k-point     1 :       0.2300   -0.2720    0.2500
  band No.  band energies     occupation
    211       3.9483      1.00000
    212       3.9833      1.00000
    213       4.0303      1.00000
    214       4.0388      1.00000
    215       4.0508      1.00000
    216       4.0847      1.00000
    217       6.3516      0.00000
    218       6.4642      0.00000
    219       6.5117      0.00000
    220       6.6163      0.00000
    221       6.6555      0.00000
    222       6.7991      0.00000
 spin component 2
 k-point     1 :       0.2300   -0.2720    0.2500
  band No.  band energies     occupation
    211       3.9480      1.00000
    212       3.9834      1.00000
    213       4.0297      1.00000
    214       4.0374      1.00000
    215       4.0491      1.00000
    216       4.0858      1.00000
    217       6.3530      0.00000
    218       6.4519      0.00000
    219       6.5053      0.00000
    220       6.6307      0.00000
    221       6.6811      0.00000
    222       6.7844      0.00000
```

It printed this electrostatic potential at each atom, as an electron's energy in eV. Its atoms are F 1 to 4, Si 5 to 16, S 17 to 52, Cu 53 to 56 and Ce 57 to 64.

```
       1 -80.9605       2 -80.9608       3 -80.9689       4 -80.9531       5 -88.6966
       6 -88.8593       7 -88.8464       8 -88.7088       9 -89.2446      10 -89.2437
      11 -88.7021      12 -88.8441      13 -88.8660      14 -88.7113      15 -89.2400
      16 -89.2530      17 -90.5122      18 -90.4699      19 -90.4907      20 -90.5228
      21 -89.9054      22 -89.5865      23 -89.5794      24 -89.9163      25 -89.7179
      26 -89.3745      27 -89.3848      28 -89.6853      29 -89.5058      30 -89.5048
      31 -89.5360      32 -89.5243      33 -89.6057      34 -89.6152      35 -90.5256
      36 -90.4865      37 -90.4820      38 -90.5124      39 -89.9300      40 -89.5823
      41 -89.5787      42 -89.9169      43 -89.7007      44 -89.3668      45 -89.3655
      46 -89.7226      47 -89.5173      48 -89.5248      49 -89.5071      50 -89.5460
      51 -89.6074      52 -89.6172      53 -70.9046      54 -70.8918      55 -70.8973
      56 -70.8821      57 -85.3500      58 -85.2729      59 -85.2495      60 -85.3551
      61 -85.3722      62 -85.2765      63 -85.2712      64 -85.3640
```

With these settings the largest force in the small cell was 0.266 eV/Å, so its atoms were relaxed again, which left 0.011 eV/Å on a 4×3×2 mesh. All the work on the small cell took 43 min of wall time on 60 CPU cores. The perfect supercell's energy is −772.2911 eV, or −12.0670 eV per atom, against −386.0422/32 = −12.0638 from the small cell on that mesh. Defects are compared with the perfect supercell, and the second sampling shows how much of that difference cancels. The ions' moments start with 2 Ce up and 2 Ce down in the cell of 32 atoms, an order taken from the study of its magnetism. A Hubbard term is added, with U − J = 6.3 eV on the f shell of Ce (from linear response), in the crystal and in every phase that holds that element.

A defect's formation energy is

E_f = E_defect − E_perfect + E_corr − Σ n_i μ_i + q (E_v + E_F),

where n_i atoms of element i are added from a reservoir at the chemical potential μ_i, q is the defect's charge, E_v is the top of the valence band, E_F is the Fermi level above it, and E_corr removes what the charge owes to the cell's finite size. The sections that follow find each term.

### The band edges and the screening

These are the small cell's levels, in eV, at the k-points that hold the valence band's top and the conduction band's bottom.

```
 spin component 1
 k-point     6 :       0.5000    0.3333    0.0000
  band No.  band energies     occupation
    105       3.8685      1.00000
    106       3.9401      1.00000
    107       4.0473      1.00000
    108       4.1173      1.00000
    109       6.3782      0.00000
    110       6.6518      0.00000
    111       6.7966      0.00000

 spin component 1
 k-point     2 :       0.0000   -0.5000    0.0000
  band No.  band energies     occupation
    106       3.9662      1.00000
    107       4.0126      1.00000
    108       4.0916      1.00000
    109       6.2529      0.00000
    110       6.3851      0.00000
    111       6.6563      0.00000
    112       6.7722      0.00000
```

In the small cell the valence band's top is at 4.117 eV and the conduction band's bottom at 6.253 eV, from the cell's mean electrostatic potential. That is a gap of 2.14 eV with the Hubbard term, against 0.96 eV with the fuller PAW datasets and cutoff of the crystal's own relaxation and no such term, where the spins were also parallel.

The edges aren't shifted to a hybrid functional's here, so E_v = 4.117 eV and the gap of 2.14 eV are those of r²SCAN+rVV10+U. The calculation of the optical properties, which has its error bar, gave this polymorph an HSE06 gap of 3.11 eV, 0.97 eV wider than the one used here. So a level's distance from an edge may be off by about that much, and the free carriers are probably overcounted.

A charged defect is screened by both the electrons and the relaxed ions, so its correction needs the static permittivity.

The tensor is the one that DFT gave for this polymorph's dielectric response, and its principal values are 9.5, 9.6 and 10.8.

| Static permittivity | x | y | z |
|---|---|---|---|
| x | 10.45 | 0.00 | −0.59 |
| y | 0.00 | 9.46 | 0.00 |
| z | −0.59 | 0.00 | 9.98 |

### The chemical potentials

The potentials must add up to the crystal's energy, and mustn't be so high that another phase would grow instead. From the competing phases that the structure search had relaxed in its learned potential, those that bound this region were picked, with the pure elements, and calculated with the supercells' settings. Each takes the form that that potential puts lowest at 0 K, or a nearly equal one, so molecular elements are solids or lone molecules with no thermal energy. A U suits ions and not metals, so the pure metals that have one, and their alloys, may be far too high, the more so if they ran without moments. That shifts their Δμ and every value against the pure elements, but cancels under any condition that those phases don't bound. A phase whose cell had already been relaxed in DFT, for the crystal's stability, keeps that cell, and only its atoms move. A large or difficult phase's cell was relaxed in the machine-learned potential that the table names, and only its atoms in DFT.

VASP's last line for each phase is this, with the cell that it's for.

```
Ce2S2F2         1 F= -.10154810E+03 E0= -.10154810E+03  d E =-.553616E-15  mag=     2.0000
Si2S14Cu2Ce6    1 F= -.37307023E+03 E0= -.37307023E+03  d E =-.291232E-18  mag=     6.0000
Ce8Si6S24       1 F= -.54561625E+03 E0= -.54561625E+03  d E =-.135754E-11  mag=     8.0000
F4              1 F= -.11426469E+02 E0= -.11426469E+02  d E =-.148604E-58
F28Si4Ce4       1 F= -.37364896E+03 E0= -.37364896E+03  d E =-.116660E-13  mag=     4.0000
Si4S8           1 F= -.10674585E+03 E0= -.10674585E+03  d E =-.148475E-18
Cu5Si2S7        1 F= -.13291916E+03 E0= -.13290112E+03  d E =-.360894E-01
Si2S6Cu4        1 F= -.11341460E+03 E0= -.11341460E+03  d E =-.170803E-18
Ce8S16          1 F= -.41502393E+03 E0= -.41502393E+03  d E =-.158668E-31  mag=     8.0000
S32             1 F= -.25209725E+03 E0= -.25209725E+03  d E =-.267840E-29
Si2             1 F= -.17405182E+02 E0= -.17405182E+02  d E =-.170225E-09
Cu1             1 F= -.10534653E+02 E0= -.10533900E+02  d E =-.150735E-02
Cu16Si4         1 F= -.20512743E+03 E0= -.20512140E+03  d E =-.120688E-01
Ce2             1 F= -.56674066E+02 E0= -.56669499E+02  d E =-.913354E-02
```

A phase's energy is its E0 over its atoms, and its formation energy is that less the pure elements' in the same proportions. For the crystal that is −12.0638 − (0.1250 × (−28.3347) + 0.0625 × (−10.5339) + 0.1875 × (−8.7026) + 0.5625 × (−7.8780) + 0.0625 × (−2.8566)) = −1.622 eV per atom.

| Phase | Space group | Energy (eV/atom) | Formation energy (eV/atom) | In the learned potential | Source | Wall time |
|---|---|---|---|---|---|---|
| CeSF | P4/nmm | −16.9247 | −3.902 | −3.388 | DFT | 21 min on 16 CPU cores, with the cell's relaxation |
| Ce₃CuSiS₇ | P6_3 | −15.5446 | −2.262 | −1.884 | DFT | 9 min on 60 CPU cores, with the cell held |
| Ce₄Si₃S₁₂ | R3c | −14.3583 | −2.043 | −1.721 | DFT, in PET-MAD's cell | 130 min on 60 CPU cores, with the cell held |
| F | C2/c | −2.8566 | 0.000 | 0.000 | DFT | 4 min on 16 CPU cores, with the cell's relaxation |
| CeSiF₇ | P2_1/c | −10.3791 | −4.042 | −3.865 | DFT | 23 min on 60 CPU cores, with the cell held |
| SiS₂ | P2_1/c | −8.8955 | −0.743 | −0.787 | DFT | 2 min on 16 CPU cores, with the cell held |
| Cu₅Si₂S₇ | C2 | −9.4929 | −0.549 | −0.564 | DFT | 25 min on 16 CPU cores, with the cell's relaxation |
| Cu₂SiS₃ | Cc | −9.4512 | −0.550 | −0.595 | DFT | 3 min on 16 CPU cores, with the cell held |
| CeS₂ | Pnma | −17.2927 | −2.596 | −2.132 | DFT, in PET-MAD's cell | 146 min on 60 CPU cores, with the cell held |
| S | Fddd | −7.8780 | 0.000 | 0.000 | DFT | 8 min on 60 CPU cores, with the cell's relaxation |
| Si | Fd-3m | −8.7026 | 0.000 | 0.000 | DFT | 53 s on 16 CPU cores, with the cell's relaxation |
| Cu | Fm-3m | −10.5339 | 0.000 | 0.000 | DFT | 1 min on 16 CPU cores, with the cell's relaxation |
| Cu₄Si | P2_13 | −10.2561 | −0.088 | −0.071 | DFT | 10 min on 60 CPU cores, with the cell's relaxation |
| Ce | C2/m | −28.3347 | 0.000 | 0.000 | DFT | 7 min on 16 CPU cores, with the cell's relaxation |
| Ce₂CuSi₃S₉F | P2_1 | −12.0638 | −1.622 |  | DFT |  |

A choice has to be made, and the one made here is to raise every other phase by those 79 meV per atom. The crystal then just touches that mixture, and the potentials can move only as far as the mixture's own can. This describes a metastable crystal that is kept from splitting, and a potential can exceed its pure element's by that much.

Writing Δμ for a potential less the pure element's, the crystal requires 0.1250 Δμ(Ce) + 0.0625 Δμ(Cu) + 0.1875 Δμ(Si) + 0.5625 Δμ(S) + 0.0625 Δμ(F) = −1.622 eV. The region's corners are these, in eV.

| Δμ(Ce) | Δμ(Cu) | Δμ(Si) | Δμ(S) | Δμ(F) | Phases that it touches |
|---|---|---|---|---|---|

So the neighbouring phases leave the potentials no room, and there is only one condition, fixed by those rival phases.

### Choosing each defect's site

The small cell has 16 distinct sites, and the widest corners of the atoms' Voronoi cells give 8 distinct voids. Its vectors are (−7.076, 0.000, 0.012), (2.941, 0.000, −9.161) and (0.000, −10.992, 0.000) Å.

| Site | Fractional coordinates | In the small cell | Nearest atom (Å) |
|---|---|---|---|
| Ce1 | 0.905 0.338 0.784 | 2 |  |
| Ce2 | 0.454 0.374 0.143 | 2 |  |
| Cu1 | 0.360 0.957 0.910 | 2 |  |
| Si1 | 0.903 0.294 0.191 | 2 |  |
| Si2 | 0.395 0.279 0.800 | 2 |  |
| Si3 | 0.045 0.050 0.591 | 2 |  |
| S1 | 0.882 0.901 0.278 | 2 |  |
| S2 | 0.962 0.818 0.556 | 2 |  |
| S3 | 0.449 0.806 0.430 | 2 |  |
| S4 | 0.382 0.836 0.743 | 2 |  |
| S5 | 0.327 0.459 0.874 | 2 |  |
| S6 | 0.130 0.366 0.319 | 2 |  |
| S7 | 0.116 0.525 0.587 | 2 |  |
| S8 | 0.550 0.333 0.637 | 2 |  |
| S9 | 0.816 0.135 0.572 | 2 |  |
| F1 | 0.770 0.892 0.002 | 2 |  |
| void 1 | 0.223 0.124 0.256 | 2 | 2.7 |
| void 2 | 0.275 0.964 0.298 | 2 | 2.67 |
| void 3 | 0.793 0.324 0.417 | 2 | 2.53 |
| void 4 | 0.430 0.295 0.361 | 2 | 2.46 |
| void 5 | 0.365 0.433 0.489 | 2 | 2.46 |
| void 6 | 0.269 0.098 0.181 | 2 | 2.45 |
| void 7 | 0.447 0.902 0.224 | 2 | 2.45 |
| void 8 | 0.529 0.283 0.420 | 2 | 2.43 |

Every vacancy, interstitial and antisite was first relaxed, shaken and neutral, in the potential PET-OMat, with the far atoms held, and the lowest site of each kind went on to DFT. Cations and anions were put on one another's sites only where their electronegativities are close. Such a potential knows no charge states, so a charged defect may prefer another site. The table gives the energy that it returned for each, in eV, with a star where the relaxation hadn't ended. The perfect supercell's was −359.948.

| Defect | Sites | Chosen |
|---|---|---|
| Ce vacancy | Ce1 −348.929; Ce2 −348.867 | Ce1 |
| Ce interstitial | void 1 −365.776; void 2 −365.790; void 3 −366.410; void 4 −365.937; void 5 −366.057; void 6 −365.757; void 7 −366.118; void 8 −365.980* | void 3 |
| Ce-on-Cu antisite | Cu1 −363.966 | Cu1 |
| Ce-on-Si antisite | Si1 −362.587; Si2 −361.863; Si3 −363.268 | Si3 |
| Cu vacancy | Cu1 −356.300 | Cu1 |
| Cu interstitial | void 1 −362.319*; void 2 −362.573; void 3 −362.766*; void 4 −362.475; void 5 −362.319; void 6 −362.769; void 7 −362.782; void 8 −362.481 | void 7 |
| Cu-on-Ce antisite | Ce1 −353.265; Ce2 −353.059 | Ce1 |
| Cu-on-Si antisite | Si1 −357.069; Si2 −357.334; Si3 −356.137 | Si2 |
| Si vacancy | Si1 −351.921; Si2 −352.304; Si3 −351.147* | Si2 |
| Si interstitial | void 1 −362.288; void 2 −362.925; void 3 −362.667; void 4 −362.476; void 5 −362.205; void 6 −362.927; void 7 −362.818; void 8 −362.479 | void 6 |
| Si-on-Ce antisite | Ce1 −354.598; Ce2 −354.439 | Ce1 |
| Si-on-Cu antisite | Cu1 −359.876 | Cu1 |
| S vacancy | S1 −353.780; S2 −353.841; S3 −353.583; S4 −353.790; S5 −353.466; S6 −353.626; S7 −353.429; S8 −353.814; S9 −354.489 | S9 |
| S interstitial | void 1 −363.090; void 2 −362.941; void 3 −362.613*; void 4 −363.126; void 5 −361.519*; void 6 −363.084; void 7 −363.052; void 8 −363.129 | void 8 |
| S-on-F antisite | F1 −359.039 | F1 |
| F vacancy | F1 −353.671 | F1 |
| F interstitial | void 1 −364.925; void 2 −364.756; void 3 −364.213; void 4 −364.938*; void 5 −364.308; void 6 −364.940; void 7 −364.746; void 8 −364.899* | void 6 |
| F-on-S antisite | S1 −359.060; S2 −359.240; S3 −359.622; S4 −359.384; S5 −359.485; S6 −359.782; S7 −359.660; S8 −359.721; S9 −359.816 | S9 |

Together these 78 relaxations took 2 min of wall time on 60 CPU cores.

### How a charged supercell is read

A charged supercell has a neutralising background, and its charge meets its own images. The correction is that of Kumagai and Oba: the energy of a point charge's lattice in the permittivity above is taken away, and so is q times the constant by which the potential at the far atoms differs from that point charge's. The scatter about that constant, to which strain, shifted layers and any carrier held far from the defect also add, goes into the error bar. One thing is added to their method. A host atom whose potential misses the far atoms' median by over 1.5 V, and five times their median miss, has usually changed its charge or its bonds. So it and its nearest neighbours aren't counted among the far atoms.

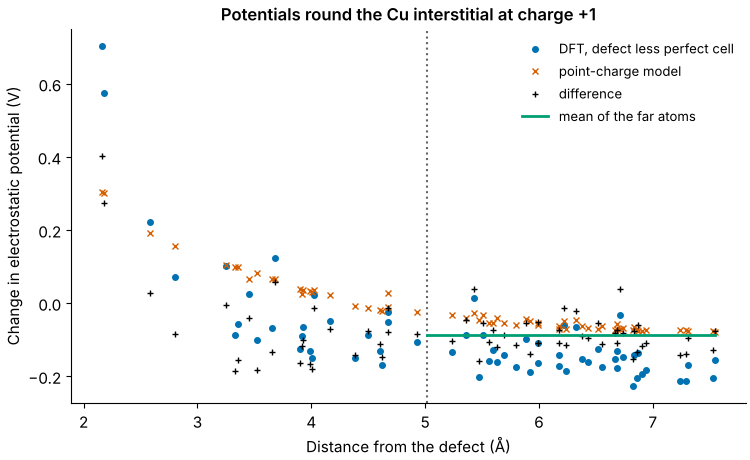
The change in potential at each atom round the Cu interstitial at charge +1, against that of a screened point charge. Beyond the dotted line, at 5.02 Å, the difference averages −0.087 V and scatters by 0.045 V.

Each defect's orbitals are measured from the perfect supercell's highest filled level, 4.086 eV, after aligning the two cells' mean potentials. Those well inside its gap, which ends at 2.27 eV on this scale, are listed, with the last filled and first empty ones. That highest level isn't E_v, since the supercell's one k-point misses the true band edges. In the same functional those lie at 0.03 and 2.17 eV on this scale. Atoms are numbered as in each supercell.

An orbital spans 1/Σw² atoms, where w are its shares in the atoms' spheres. The perfect supercell's highest filled and lowest empty orbitals span 7.8 and 16.3. A carrier counts as gone to a band if its orbital spans over 40% as many atoms as that band's, and lies no more than 0.35 eV into the gap from it. If the orbital closely resembles the band's own, twice that depth is allowed. An orbital that spans at most 12 atoms, and is centred within 3.2 Å of the defect, always counts as the defect's own. So does one that is mostly on a single ion, or whose band's edge is itself a level of single ions.

### The defects, one by one

Each energy's error bar adds these in quadrature, in this order: its change with the second sampling of k, the charge times the scatter of the far atoms' potentials, and the energy that the optimiser still expected to gain, or that of the last three steps where a large force was left. The sum goes up to the next 0.01 eV, unless it's within 0.003 eV of the one below, and is never under 0.01 eV. In VASP's lines F is the free energy and E0 the energy without smearing, which is the one used, and the count of steps starts again whenever the program did. Each defect's first charges were guessed from its ions' nominal charges or valence electrons, and go up to three steps towards neutral or just past it. The cheaper defects at least got a further charge where the last was stable and wouldn't repel another carrier, or lost a carrier to a band, and some a second start where two charges had relaxed to different structures. A transition level's error bar is found in the same way, from the difference of its two states' changes with k and from their other parts, over the change of charge.

The nominal charges, +3 for Ce, +1 for Cu, +4 for Si, −2 for S and −1 for F, balance the formula and choose the charges and dopants that are tried. They needn't be the ions' real ones.

#### The Ce vacancy, on site Ce1

##### Charge 0

VASP printed this energy after each step of the relaxation, in eV, and then these last iterations.

```
   1 F= -.73263964E+03 E0= -.73263958E+03  d E =-.128815E-03  mag=    -2.0000
   1 F= -.73289264E+03 E0= -.73289221E+03  d E =-.732893E+03  mag=    -2.0000
   2 F= -.73314114E+03 E0= -.73314060E+03  d E =-.733141E+03  mag=    -2.0000
   3 F= -.73313573E+03 E0= -.73313534E+03  d E =-.733136E+03  mag=    -2.0000
   4 F= -.73330987E+03 E0= -.73330912E+03  d E =-.733310E+03  mag=    -2.0000
   5 F= -.73335757E+03 E0= -.73335649E+03  d E =-.733358E+03  mag=    -2.0000
   6 F= -.73326839E+03 E0= -.73326704E+03  d E =-.733268E+03  mag=    -2.0000
   7 F= -.73356917E+03 E0= -.73356795E+03  d E =-.733569E+03  mag=    -2.0000
   8 F= -.73342237E+03 E0= -.73342108E+03  d E =-.733422E+03  mag=    -2.0000
   9 F= -.73361741E+03 E0= -.73361610E+03  d E =-.733617E+03  mag=    -2.0000
  10 F= -.73359016E+03 E0= -.73358899E+03  d E =-.733590E+03  mag=    -2.0000
  11 F= -.73364843E+03 E0= -.73364692E+03  d E =-.733648E+03  mag=    -2.0000
  12 F= -.73361923E+03 E0= -.73361761E+03  d E =-.733619E+03  mag=    -2.0000
  13 F= -.73366236E+03 E0= -.73366072E+03  d E =-.733662E+03  mag=    -2.0000
  14 F= -.73365073E+03 E0= -.73364937E+03  d E =-.733651E+03  mag=    -2.0000
  15 F= -.73366434E+03 E0= -.73366253E+03  d E =-.733664E+03  mag=    -2.0000
  16 F= -.73365480E+03 E0= -.73365294E+03  d E =-.733655E+03  mag=    -2.0000
  17 F= -.73366748E+03 E0= -.73366596E+03  d E =-.733667E+03  mag=    -2.0000
  18 F= -.73359558E+03 E0= -.73359426E+03  d E =-.733596E+03  mag=    -2.0000
  19 F= -.73367490E+03 E0= -.73367337E+03  d E =-.733675E+03  mag=    -2.0000
  20 F= -.73364621E+03 E0= -.73364485E+03  d E =-.733646E+03  mag=    -2.0000
  21 F= -.73368411E+03 E0= -.73368281E+03  d E =-.733684E+03  mag=    -2.0000
  22 F= -.73365284E+03 E0= -.73365164E+03  d E =-.733653E+03  mag=    -2.0000
  23 F= -.73368844E+03 E0= -.73368716E+03  d E =-.733688E+03  mag=    -2.0000
  24 F= -.73368073E+03 E0= -.73367956E+03  d E =-.733681E+03  mag=    -2.0000
  25 F= -.73369022E+03 E0= -.73368900E+03  d E =-.733690E+03  mag=    -2.0000
  26 F= -.73367900E+03 E0= -.73367772E+03  d E =-.733679E+03  mag=    -2.0000
  27 F= -.73368756E+03 E0= -.73368606E+03  d E =-.733688E+03  mag=    -2.0000
  28 F= -.73362567E+03 E0= -.73362381E+03  d E =-.733626E+03  mag=    -2.0000
  29 F= -.73368383E+03 E0= -.73368228E+03  d E =-.733684E+03  mag=    -2.0000
  30 F= -.73366987E+03 E0= -.73366815E+03  d E =-.733670E+03  mag=    -2.0000
   1 F= -.73367485E+03 E0= -.73367314E+03  d E =-.342597E-02  mag=    -2.0000
   1 F= -.73369592E+03 E0= -.73369473E+03  d E =-.237349E-02  mag=    -2.0000

       N       E                     dE             d eps       ncg     rms          rms(c)
DAV:   1    -0.733695780046E+03   -0.73370E+03   -0.36955E-03   664   0.984E-01    0.192E-01
DAV:   2    -0.733695875942E+03   -0.95896E-04   -0.13203E-03   496   0.156E-01    0.143E-01
DAV:   3    -0.733695916589E+03   -0.40647E-04   -0.55335E-04   496   0.111E-01
   1 F= -.73369592E+03 E0= -.73369473E+03  d E =-.237349E-02  mag=    -2.0000

  free  energy   TOTEN  =      -733.69591659 eV
  energy  without entropy=     -733.69354310  energy(sigma->0) =     -733.69472984
```

It started from PET-OMat's structure, with the bonds round one or two ions bent to hold the extra charge, slightly shaken. In 33 steps F fell by 1.06 eV, E0 ended at −733.6947 eV, and the largest force ended at 0.117 eV/Å. The cell's moment is −2.00 μB, against 0.00 without the defect. The relaxation and the second sampling of k took 299 min of wall time on 16 CPU cores.

Its atoms are F 1 to 4, Si 5 to 16, S 17 to 52, Cu 53 to 56 and Ce 57 to 63. These are the relaxed atoms nearest to the defect, and any others that moved far, with the moments that VASP found in their spheres.

| Atom | From the defect (Å) | Offset x, y, z (Å) | Moved (Å) | Moment (μB) |
|---|---|---|---|---|
| S24 | 2.98 | 2.15 −1.63 1.28 | 0.06 | −0.13 |
| S33 | 3.01 | 0.16 2.19 2.06 | 0.26 | 0.15 |
| S31 | 3.09 | 2.55 1.74 0.07 | 0.10 | 0.00 |
| S27 | 3.11 | 1.18 −0.33 −2.85 | 0.11 | 0.01 |
| S43 | 3.13 | −2.71 −0.97 −1.23 | 0.12 | −0.01 |
| S47 | 3.16 | −0.99 2.39 −1.82 | 0.21 | 0.04 |
| S38 | 3.17 | −2.26 0.08 2.22 | 0.08 | 0.01 |
| Si6 | 3.39 | 3.35 −0.08 0.49 | 0.10 | 0.00 |
| S19 | 3.42 | −1.25 −2.88 1.34 | 0.09 | −0.01 |
| Si14 | 3.48 | −0.23 1.07 −3.30 | 0.11 | 0.00 |
| Si12 | 3.60 | −3.56 −0.14 0.46 | 0.10 | 0.00 |
| S48 | 3.77 | 0.66 −3.43 −1.41 | 0.20 | −0.01 |
| Si15 | 3.84 | −1.81 2.12 2.64 | 0.05 | 0.00 |
| Si11 | 4.42 | −0.04 −4.40 0.33 | 0.05 | 0.00 |
| Cu53 | 5.42 | −4.08 −1.16 3.38 | 0.36 | −0.29 |
| Ce59 | 6.44 | −0.35 −5.75 −2.87 | 0.31 | −1.00 |

VASP's levels round the last filled one were these, in eV.

```
 spin component 1
 k-point     1 :       0.2300   -0.2720    0.2500
  band No.  band energies     occupation
    204       3.0175      1.00000
    205       3.0443      1.00000
    206       3.1528      1.00000
    207       3.2568      1.00000
    208       3.2714      1.00000
    209       3.4899      0.96128
    210       3.5399      0.03872
    211       3.7310      0.00000
    212       6.0823      0.00000
    213       6.1894      0.00000
    214       6.2510      0.00000
    215       6.3562      0.00000
 spin component 2
 k-point     1 :       0.2300   -0.2720    0.2500
  band No.  band energies     occupation
    206       2.9664      1.00000
    207       3.0539      1.00000
    208       3.1103      1.00000
    209       3.1940      1.00000
    210       3.2244      1.00000
    211       3.2737      1.00000
    212       3.7561      0.00000
    213       6.0342      0.00000
    214       6.1160      0.00000
    215       6.2523      0.00000
    216       6.3319      0.00000
    217       6.3880      0.00000
```

The mean potential at the atoms differs from the perfect cell's so that +0.405 eV is added to each, and the perfect cell's highest filled level, 4.086 eV, is taken away. The shares are from VASP's projections on the atoms.

| Spin | Band | Level (eV) | Filling | Atoms spanned | Largest shares |
|---|---|---|---|---|---|
| up | 209 | −0.19 | 0.96 | 4.8 | Cu56 42%, Cu53 12%, S41 8% |
| up | 210 | −0.14 | 0.04 | 5 | Cu53 40%, Cu56 16%, S22 7% |
| down | 211 | −0.41 | 1.00 | 6 | Cu56 35%, S27 15%, S41 8% |
| down | 212 | 0.07 | 0.00 | 3.8 | Cu54 46%, S33 18%, S39 11% |

The orbital that holds the hole, or part of it, spans 5 atoms and lies near the valence band's edge, so the hole has gone to the band. From this start the defect doesn't localise that carrier, so this isn't counted as a charge state of its own. The carrier is taken as free, which leaves out any weaker binding.

##### Charge −1

VASP printed this energy after each step of the relaxation, in eV, and then these last iterations.

```
   1 F= -.72912017E+03 E0= -.72912003E+03  d E =-.267602E-03  mag=    -3.0000
   1 F= -.72964388E+03 E0= -.72964366E+03  d E =-.729644E+03  mag=    -3.0000
   2 F= -.72956385E+03 E0= -.72956333E+03  d E =-.729564E+03  mag=    -3.0000
   3 F= -.73000708E+03 E0= -.73000682E+03  d E =-.730007E+03  mag=    -3.0000
   4 F= -.72974841E+03 E0= -.72974838E+03  d E =-.729748E+03  mag=    -3.0000
   5 F= -.73007725E+03 E0= -.73007711E+03  d E =-.730077E+03  mag=    -3.0000
   6 F= -.72999288E+03 E0= -.72999286E+03  d E =-.729993E+03  mag=    -3.0000
   7 F= -.73008664E+03 E0= -.73008662E+03  d E =-.730087E+03  mag=    -3.0000
   8 F= -.73003935E+03 E0= -.73003935E+03  d E =-.730039E+03  mag=    -3.0000
   9 F= -.73012840E+03 E0= -.73012839E+03  d E =-.730128E+03  mag=    -3.0000
  10 F= -.73010813E+03 E0= -.73010813E+03  d E =-.730108E+03  mag=    -3.0000
  11 F= -.73014511E+03 E0= -.73014511E+03  d E =-.730145E+03  mag=    -3.0000
  12 F= -.73013969E+03 E0= -.73013969E+03  d E =-.730140E+03  mag=    -3.0000
  13 F= -.73015282E+03 E0= -.73015282E+03  d E =-.730153E+03  mag=    -3.0000
  14 F= -.73014918E+03 E0= -.73014918E+03  d E =-.730149E+03  mag=    -3.0000
  15 F= -.73016109E+03 E0= -.73016109E+03  d E =-.730161E+03  mag=    -3.0000
  16 F= -.73015094E+03 E0= -.73015094E+03  d E =-.730151E+03  mag=    -3.0000
  17 F= -.73016905E+03 E0= -.73016905E+03  d E =-.730169E+03  mag=    -3.0000
  18 F= -.73015442E+03 E0= -.73015442E+03  d E =-.730154E+03  mag=    -3.0000
  19 F= -.73017481E+03 E0= -.73017481E+03  d E =-.730175E+03  mag=    -3.0000
  20 F= -.73016351E+03 E0= -.73016351E+03  d E =-.730164E+03  mag=    -3.0000
  21 F= -.73017277E+03 E0= -.73017277E+03  d E =-.730173E+03  mag=    -3.0000
  22 F= -.73015199E+03 E0= -.73015199E+03  d E =-.730152E+03  mag=    -3.0000
  23 F= -.73017697E+03 E0= -.73017697E+03  d E =-.730177E+03  mag=    -3.0000
  24 F= -.73015866E+03 E0= -.73015866E+03  d E =-.730159E+03  mag=    -3.0000
  25 F= -.73017200E+03 E0= -.73017200E+03  d E =-.730172E+03  mag=    -3.0000
  26 F= -.73013764E+03 E0= -.73013764E+03  d E =-.730138E+03  mag=    -3.0000
   1 F= -.73017784E+03 E0= -.73017784E+03  d E =-.674002E-08  mag=    -3.0000

       N       E                     dE             d eps       ncg     rms          rms(c)
DAV:   1    -0.730177846680E+03   -0.73018E+03   -0.57430E-03   624   0.300E-01    0.249E-01
DAV:   2    -0.730177841227E+03    0.54526E-05   -0.69520E-04   504   0.161E-01    0.216E-01
DAV:   3    -0.730177843772E+03   -0.25450E-05   -0.50903E-04   496   0.749E-02
   1 F= -.73017784E+03 E0= -.73017784E+03  d E =-.674002E-08  mag=    -3.0000

  free  energy   TOTEN  =      -730.17784377 eV
  energy  without entropy=     -730.17784377  energy(sigma->0) =     -730.17784377
```

It started from the perfect crystal's positions, with the bonds round one or two ions bent to hold the extra charge, slightly shaken. In 28 steps F fell by 1.06 eV, E0 ended at −730.1778 eV, and the largest force ended at 0.137 eV/Å. The cell's moment is −3.00 μB, against 0.00 without the defect. The relaxation and the second sampling of k took 233 min of wall time on 16 CPU cores.

Its atoms are F 1 to 4, Si 5 to 16, S 17 to 52, Cu 53 to 56 and Ce 57 to 63. These are the relaxed atoms nearest to the defect, and any others that moved far, with the moments that VASP found in their spheres.

| Atom | From the defect (Å) | Offset x, y, z (Å) | Moved (Å) | Moment (μB) |
|---|---|---|---|---|
| S24 | 2.96 | 2.13 −1.62 1.27 | 0.07 | −0.11 |
| S33 | 2.99 | 0.18 2.12 2.09 | 0.34 | −0.13 |
| S27 | 3.11 | 1.22 −0.32 −2.85 | 0.15 | −0.01 |
| S43 | 3.12 | −2.72 −0.96 −1.17 | 0.09 | −0.01 |
| S47 | 3.12 | −0.97 2.36 −1.79 | 0.17 | −0.02 |
| S31 | 3.12 | 2.58 1.76 0.04 | 0.13 | −0.01 |
| S38 | 3.21 | −2.27 0.06 2.27 | 0.12 | −0.06 |
| Si6 | 3.38 | 3.35 −0.08 0.46 | 0.12 | 0.00 |
| Si14 | 3.45 | −0.23 1.06 −3.27 | 0.13 | 0.00 |
| S19 | 3.48 | −1.30 −2.91 1.38 | 0.04 | 0.00 |
| Si12 | 3.65 | −3.61 −0.13 0.52 | 0.05 | 0.00 |
| S48 | 3.71 | 0.62 −3.39 −1.37 | 0.15 | −0.01 |
| Si15 | 3.84 | −1.78 2.09 2.68 | 0.12 | 0.00 |
| Si11 | 4.42 | −0.06 −4.40 0.34 | 0.04 | 0.00 |
| Cu55 | 4.54 | 2.81 −1.25 3.34 | 0.22 | −0.31 |
| Cu53 | 5.42 | −4.03 −1.17 3.43 | 0.39 | −0.13 |

VASP's levels round the last filled one were these, in eV.

```
 spin component 1
 k-point     1 :       0.2300   -0.2720    0.2500
  band No.  band energies     occupation
    204       3.1840      1.00000
    205       3.3628      1.00000
    206       3.4374      1.00000
    207       3.4652      1.00000
    208       3.5225      1.00000
    209       3.5751      1.00000
    210       3.7265      0.00000
    211       3.8282      0.00000
    212       6.0523      0.00000
    213       6.1698      0.00000
    214       6.2250      0.00000
    215       6.3339      0.00000
 spin component 2
 k-point     1 :       0.2300   -0.2720    0.2500
  band No.  band energies     occupation
    207       3.1880      1.00000
    208       3.3139      1.00000
    209       3.3342      1.00000
    210       3.3959      1.00000
    211       3.4388      1.00000
    212       3.4861      1.00000
    213       6.0066      0.00000
    214       6.0841      0.00000
    215       6.2608      0.00000
    216       6.3194      0.00000
    217       6.3705      0.00000
    218       6.5197      0.00000
```

The mean potential at the atoms differs from the perfect cell's so that +0.366 eV is added to each, and the perfect cell's highest filled level, 4.086 eV, is taken away. The shares are from VASP's projections on the atoms.

| Spin | Band | Level (eV) | Filling | Atoms spanned | Largest shares |
|---|---|---|---|---|---|
| up | 209 | −0.14 | 1.00 | 3.1 | Cu53 56%, S52 7%, S42 6% |
| up | 210 | 0.01 | 0.00 | 4.9 | Cu55 41%, Cu56 12%, S24 11% |
| up | 211 | 0.11 | 0.00 | 4.8 | Cu54 39%, Cu53 15%, S33 15% |
| down | 212 | −0.23 | 1.00 | 3.3 | Cu53 53%, S52 9%, S22 8% |
| down | 213 | 2.29 | 0.00 | 8.1 | Ce63 24%, Ce59 22%, Ce61 6% |

The orbital that holds the hole, or part of it, spans 4.9 atoms and lies near the valence band's edge, so the hole has gone to the band. From this start the defect doesn't localise that carrier, so this isn't counted as a charge state of its own. The carrier is taken as free, which leaves out any weaker binding.

##### Charge −2

VASP printed this energy after each step of the relaxation, in eV, and then these last iterations.

```
   1 F= -.72542557E+03 E0= -.72541994E+03  d E =-.112671E-01  mag=    -1.0450
   1 F= -.72565398E+03 E0= -.72564875E+03  d E =-.725654E+03  mag=    -0.6974
   2 F= -.72595132E+03 E0= -.72594577E+03  d E =-.725951E+03  mag=    -0.8519
   3 F= -.72601411E+03 E0= -.72600863E+03  d E =-.726014E+03  mag=    -0.8081
   4 F= -.72613891E+03 E0= -.72613370E+03  d E =-.726139E+03  mag=    -0.6904
   5 F= -.72612157E+03 E0= -.72611600E+03  d E =-.726122E+03  mag=    -0.8721
   6 F= -.72619298E+03 E0= -.72618763E+03  d E =-.726193E+03  mag=    -0.7457
   7 F= -.72589477E+03 E0= -.72588955E+03  d E =-.725895E+03  mag=    -0.6945
   8 F= -.72621314E+03 E0= -.72620776E+03  d E =-.726213E+03  mag=    -0.7590
   9 F= -.72589151E+03 E0= -.72588686E+03  d E =-.725892E+03  mag=    -0.5342
  10 F= -.72626852E+03 E0= -.72626313E+03  d E =-.726269E+03  mag=    -0.7637
  11 F= -.72618013E+03 E0= -.72617532E+03  d E =-.726180E+03  mag=    -0.5712
  12 F= -.72630119E+03 E0= -.72629603E+03  d E =-.726301E+03  mag=    -0.6734
  13 F= -.72629201E+03 E0= -.72628708E+03  d E =-.726292E+03  mag=    -0.6037
  14 F= -.72632299E+03 E0= -.72631794E+03  d E =-.726323E+03  mag=    -0.6386
  15 F= -.72630980E+03 E0= -.72630468E+03  d E =-.726310E+03  mag=    -0.6607
  16 F= -.72632251E+03 E0= -.72631737E+03  d E =-.726323E+03  mag=    -0.6659
  17 F= -.72631915E+03 E0= -.72631403E+03  d E =-.726319E+03  mag=    -0.6607
  18 F= -.72633317E+03 E0= -.72632793E+03  d E =-.726333E+03  mag=    -0.7021
  19 F= -.72610691E+03 E0= -.72610152E+03  d E =-.726107E+03  mag=    -0.7626
  20 F= -.72633599E+03 E0= -.72633083E+03  d E =-.726336E+03  mag=    -0.6716
  21 F= -.72630692E+03 E0= -.72630166E+03  d E =-.726307E+03  mag=    -0.7092
  22 F= -.72634879E+03 E0= -.72634360E+03  d E =-.726349E+03  mag=    -0.6808
  23 F= -.72634803E+03 E0= -.72634286E+03  d E =-.726348E+03  mag=    -0.6759
  24 F= -.72634730E+03 E0= -.72634211E+03  d E =-.726347E+03  mag=    -0.6816
  25 F= -.72633545E+03 E0= -.72633025E+03  d E =-.726335E+03  mag=    -0.6864
  26 F= -.72631378E+03 E0= -.72630870E+03  d E =-.726314E+03  mag=    -0.6493
  27 F= -.72635073E+03 E0= -.72634560E+03  d E =-.726351E+03  mag=    -0.6597
  28 F= -.72634736E+03 E0= -.72634220E+03  d E =-.726347E+03  mag=    -0.6709
  29 F= -.72635596E+03 E0= -.72635077E+03  d E =-.726356E+03  mag=    -0.6861
  30 F= -.72629875E+03 E0= -.72629345E+03  d E =-.726299E+03  mag=    -0.7259
  31 F= -.72636200E+03 E0= -.72635679E+03  d E =-.726362E+03  mag=    -0.6894
  32 F= -.72634060E+03 E0= -.72633551E+03  d E =-.726341E+03  mag=    -0.6502
  33 F= -.72636317E+03 E0= -.72635797E+03  d E =-.726363E+03  mag=    -0.6882
  34 F= -.72635270E+03 E0= -.72634755E+03  d E =-.726353E+03  mag=    -0.6671
  35 F= -.72635997E+03 E0= -.72635482E+03  d E =-.726360E+03  mag=    -0.6699
  36 F= -.72633328E+03 E0= -.72632816E+03  d E =-.726333E+03  mag=    -0.6576
  37 F= -.72636253E+03 E0= -.72635735E+03  d E =-.726363E+03  mag=    -0.6782
  38 F= -.72631904E+03 E0= -.72631387E+03  d E =-.726319E+03  mag=    -0.6759
   1 F= -.72637031E+03 E0= -.72636523E+03  d E =-.101646E-01  mag=    -0.6727
   1 F= -.72631629E+03 E0= -.72631142E+03  d E =-.973394E-02  mag=    -0.6609
   1 F= -.72636687E+03 E0= -.72636175E+03  d E =-.102414E-01  mag=    -0.6618
   1 F= -.72636028E+03 E0= -.72635510E+03  d E =-.103524E-01  mag=    -0.6775
   1 F= -.72636566E+03 E0= -.72636065E+03  d E =-.100257E-01  mag=    -0.6563
   1 F= -.72636274E+03 E0= -.72635762E+03  d E =-.102392E-01  mag=    -0.6291
   1 F= -.72637799E+03 E0= -.72637290E+03  d E =-.101955E-01  mag=    -0.6519
   1 F= -.72636275E+03 E0= -.72635756E+03  d E =-.103842E-01  mag=    -0.6796
   1 F= -.72638427E+03 E0= -.72637911E+03  d E =-.103271E-01  mag=    -0.6566
   1 F= -.72637266E+03 E0= -.72636764E+03  d E =-.100428E-01  mag=    -0.6505

       N       E                     dE             d eps       ncg     rms          rms(c)
DAV:   1    -0.726379588078E+03   -0.72638E+03   -0.10658E-02   800   0.300E-01    0.319E+00
DAV:   2    -0.726369613582E+03    0.99745E-02   -0.27912E-03   576   0.592E-01    0.117E+00
DAV:   3    -0.726372055478E+03   -0.24419E-02   -0.13542E-03   528   0.265E-01    0.157E-01
DAV:   4    -0.726372662245E+03   -0.60677E-03   -0.13973E-03   512   0.141E-01
   1 F= -.72637266E+03 E0= -.72636764E+03  d E =-.100428E-01  mag=    -0.6505

  free  energy   TOTEN  =      -726.37266225 eV
  energy  without entropy=     -726.36261941  energy(sigma->0) =     -726.36764083
```

It has 1 hole more than the nominal charges would give. It started from the perfect crystal's positions, with the bonds round one or two ions bent to hold the extra charge, slightly shaken. In 49 steps F fell by 0.95 eV, E0 ended at −726.3676 eV, and the largest force ended at 0.250 eV/Å. The cell's moment is −0.63 μB, against 0.00 without the defect. The relaxation and the second sampling of k took 409 min of wall time on 16 CPU cores.

Its atoms are F 1 to 4, Si 5 to 16, S 17 to 52, Cu 53 to 56 and Ce 57 to 63. These are the relaxed atoms nearest to the defect, and any others that moved far, with the moments that VASP found in their spheres.

| Atom | From the defect (Å) | Offset x, y, z (Å) | Moved (Å) | Moment (μB) |
|---|---|---|---|---|
| S24 | 2.93 | 2.11 −1.58 1.28 | 0.04 | −0.03 |
| S33 | 2.96 | 0.13 2.18 2.00 | 0.23 | 0.08 |
| S47 | 3.09 | −0.95 2.35 −1.78 | 0.15 | 0.02 |
| S43 | 3.12 | −2.72 −0.96 −1.17 | 0.09 | 0.00 |
| S27 | 3.15 | 1.23 −0.33 −2.88 | 0.18 | 0.01 |
| S31 | 3.18 | 2.63 1.79 0.04 | 0.18 | 0.00 |
| S38 | 3.22 | −2.29 0.05 2.26 | 0.12 | 0.03 |
| Si6 | 3.38 | 3.34 −0.07 0.50 | 0.11 | 0.00 |
| Si14 | 3.47 | −0.23 1.05 −3.29 | 0.11 | 0.00 |
| S19 | 3.49 | −1.34 −2.92 1.37 | 0.03 | 0.00 |
| Si12 | 3.65 | −3.61 −0.13 0.51 | 0.05 | 0.00 |
| S48 | 3.69 | 0.59 −3.37 −1.37 | 0.13 | 0.00 |
| Si15 | 3.82 | −1.79 2.10 2.65 | 0.09 | 0.00 |
| Si11 | 4.41 | −0.07 −4.40 0.34 | 0.04 | 0.00 |
| Cu53 | 5.42 | −4.03 −1.18 3.43 | 0.38 | 0.08 |

VASP's levels round the last filled one were these, in eV.

```
 spin component 1
 k-point     1 :       0.2300   -0.2720    0.2500
  band No.  band energies     occupation
    206       3.4251      1.00000
    207       3.4670      1.00000
    208       3.5100      1.00000
    209       3.5680      1.00000
    210       3.5908      1.00000
    211       3.8161      0.68535
    212       5.9821      0.00000
    213       6.1391      0.00000
    214       6.2016      0.00000
    215       6.2856      0.00000
    216       6.4308      0.00000
    217       6.4551      0.00000
 spin component 2
 k-point     1 :       0.2300   -0.2720    0.2500
  band No.  band energies     occupation
    206       3.3930      1.00000
    207       3.4606      1.00000
    208       3.5192      1.00000
    209       3.5479      1.00000
    210       3.5860      1.00000
    211       3.6403      1.00000
    212       3.8298      0.31465
    213       5.9995      0.00000
    214       6.0969      0.00000
    215       6.2727      0.00000
    216       6.3198      0.00000
    217       6.3792      0.00000
```

The mean potential at the atoms differs from the perfect cell's so that +0.329 eV is added to each, and the perfect cell's highest filled level, 4.086 eV, is taken away. The shares are from VASP's projections on the atoms.

| Spin | Band | Level (eV) | Filling | Atoms spanned | Largest shares |
|---|---|---|---|---|---|
| up | 211 | 0.06 | 0.69 | 2.9 | Cu55 57%, S24 10%, S40 7% |
| up | 212 | 2.23 | 0.00 | 9.2 | Ce61 23%, Ce57 15%, Ce59 13% |
| down | 211 | −0.12 | 1.00 | 4.1 | Cu53 47%, Cu56 10%, S42 5% |
| down | 212 | 0.07 | 0.31 | 4.4 | Cu54 42%, Cu53 15%, S33 13% |

Some of these orbitals are only partly filled, so a further distortion or another spin state could lower the energy.

VASP's potentials at the atoms were these, in eV.

```
       1 -81.2513       2 -81.3125       3 -81.4263       4 -81.2491       5 -89.1941
       6 -88.8872       7 -89.2983       8 -89.0452       9 -89.6072      10 -89.5005
      11 -89.0789      12 -89.0421      13 -89.3492      14 -88.7562      15 -89.4356
      16 -89.7371      17 -90.9062      18 -90.6878      19 -90.6425      20 -90.7480
      21 -90.3371      22 -89.8787      23 -90.1429      24 -89.7947      25 -89.9391
      26 -89.7946      27 -89.0756      28 -90.0945      29 -89.9235      30 -89.9250
      31 -89.2258      32 -89.9558      33 -89.7262      34 -90.0541      35 -91.0440
      36 -90.8074      37 -90.9684      38 -90.6445      39 -90.4092      40 -89.8528
      41 -90.0417      42 -90.1860      43 -89.6261      44 -89.8276      45 -89.7082
      46 -90.1261      47 -89.4679      48 -89.7540      49 -89.7799      50 -89.9946
      51 -90.0683      52 -89.8042      53 -71.5284      54 -72.1385      55 -71.7178
      56 -71.4234      57 -85.6832      58 -85.2083      59 -85.8476      60 -85.7445
      61 -85.6957      62 -85.4976      63 -85.8390
```

The point-charge model gives +0.733 eV for the images. Beyond 5.02 Å the 40 far atoms' potentials differ from the model's by +0.295 V, with a scatter of 0.085 V. So E_corr = 0.733 − (−2)(0.295) = +1.324 eV.

E_defect − E_perfect = −726.3676 − (−772.2911) = 45.923 eV.

With the second sampling of k the same atoms gave this.

```
   1 F= -.72621462E+03 E0= -.72621368E+03  d E =-.189744E-02  mag=     0.0000
```

There the difference is −726.2137 − (−772.1946) = 45.981 eV. The error bar is √(0.057² + 0.170² + 0.026²), which is rounded to 0.18 eV.

Against the pure elements, with E_F = 0, E_f = 45.923 + (1.324) + (−28.335) + (−2)(4.117) = 10.68 ± 0.18 eV. It becomes 10.68 + (−6.57) = 4.11 eV when fixed by the rival phases.

##### Charge −3

VASP printed this energy after each step of the relaxation, in eV, and then these last iterations.

```
   1 F= -.72165674E+03 E0= -.72165674E+03  d E =-.144522E-42  mag=    -1.0000
   1 F= -.72173822E+03 E0= -.72173822E+03  d E =-.721738E+03  mag=    -1.0000
   2 F= -.72217542E+03 E0= -.72217542E+03  d E =-.722175E+03  mag=    -1.0000
   3 F= -.72213763E+03 E0= -.72213763E+03  d E =-.722138E+03  mag=    -1.0000
   4 F= -.72238913E+03 E0= -.72238913E+03  d E =-.722389E+03  mag=    -1.0000
   5 F= -.72212286E+03 E0= -.72212286E+03  d E =-.722123E+03  mag=    -1.0000
   6 F= -.72241964E+03 E0= -.72241964E+03  d E =-.722420E+03  mag=    -1.0000
   7 F= -.72225539E+03 E0= -.72225539E+03  d E =-.722255E+03  mag=    -1.0000
   8 F= -.72243233E+03 E0= -.72243233E+03  d E =-.722432E+03  mag=    -1.0000
   9 F= -.72239205E+03 E0= -.72239205E+03  d E =-.722392E+03  mag=    -1.0000
  10 F= -.72245590E+03 E0= -.72245590E+03  d E =-.722456E+03  mag=    -1.0000
  11 F= -.72245337E+03 E0= -.72245337E+03  d E =-.722453E+03  mag=    -1.0000
  12 F= -.72246862E+03 E0= -.72246862E+03  d E =-.722469E+03  mag=    -1.0000
  13 F= -.72246581E+03 E0= -.72246581E+03  d E =-.722466E+03  mag=    -1.0000
  14 F= -.72247523E+03 E0= -.72247523E+03  d E =-.722475E+03  mag=    -1.0000
  15 F= -.72247019E+03 E0= -.72247019E+03  d E =-.722470E+03  mag=    -1.0000
  16 F= -.72248126E+03 E0= -.72248126E+03  d E =-.722481E+03  mag=    -1.0000
  17 F= -.72246873E+03 E0= -.72246873E+03  d E =-.722469E+03  mag=    -1.0000
  18 F= -.72248241E+03 E0= -.72248241E+03  d E =-.722482E+03  mag=    -1.0000
  19 F= -.72246843E+03 E0= -.72246843E+03  d E =-.722468E+03  mag=    -1.0000
  20 F= -.72248546E+03 E0= -.72248546E+03  d E =-.722485E+03  mag=    -1.0000
  21 F= -.72247403E+03 E0= -.72247403E+03  d E =-.722474E+03  mag=    -1.0000
  22 F= -.72248726E+03 E0= -.72248726E+03  d E =-.722487E+03  mag=    -1.0000
  23 F= -.72247407E+03 E0= -.72247407E+03  d E =-.722474E+03  mag=    -1.0000
   1 F= -.72247545E+03 E0= -.72247545E+03  d E =-.854240E-47  mag=    -1.0000

       N       E                     dE             d eps       ncg     rms          rms(c)
DAV:   1    -0.722475419005E+03   -0.72248E+03   -0.10717E-03   536   0.142E-01    0.344E-02
DAV:   2    -0.722475441501E+03   -0.22497E-04   -0.23919E-04   496   0.701E-02    0.282E-02
DAV:   3    -0.722475452842E+03   -0.11341E-04   -0.10865E-04   496   0.439E-02
   1 F= -.72247545E+03 E0= -.72247545E+03  d E =-.854240E-47  mag=    -1.0000

  free  energy   TOTEN  =      -722.47545284 eV
  energy  without entropy=     -722.47545284  energy(sigma->0) =     -722.47545284
```

At this charge every ion could keep its nominal one. It started from the perfect crystal's positions, slightly shaken. In 25 steps F fell by 0.82 eV, E0 ended at −722.4755 eV, and the largest force ended at 0.151 eV/Å. The cell's moment is −1.00 μB, against 0.00 without the defect. The relaxation and the second sampling of k took 167 min of wall time on 16 CPU cores.

Its atoms are F 1 to 4, Si 5 to 16, S 17 to 52, Cu 53 to 56 and Ce 57 to 63. These are the relaxed atoms nearest to the defect, and any others that moved far, with the moments that VASP found in their spheres.

| Atom | From the defect (Å) | Offset x, y, z (Å) | Moved (Å) | Moment (μB) |
|---|---|---|---|---|
| S24 | 2.92 | 2.10 −1.58 1.27 | 0.04 | 0.00 |
| S33 | 2.97 | 0.03 2.33 1.83 | 0.05 | 0.00 |
| S47 | 3.05 | −0.90 2.30 −1.79 | 0.12 | 0.01 |
| S43 | 3.13 | −2.72 −1.00 −1.18 | 0.12 | 0.00 |
| S27 | 3.18 | 1.25 −0.35 −2.91 | 0.21 | 0.01 |
| S38 | 3.19 | −2.26 0.07 2.25 | 0.10 | 0.00 |
| S31 | 3.20 | 2.65 1.79 0.07 | 0.19 | 0.01 |
| Si6 | 3.37 | 3.33 −0.08 0.52 | 0.11 | 0.00 |
| Si14 | 3.48 | −0.22 1.02 −3.32 | 0.10 | 0.00 |
| S19 | 3.51 | −1.34 −2.94 1.39 | 0.02 | 0.00 |
| Si12 | 3.61 | −3.57 −0.13 0.52 | 0.07 | 0.00 |
| S48 | 3.68 | 0.59 −3.37 −1.36 | 0.11 | 0.00 |
| Si15 | 3.82 | −1.81 2.13 2.60 | 0.06 | 0.00 |
| Si11 | 4.42 | −0.09 −4.41 0.34 | 0.05 | 0.00 |
| Cu53 | 5.40 | −4.00 −1.17 3.43 | 0.41 | 0.00 |

VASP's levels round the last filled one were these, in eV.

```
 spin component 1
 k-point     1 :       0.2300   -0.2720    0.2500
  band No.  band energies     occupation
    206       3.6073      1.00000
    207       3.6767      1.00000
    208       3.7689      1.00000
    209       3.8530      1.00000
    210       3.9331      1.00000
    211       3.9552      1.00000
    212       5.9787      0.00000
    213       6.1045      0.00000
    214       6.1930      0.00000
    215       6.2668      0.00000
    216       6.4097      0.00000
    217       6.4290      0.00000
 spin component 2
 k-point     1 :       0.2300   -0.2720    0.2500
  band No.  band energies     occupation
    207       3.6057      1.00000
    208       3.6767      1.00000
    209       3.7681      1.00000
    210       3.8537      1.00000
    211       3.9319      1.00000
    212       3.9556      1.00000
    213       5.9394      0.00000
    214       6.0524      0.00000
    215       6.2396      0.00000
    216       6.3030      0.00000
    217       6.3593      0.00000
    218       6.4741      0.00000
```

The mean potential at the atoms differs from the perfect cell's so that +0.293 eV is added to each, and the perfect cell's highest filled level, 4.086 eV, is taken away. The shares are from VASP's projections on the atoms.

| Spin | Band | Level (eV) | Filling | Atoms spanned | Largest shares |
|---|---|---|---|---|---|
| up | 210 | 0.14 | 1.00 | 4.6 | Cu55 36%, Cu54 28%, S33 7% |
| up | 211 | 0.16 | 1.00 | 4.9 | Cu54 40%, Cu55 16%, Cu53 10% |
| up | 212 | 2.19 | 0.00 | 9.6 | Ce61 21%, Ce57 18%, Ce63 12% |
| down | 211 | 0.14 | 1.00 | 4.7 | Cu55 35%, Cu54 28%, S33 7% |
| down | 212 | 0.16 | 1.00 | 4.8 | Cu54 40%, Cu55 16%, Cu53 10% |
| down | 213 | 2.15 | 0.00 | 7.8 | Ce63 29%, Ce59 17%, Ce57 6% |

VASP's potentials at the atoms were these, in eV.

```
       1 -81.3101       2 -81.3223       3 -81.4631       4 -81.1543       5 -89.2130
       6 -88.8703       7 -89.3527       8 -89.0299       9 -89.6361      10 -89.5269
      11 -89.1209      12 -89.0308      13 -89.3561      14 -88.7813      15 -89.2228
      16 -89.7629      17 -90.9262      18 -90.7418      19 -90.6522      20 -90.7160
      21 -90.4044      22 -89.8696      23 -90.0582      24 -89.6533      25 -89.9829
      26 -89.8316      27 -89.1164      28 -90.1628      29 -89.9384      30 -89.9634
      31 -89.2317      32 -90.0055      33 -89.2619      34 -90.0675      35 -91.0756
      36 -90.7099      37 -90.9863      38 -90.4791      39 -90.2951      40 -89.7783
      41 -90.0585      42 -90.1256      43 -89.5911      44 -89.8744      45 -89.7121
      46 -90.1719      47 -89.4517      48 -89.8019      49 -89.7925      50 -90.0182
      51 -90.1195      52 -89.8240      53 -71.2112      54 -71.1785      55 -71.1134
      56 -71.4578      57 -85.6785      58 -85.3038      59 -85.8500      60 -85.8063
      61 -85.6485      62 -85.4855      63 -85.8688
```

The point-charge model gives +1.650 eV for the images. Beyond 5.02 Å the 40 far atoms' potentials differ from the model's by +0.241 V, with a scatter of 0.080 V. So E_corr = 1.650 − (−3)(0.241) = +2.372 eV.

E_defect − E_perfect = −722.4755 − (−772.2911) = 49.816 eV.

With the second sampling of k the same atoms gave this.

```
   1 F= -.72242252E+03 E0= -.72242252E+03  d E =-.805524E-41  mag=    -1.0000
```

There the difference is −722.4225 − (−772.1946) = 49.772 eV. The error bar is √(0.044² + 0.240² + 0.018²), which is rounded to 0.25 eV.

Against the pure elements, with E_F = 0, E_f = 49.816 + (2.372) + (−28.335) + (−3)(4.117) = 11.50 ± 0.25 eV. It becomes 11.50 + (−6.57) = 4.93 eV when fixed by the rival phases.

##### Its transition levels

Its lowest states cross where E_F = (11.50 − (10.68))/1 = 0.82 eV, from −2 to −3.

#### The Ce interstitial, from void 3

##### Charge +3

VASP printed this energy after each step of the relaxation, in eV, and then these last iterations.

```
   1 F= -.82071330E+03 E0= -.82071330E+03  d E =-.324391E-21  mag=     1.0000
   1 F= -.82066636E+03 E0= -.82066636E+03  d E =-.820666E+03  mag=     1.0000
   2 F= -.82097739E+03 E0= -.82097739E+03  d E =-.820977E+03  mag=     1.0000
   3 F= -.82105132E+03 E0= -.82105132E+03  d E =-.821051E+03  mag=     1.0000
   4 F= -.82106061E+03 E0= -.82106061E+03  d E =-.821061E+03  mag=     1.0000
   5 F= -.82108065E+03 E0= -.82108065E+03  d E =-.821081E+03  mag=     1.0000
   6 F= -.82110460E+03 E0= -.82110460E+03  d E =-.821105E+03  mag=     1.0000
   7 F= -.82112327E+03 E0= -.82112327E+03  d E =-.821123E+03  mag=     1.0000
   8 F= -.82111982E+03 E0= -.82111982E+03  d E =-.821120E+03  mag=     1.0000
   9 F= -.82113112E+03 E0= -.82113112E+03  d E =-.821131E+03  mag=     1.0000
  10 F= -.82112236E+03 E0= -.82112236E+03  d E =-.821122E+03  mag=     1.0000
  11 F= -.82114127E+03 E0= -.82114127E+03  d E =-.821141E+03  mag=     1.0000
  12 F= -.82112862E+03 E0= -.82112862E+03  d E =-.821129E+03  mag=     1.0000
  13 F= -.82114968E+03 E0= -.82114968E+03  d E =-.821150E+03  mag=     1.0000
  14 F= -.82113460E+03 E0= -.82113460E+03  d E =-.821135E+03  mag=     1.0000
  15 F= -.82115210E+03 E0= -.82115210E+03  d E =-.821152E+03  mag=     1.0000
  16 F= -.82113039E+03 E0= -.82113039E+03  d E =-.821130E+03  mag=     1.0000
  17 F= -.82115976E+03 E0= -.82115976E+03  d E =-.821160E+03  mag=     1.0000
  18 F= -.82115407E+03 E0= -.82115407E+03  d E =-.821154E+03  mag=     1.0000
  19 F= -.82116125E+03 E0= -.82116125E+03  d E =-.821161E+03  mag=     1.0000
  20 F= -.82115680E+03 E0= -.82115680E+03  d E =-.821157E+03  mag=     1.0000
  21 F= -.82116223E+03 E0= -.82116223E+03  d E =-.821162E+03  mag=     1.0000
  22 F= -.82115554E+03 E0= -.82115554E+03  d E =-.821156E+03  mag=     1.0000
  23 F= -.82116311E+03 E0= -.82116311E+03  d E =-.821163E+03  mag=     1.0000
  24 F= -.82115687E+03 E0= -.82115687E+03  d E =-.821157E+03  mag=     1.0000
   1 F= -.82115817E+03 E0= -.82115817E+03  d E =-.600550E-40  mag=     1.0000

       N       E                     dE             d eps       ncg     rms          rms(c)
DAV:   1    -0.821158137623E+03   -0.82116E+03   -0.28713E-04   544   0.950E-02    0.187E-02
DAV:   2    -0.821158157441E+03   -0.19817E-04   -0.20634E-04   544   0.672E-02    0.135E-02
DAV:   3    -0.821158166453E+03   -0.90127E-05   -0.98048E-05   496   0.377E-02
   1 F= -.82115817E+03 E0= -.82115817E+03  d E =-.600550E-40  mag=     1.0000

  free  energy   TOTEN  =      -821.15816645 eV
  energy  without entropy=     -821.15816645  energy(sigma->0) =     -821.15816645
```

At this charge every ion could keep its nominal one. It started from PET-OMat's structure, slightly shaken. In 26 steps F fell by 0.44 eV, E0 ended at −821.1582 eV, and the largest force ended at 0.132 eV/Å. The cell's moment is 1.00 μB, against 0.00 without the defect. The relaxation and the second sampling of k took 218 min of wall time on 16 CPU cores.

Its atoms are F 1 to 4, Si 5 to 16, S 17 to 52, Cu 53 to 56 and Ce 57 to 65. These are the relaxed atoms nearest to the defect, and any others that moved far, with the moments that VASP found in their spheres.

| Atom | From the defect (Å) | Offset x, y, z (Å) | Moved (Å) | Moment (μB) |
|---|---|---|---|---|
| Ce65 (the defect's) | 0.00 | 0.00 0.00 0.00 |  | 0.99 |
| S31 | 2.73 | 1.66 −2.15 −0.24 | 0.34 | 0.00 |
| S33 | 2.75 | −0.43 −1.27 2.40 | 0.75 | 0.00 |
| S28 | 2.83 | 1.45 1.11 −2.15 | 0.16 | 0.00 |
| S44 | 2.83 | −2.20 1.70 −0.51 | 0.17 | 0.00 |
| S23 | 2.89 | 0.73 2.42 1.40 | 0.07 | −0.01 |
| S47 | 2.90 | −1.71 −1.60 −1.71 | 0.32 | 0.00 |
| Cu54 | 3.06 | 0.04 0.89 2.92 | 0.53 | 0.00 |
| Si5 | 3.34 | −0.90 3.21 0.24 | 0.16 | 0.00 |
| F2 | 3.68 | 3.10 −0.48 1.92 | 0.23 | 0.00 |
| F4 | 3.74 | −3.31 −0.31 1.71 | 0.52 | 0.00 |
| Si15 | 3.83 | −2.49 −1.38 2.56 | 0.17 | 0.00 |
| Ce64 | 4.19 | −1.14 2.31 −3.31 | 0.37 | −0.99 |
| Ce57 | 4.22 | −0.78 −4.13 −0.40 | 0.67 | 0.99 |
| S39 | 5.10 | 1.00 0.45 4.98 | 0.32 | 0.01 |

These pairs are much closer than any of their kind in the perfect crystal: Cu–Ce at 3.06 Å.

VASP's levels round the last filled one were these, in eV.

```
 spin component 1
 k-point     1 :       0.2300   -0.2720    0.2500
  band No.  band energies     occupation
    216       4.2976      1.00000
    217       4.3188      1.00000
    218       4.3514      1.00000
    219       4.3929      1.00000
    220       4.4119      1.00000
    221       4.4849      1.00000
    222       6.4833      0.00000
    223       6.5179      0.00000
    224       6.6317      0.00000
    225       6.7300      0.00000
    226       6.7933      0.00000
    227       6.9270      0.00000
 spin component 2
 k-point     1 :       0.2300   -0.2720    0.2500
  band No.  band energies     occupation
    215       4.2984      1.00000
    216       4.3183      1.00000
    217       4.3499      1.00000
    218       4.3933      1.00000
    219       4.4116      1.00000
    220       4.4865      1.00000
    221       6.5449      0.00000
    222       6.5779      0.00000
    223       6.7093      0.00000
    224       6.7766      0.00000
    225       6.8661      0.00000
    226       6.9424      0.00000
```

The mean potential at the atoms differs from the perfect cell's so that −0.252 eV is added to each, and the perfect cell's highest filled level, 4.086 eV, is taken away. The shares are from VASP's projections on the atoms.

| Spin | Band | Level (eV) | Filling | Atoms spanned | Largest shares |
|---|---|---|---|---|---|
| up | 221 | 0.15 | 1.00 | 3.9 | Cu55 41%, Cu56 29%, S51 4% |
| up | 222 | 2.14 | 0.00 | 7.7 | Ce65 33%, Ce62 9%, Ce57 7% |
| down | 220 | 0.15 | 1.00 | 4 | Cu55 40%, Cu56 29%, S51 4% |
| down | 221 | 2.21 | 0.00 | 12.3 | Ce59 18%, Ce65 18%, Ce64 6% |

VASP's potentials at the atoms were these, in eV.

```
       1 -80.6187       2 -80.6733       3 -80.5532       4 -80.7928       5 -88.7987
       6 -88.6639       7 -88.7155       8 -88.2521       9 -88.8696      10 -88.9755
      11 -88.4115      12 -88.4605      13 -88.5074      14 -88.4486      15 -89.1322
      16 -88.8642      17 -90.2997      18 -90.1141      19 -90.2529      20 -90.1235
      21 -89.6313      22 -89.2333      23 -90.0463      24 -89.6279      25 -89.3106
      26 -89.0739      27 -89.0690      28 -89.8876      29 -89.1475      30 -89.3841
      31 -89.6758      32 -89.2550      33 -89.7067      34 -89.1903      35 -90.3507
      36 -90.1583      37 -90.2870      38 -90.1740      39 -89.6114      40 -89.1359
      41 -89.2069      42 -89.4997      43 -89.3308      44 -89.7260      45 -88.9648
      46 -89.3728      47 -89.5220      48 -89.4444      49 -89.1101      50 -89.1699
      51 -89.1548      52 -89.3537      53 -70.6168      54 -71.3948      55 -70.4285
      56 -70.5200      57 -85.0363      58 -84.9745      59 -84.9426      60 -85.0345
      61 -84.9150      62 -84.9431      63 -84.9457      64 -84.8429      65 -84.7541
```

The point-charge model gives +1.650 eV for the images. Beyond 5.02 Å the 41 far atoms' potentials differ from the model's by −0.174 V, with a scatter of 0.094 V. So E_corr = 1.650 − (+3)(−0.174) = +2.172 eV.

E_defect − E_perfect = −821.1582 − (−772.2911) = −48.867 eV.

With the second sampling of k the same atoms gave this.

```
   1 F= -.82102022E+03 E0= -.82102022E+03  d E =-.739387E-42  mag=     1.0000
```

There the difference is −821.0202 − (−772.1946) = −48.826 eV. The error bar is √(0.041² + 0.283² + 0.011²), which is rounded to 0.29 eV.

Against the pure elements, with E_F = 0, E_f = −48.867 + (2.172) − (−28.335) + (+3)(4.117) = −6.01 ± 0.29 eV. It becomes −6.01 − (−6.57) = 0.56 eV when fixed by the rival phases.

##### Charge +2

VASP printed this energy after each step of the relaxation, in eV, and then these last iterations.

```
   1 F= -.81387604E+03 E0= -.81387604E+03  d E =-.925938E-22  mag=     2.0000
   1 F= -.81405041E+03 E0= -.81405041E+03  d E =-.814050E+03  mag=     2.0000
   2 F= -.81446895E+03 E0= -.81446895E+03  d E =-.814469E+03  mag=     2.0000
   3 F= -.81420483E+03 E0= -.81420483E+03  d E =-.814205E+03  mag=     2.0000
   4 F= -.81471967E+03 E0= -.81471967E+03  d E =-.814720E+03  mag=     2.0000
   5 F= -.81434979E+03 E0= -.81434979E+03  d E =-.814350E+03  mag=     2.0000
   6 F= -.81476253E+03 E0= -.81476253E+03  d E =-.814763E+03  mag=     2.0000
   7 F= -.81462737E+03 E0= -.81462737E+03  d E =-.814627E+03  mag=     2.0000
   8 F= -.81477151E+03 E0= -.81477151E+03  d E =-.814772E+03  mag=     2.0000
   9 F= -.81471153E+03 E0= -.81471153E+03  d E =-.814712E+03  mag=     2.0000
  10 F= -.81478359E+03 E0= -.81478359E+03  d E =-.814784E+03  mag=     2.0000
  11 F= -.81476034E+03 E0= -.81476034E+03  d E =-.814760E+03  mag=     2.0000
  12 F= -.81479536E+03 E0= -.81479536E+03  d E =-.814795E+03  mag=     2.0000
  13 F= -.81478426E+03 E0= -.81478426E+03  d E =-.814784E+03  mag=     2.0000
  14 F= -.81479883E+03 E0= -.81479883E+03  d E =-.814799E+03  mag=     2.0000
  15 F= -.81478330E+03 E0= -.81478330E+03  d E =-.814783E+03  mag=     2.0000
  16 F= -.81480379E+03 E0= -.81480379E+03  d E =-.814804E+03  mag=     2.0000
  17 F= -.81479226E+03 E0= -.81479226E+03  d E =-.814792E+03  mag=     2.0000
  18 F= -.81480893E+03 E0= -.81480893E+03  d E =-.814809E+03  mag=     2.0000
  19 F= -.81479485E+03 E0= -.81479485E+03  d E =-.814795E+03  mag=     2.0000
  20 F= -.81481048E+03 E0= -.81481048E+03  d E =-.814810E+03  mag=     2.0000
  21 F= -.81479497E+03 E0= -.81479497E+03  d E =-.814795E+03  mag=     2.0000
  22 F= -.81481004E+03 E0= -.81481004E+03  d E =-.814810E+03  mag=     2.0000
  23 F= -.81479692E+03 E0= -.81479692E+03  d E =-.814797E+03  mag=     2.0000
  24 F= -.81481015E+03 E0= -.81481015E+03  d E =-.814810E+03  mag=     2.0000
  25 F= -.81479875E+03 E0= -.81479875E+03  d E =-.814799E+03  mag=     2.0000
   1 F= -.81480016E+03 E0= -.81480016E+03  d E =-.104453E-24  mag=     2.0000

       N       E                     dE             d eps       ncg     rms          rms(c)
DAV:   1    -0.814800137689E+03   -0.81480E+03   -0.87308E-04   552   0.627E-02    0.397E-02
DAV:   2    -0.814800151999E+03   -0.14309E-04   -0.17827E-04   544   0.671E-02    0.329E-02
DAV:   3    -0.814800160592E+03   -0.85935E-05   -0.93493E-05   496   0.322E-02
   1 F= -.81480016E+03 E0= -.81480016E+03  d E =-.104453E-24  mag=     2.0000

  free  energy   TOTEN  =      -814.80016059 eV
  energy  without entropy=     -814.80016059  energy(sigma->0) =     -814.80016059
```

It has 1 electron more than the nominal charges would give. It started from PET-OMat's structure, with the bonds round one or two ions bent to hold the extra charge, slightly shaken. In 27 steps F fell by 0.92 eV, E0 ended at −814.8002 eV, and the largest force ended at 0.192 eV/Å. The cell's moment is 2.00 μB, against 0.00 without the defect. The relaxation and the second sampling of k took 177 min of wall time on 16 CPU cores.

Its atoms are F 1 to 4, Si 5 to 16, S 17 to 52, Cu 53 to 56 and Ce 57 to 65. These are the relaxed atoms nearest to the defect, and any others that moved far, with the moments that VASP found in their spheres.

| Atom | From the defect (Å) | Offset x, y, z (Å) | Moved (Å) | Moment (μB) |
|---|---|---|---|---|
| Ce65 (the defect's) | 0.00 | 0.00 0.00 0.00 |  | 1.20 |
| S33 | 2.77 | −0.45 −1.35 2.38 | 0.63 | −0.01 |
| S31 | 2.78 | 1.71 −2.19 −0.15 | 0.30 | 0.00 |
| S28 | 2.80 | 1.66 0.96 −2.04 | 0.18 | 0.00 |
| S44 | 2.84 | −2.32 1.63 −0.27 | 0.11 | 0.00 |
| S23 | 2.88 | 0.72 2.36 1.50 | 0.08 | −0.01 |
| S47 | 2.89 | −1.72 −1.65 −1.64 | 0.28 | −0.01 |
| Cu54 | 3.07 | 0.05 0.78 2.97 | 0.50 | 0.00 |
| Si5 | 3.26 | −0.92 3.11 0.33 | 0.16 | 0.01 |
| F2 | 3.79 | 3.18 −0.51 2.01 | 0.18 | 0.00 |
| F4 | 3.91 | −3.40 −0.41 1.88 | 0.37 | 0.00 |
| Ce64 | 3.91 | −1.08 2.10 −3.11 | 0.22 | −0.91 |
| Si15 | 3.91 | −2.49 −1.46 2.64 | 0.14 | 0.01 |
| Ce57 | 4.23 | −0.76 −4.15 −0.30 | 0.61 | 1.00 |

These pairs are much closer than any of their kind in the perfect crystal: Cu–Ce at 3.07 Å.

VASP's levels round the last filled one were these, in eV.

```
 spin component 1
 k-point     1 :       0.2300   -0.2720    0.2500
  band No.  band energies     occupation
    217       4.2966      1.00000
    218       4.3388      1.00000
    219       4.3713      1.00000
    220       4.4014      1.00000
    221       4.4726      1.00000
    222       6.0996      1.00000
    223       6.5164      0.00000
    224       6.6192      0.00000
    225       6.7322      0.00000
    226       6.7875      0.00000
    227       6.8795      0.00000
    228       6.9607      0.00000
 spin component 2
 k-point     1 :       0.2300   -0.2720    0.2500
  band No.  band energies     occupation
    215       4.2736      1.00000
    216       4.3022      1.00000
    217       4.3403      1.00000
    218       4.3727      1.00000
    219       4.4042      1.00000
    220       4.4779      1.00000
    221       6.5615      0.00000
    222       6.6169      0.00000
    223       6.7310      0.00000
    224       6.8013      0.00000
    225       6.8603      0.00000
    226       6.9463      0.00000
```

The mean potential at the atoms differs from the perfect cell's so that −0.251 eV is added to each, and the perfect cell's highest filled level, 4.086 eV, is taken away. The shares are from VASP's projections on the atoms.

| Spin | Band | Level (eV) | Filling | Atoms spanned | Largest shares |
|---|---|---|---|---|---|
| up | 221 | 0.14 | 1.00 | 3.4 | Cu56 50%, Cu55 19%, S51 6% |
| up | 222 | 1.76 | 1.00 | 4.8 | Ce65 41%, Ce64 17%, Ce62 8% |
| up | 223 | 2.18 | 0.00 | 13.8 | Ce65 17%, Ce57 14%, Ce59 9% |
| down | 220 | 0.14 | 1.00 | 3.3 | Cu56 51%, Cu55 19%, S51 6% |
| down | 221 | 2.22 | 0.00 | 14.2 | Ce59 19%, Ce65 11%, Ce63 8% |

VASP's potentials at the atoms were these, in eV.

```
       1 -80.5904       2 -80.7163       3 -80.6263       4 -80.7327       5 -88.7398
       6 -88.6753       7 -88.6147       8 -88.2994       9 -88.9446      10 -88.9057
      11 -88.3618      12 -88.5255      13 -88.5108      14 -88.5139      15 -89.0488
      16 -88.9106      17 -90.1880      18 -90.1953      19 -90.2427      20 -90.1698
      21 -89.5652      22 -89.2577      23 -89.9759      24 -89.6357      25 -89.3408
      26 -89.0254      27 -89.1480      28 -89.7895      29 -89.1490      30 -89.4387
      31 -89.6175      32 -89.2391      33 -89.6220      34 -89.2331      35 -90.3756
      36 -90.1464      37 -90.2877      38 -90.1772      39 -89.6020      40 -89.2118
      41 -89.1849      42 -89.5635      43 -89.4289      44 -89.6157      45 -89.0372
      46 -89.3621      47 -89.6283      48 -89.4164      49 -89.2006      50 -89.1430
      51 -89.2307      52 -89.2931      53 -70.6108      54 -71.3048      55 -70.4824
      56 -70.5037      57 -85.1624      58 -85.0251      59 -84.9107      60 -85.0389
      61 -84.9774      62 -84.7265      63 -84.9960      64 -84.7874      65 -84.1948
```

The point-charge model gives +0.733 eV for the images. Beyond 5.02 Å the 42 far atoms' potentials differ from the model's by −0.222 V, with a scatter of 0.074 V. So E_corr = 0.733 − (+2)(−0.222) = +1.177 eV.

E_defect − E_perfect = −814.8002 − (−772.2911) = −42.509 eV.

With the second sampling of k the same atoms gave this.

```
   1 F= -.81466636E+03 E0= -.81466636E+03  d E =-.870251E-13  mag=     2.0000
```

There the difference is −814.6664 − (−772.1946) = −42.472 eV. The error bar is √(0.037² + 0.149² + 0.016²), which is rounded to 0.16 eV.

Against the pure elements, with E_F = 0, E_f = −42.509 + (1.177) − (−28.335) + (+2)(4.117) = −4.76 ± 0.16 eV. It becomes −4.76 − (−6.57) = 1.81 eV when fixed by the rival phases.

##### Charge +1

VASP printed this energy after each step of the relaxation, in eV, and then these last iterations.

```
   1 F= -.80722567E+03 E0= -.80722567E+03  d E =-.230500E-11  mag=     3.0000
   1 F= -.80752973E+03 E0= -.80752973E+03  d E =-.807530E+03  mag=     3.0000
   2 F= -.80807400E+03 E0= -.80807400E+03  d E =-.808074E+03  mag=     3.0000
   3 F= -.80756191E+03 E0= -.80756191E+03  d E =-.807562E+03  mag=     3.0000
   4 F= -.80831270E+03 E0= -.80831270E+03  d E =-.808313E+03  mag=     3.0000
   5 F= -.80802766E+03 E0= -.80802766E+03  d E =-.808028E+03  mag=     3.0000
   6 F= -.80833790E+03 E0= -.80833790E+03  d E =-.808338E+03  mag=     3.0000
   7 F= -.80813241E+03 E0= -.80813241E+03  d E =-.808132E+03  mag=     3.0000
   8 F= -.80836466E+03 E0= -.80836466E+03  d E =-.808365E+03  mag=     3.0000
   9 F= -.80815727E+03 E0= -.80815727E+03  d E =-.808157E+03  mag=     3.0000
  10 F= -.80836273E+03 E0= -.80836273E+03  d E =-.808363E+03  mag=     3.0000
  11 F= -.80821261E+03 E0= -.80821261E+03  d E =-.808213E+03  mag=     3.0000
  12 F= -.80836145E+03 E0= -.80836145E+03  d E =-.808361E+03  mag=     3.0000
  13 F= -.80828662E+03 E0= -.80828662E+03  d E =-.808287E+03  mag=     3.0000
  14 F= -.80836919E+03 E0= -.80836919E+03  d E =-.808369E+03  mag=     3.0000
  15 F= -.80835476E+03 E0= -.80835476E+03  d E =-.808355E+03  mag=     3.0000
   1 F= -.80835987E+03 E0= -.80835987E+03  d E =-.632861E-13  mag=     3.0000

       N       E                     dE             d eps       ncg     rms          rms(c)
DAV:   1    -0.808359825331E+03   -0.80836E+03   -0.75695E-04   552   0.157E-01    0.386E-02
DAV:   2    -0.808359854304E+03   -0.28973E-04   -0.34102E-04   544   0.799E-02    0.311E-02
DAV:   3    -0.808359873407E+03   -0.19103E-04   -0.19055E-04   496   0.521E-02
   1 F= -.80835987E+03 E0= -.80835987E+03  d E =-.632861E-13  mag=     3.0000

  free  energy   TOTEN  =      -808.35987341 eV
  energy  without entropy=     -808.35987341  energy(sigma->0) =     -808.35987341
```

It has 2 electrons more than the nominal charges would give. It started from PET-OMat's structure, with the bonds round one or two ions bent to hold the extra charge, slightly shaken. In 17 steps F fell by 1.13 eV, E0 ended at −808.3599 eV, and the largest force ended at 0.361 eV/Å. The cell's moment is 3.00 μB, against 0.00 without the defect. The relaxation and the second sampling of k took 181 min of wall time on 16 CPU cores.

Its atoms are F 1 to 4, Si 5 to 16, S 17 to 52, Cu 53 to 56 and Ce 57 to 65. These are the relaxed atoms nearest to the defect, and any others that moved far, with the moments that VASP found in their spheres.

| Atom | From the defect (Å) | Offset x, y, z (Å) | Moved (Å) | Moment (μB) |
|---|---|---|---|---|
| Ce65 (the defect's) | 0.00 | 0.00 0.00 0.00 |  | 1.31 |
| S31 | 2.75 | 1.64 −2.20 0.01 | 0.36 | −0.01 |
| S28 | 2.79 | 1.65 1.18 −1.92 | 0.26 | −0.01 |
| S33 | 2.82 | −0.52 −1.25 2.47 | 0.57 | 0.00 |
| S47 | 2.87 | −1.83 −1.62 −1.50 | 0.33 | −0.01 |
| S44 | 2.87 | −2.32 1.69 −0.15 | 0.07 | 0.00 |
| S23 | 2.94 | 0.75 2.39 1.54 | 0.15 | 0.00 |
| Cu54 | 3.16 | 0.05 0.86 3.04 | 0.43 | 0.01 |
| Si5 | 3.31 | −0.91 3.15 0.44 | 0.12 | 0.01 |
| F2 | 3.82 | 3.12 −0.48 2.14 | 0.22 | 0.00 |
| Ce64 | 3.89 | −1.08 2.16 −3.05 | 0.24 | −0.88 |
| Si15 | 3.99 | −2.55 −1.37 2.75 | 0.11 | 0.01 |
| Ce59 | 4.02 | 2.46 −1.75 −2.65 | 0.17 | −0.85 |
| F4 | 4.03 | −3.49 −0.33 2.00 | 0.33 | 0.00 |
| Ce57 | 4.21 | −0.76 −4.13 −0.21 | 0.69 | 1.02 |

These pairs are much closer than any of their kind in the perfect crystal: Cu–Ce at 3.16 Å and Ce–Ce at 3.89 Å.

VASP's levels round the last filled one were these, in eV.

```
 spin component 1
 k-point     1 :       0.2300   -0.2720    0.2500
  band No.  band energies     occupation
    218       4.3152      1.00000
    219       4.3247      1.00000
    220       4.3799      1.00000
    221       4.4198      1.00000
    222       6.0919      1.00000
    223       6.2199      1.00000
    224       6.5868      0.00000
    225       6.6951      0.00000
    226       6.7674      0.00000
    227       6.8712      0.00000
    228       6.9016      0.00000
    229       7.0116      0.00000
 spin component 2
 k-point     1 :       0.2300   -0.2720    0.2500
  band No.  band energies     occupation
    215       4.2206      1.00000
    216       4.2910      1.00000
    217       4.3226      1.00000
    218       4.3329      1.00000
    219       4.3881      1.00000
    220       4.4284      1.00000
    221       6.5902      0.00000
    222       6.6996      0.00000
    223       6.7390      0.00000
    224       6.8243      0.00000
    225       6.9003      0.00000
    226       6.9733      0.00000
```

The mean potential at the atoms differs from the perfect cell's so that −0.256 eV is added to each, and the perfect cell's highest filled level, 4.086 eV, is taken away. The shares are from VASP's projections on the atoms.

| Spin | Band | Level (eV) | Filling | Atoms spanned | Largest shares |
|---|---|---|---|---|---|
| up | 222 | 1.75 | 1.00 | 5.5 | Ce65 37%, Ce64 15%, Ce59 13% |
| up | 223 | 1.88 | 1.00 | 8.7 | Ce65 28%, Ce59 16%, Ce64 6% |
| up | 224 | 2.25 | 0.00 | 10.2 | Ce57 24%, Ce62 11%, Ce65 10% |
| down | 220 | 0.09 | 1.00 | 6 | Cu53 26%, Cu55 26%, Cu56 17% |
| down | 221 | 2.25 | 0.00 | 17.8 | Ce60 15%, Ce65 8%, Ce62 7% |

VASP's potentials at the atoms were these, in eV.

```
       1 -80.7094       2 -80.7484       3 -80.6493       4 -80.7427       5 -88.6739
       6 -88.5052       7 -88.6616       8 -88.2833       9 -88.9592      10 -88.9962
      11 -88.5090      12 -88.5533      13 -88.5375      14 -88.3963      15 -89.0325
      16 -88.9260      17 -90.2792      18 -90.2202      19 -90.3619      20 -90.1374
      21 -89.5980      22 -89.1473      23 -89.8444      24 -89.6301      25 -89.1965
      26 -89.1801      27 -89.0856      28 -89.8207      29 -89.1245      30 -89.3697
      31 -89.5076      32 -89.2957      33 -89.4917      34 -89.3022      35 -90.4039
      36 -90.1456      37 -90.2624      38 -90.1732      39 -89.6011      40 -89.1947
      41 -89.3076      42 -89.5616      43 -89.4759      44 -89.5315      45 -89.0501
      46 -89.4256      47 -89.4900      48 -89.5979      49 -89.2320      50 -89.1548
      51 -89.2844      52 -89.3574      53 -70.5639      54 -71.1376      55 -70.5237
      56 -70.6159      57 -85.0840      58 -84.9570      59 -84.5271      60 -85.0675
      61 -84.9137      62 -84.7774      63 -85.0052      64 -84.7959      65 -83.8316
```

The point-charge model gives +0.183 eV for the images. Beyond 5.02 Å the 41 far atoms' potentials differ from the model's by −0.248 V, with a scatter of 0.104 V. So E_corr = 0.183 − (+1)(−0.248) = +0.431 eV.

E_defect − E_perfect = −808.3599 − (−772.2911) = −36.069 eV.

With the second sampling of k the same atoms gave this.

```
   1 F= -.80826928E+03 E0= -.80826928E+03  d E =-.245690E-21  mag=     3.0000
```

There the difference is −808.2693 − (−772.1946) = −36.075 eV. The error bar is √(0.006² + 0.104² + 0.015²), which is rounded to 0.11 eV.

Against the pure elements, with E_F = 0, E_f = −36.069 + (0.431) − (−28.335) + (+1)(4.117) = −3.19 ± 0.11 eV. It becomes −3.19 − (−6.57) = 3.38 eV when fixed by the rival phases.

##### Charge 0

VASP printed this energy after each step of the relaxation, in eV, and then these last iterations.

```
   1 F= -.80023180E+03 E0= -.80023180E+03  d E =-.414758E-11  mag=     2.0000
   1 F= -.80107662E+03 E0= -.80107662E+03  d E =-.801077E+03  mag=     2.0000
   2 F= -.80139411E+03 E0= -.80139411E+03  d E =-.801394E+03  mag=     2.0000
   3 F= -.80148204E+03 E0= -.80148204E+03  d E =-.801482E+03  mag=     2.0000
   4 F= -.80162636E+03 E0= -.80162636E+03  d E =-.801626E+03  mag=     2.0000
   5 F= -.80163734E+03 E0= -.80163734E+03  d E =-.801637E+03  mag=     2.0000
   6 F= -.80184759E+03 E0= -.80184759E+03  d E =-.801848E+03  mag=     2.0000
   7 F= -.80186576E+03 E0= -.80186576E+03  d E =-.801866E+03  mag=     2.0000
   8 F= -.80198934E+03 E0= -.80198934E+03  d E =-.801989E+03  mag=     2.0000
   9 F= -.80193112E+03 E0= -.80193112E+03  d E =-.801931E+03  mag=     2.0000
  10 F= -.80209400E+03 E0= -.80209400E+03  d E =-.802094E+03  mag=     2.0000
  11 F= -.80206769E+03 E0= -.80206769E+03  d E =-.802068E+03  mag=     2.0000
  12 F= -.80212872E+03 E0= -.80212872E+03  d E =-.802129E+03  mag=     2.0000
  13 F= -.80212235E+03 E0= -.80212235E+03  d E =-.802122E+03  mag=     2.0000
  14 F= -.80213784E+03 E0= -.80213784E+03  d E =-.802138E+03  mag=     2.0000
  15 F= -.80212642E+03 E0= -.80212642E+03  d E =-.802126E+03  mag=     2.0000
  16 F= -.80214389E+03 E0= -.80214389E+03  d E =-.802144E+03  mag=     2.0000
  17 F= -.80212895E+03 E0= -.80212895E+03  d E =-.802129E+03  mag=     2.0000
  18 F= -.80214685E+03 E0= -.80214685E+03  d E =-.802147E+03  mag=     2.0000
  19 F= -.80212254E+03 E0= -.80212254E+03  d E =-.802123E+03  mag=     2.0000
  20 F= -.80215087E+03 E0= -.80215087E+03  d E =-.802151E+03  mag=     2.0000
  21 F= -.80214651E+03 E0= -.80214651E+03  d E =-.802147E+03  mag=     2.0000
  22 F= -.80215024E+03 E0= -.80215024E+03  d E =-.802150E+03  mag=     2.0000
  23 F= -.80215430E+03 E0= -.80215430E+03  d E =-.802154E+03  mag=     2.0000
  24 F= -.80215591E+03 E0= -.80215591E+03  d E =-.802156E+03  mag=     2.0000
  25 F= -.80215802E+03 E0= -.80215802E+03  d E =-.802158E+03  mag=     2.0000
  26 F= -.80215890E+03 E0= -.80215890E+03  d E =-.802159E+03  mag=     2.0000
  27 F= -.80215883E+03 E0= -.80215883E+03  d E =-.802159E+03  mag=     2.0000
  28 F= -.80215683E+03 E0= -.80215683E+03  d E =-.802157E+03  mag=     2.0000
  29 F= -.80216213E+03 E0= -.80216213E+03  d E =-.802162E+03  mag=     2.0000
  30 F= -.80216294E+03 E0= -.80216294E+03  d E =-.802163E+03  mag=     2.0000
  31 F= -.80216360E+03 E0= -.80216360E+03  d E =-.802164E+03  mag=     2.0000
  32 F= -.80216155E+03 E0= -.80216155E+03  d E =-.802162E+03  mag=     2.0000
   1 F= -.80216356E+03 E0= -.80216356E+03  d E =-.296837E-18  mag=     2.0000

       N       E                     dE             d eps       ncg     rms          rms(c)
DAV:   1    -0.802163501831E+03   -0.80216E+03   -0.22425E-03   616   0.316E-01    0.715E-02
DAV:   2    -0.802163541489E+03   -0.39658E-04   -0.51918E-04   520   0.903E-02    0.653E-02
DAV:   3    -0.802163560408E+03   -0.18920E-04   -0.22831E-04   488   0.620E-02
   1 F= -.80216356E+03 E0= -.80216356E+03  d E =-.296837E-18  mag=     2.0000

  free  energy   TOTEN  =      -802.16356041 eV
  energy  without entropy=     -802.16356041  energy(sigma->0) =     -802.16356041
```

It has 3 electrons more than the nominal charges would give. It started from PET-OMat's structure, with the bonds round one or two ions bent to hold the extra charge, slightly shaken. In 34 steps F fell by 1.93 eV, E0 ended at −802.1636 eV, and the largest force ended at 0.148 eV/Å. The cell's moment is 2.00 μB, against 0.00 without the defect. The relaxation and the second sampling of k took 223 min of wall time on 16 CPU cores.

Its atoms are F 1 to 4, Si 5 to 16, S 17 to 52, Cu 53 to 56 and Ce 57 to 65. These are the relaxed atoms nearest to the defect, and any others that moved far, with the moments that VASP found in their spheres.

| Atom | From the defect (Å) | Offset x, y, z (Å) | Moved (Å) | Moment (μB) |
|---|---|---|---|---|
| Ce65 (the defect's) | 0.00 | 0.00 0.00 0.00 |  | 1.20 |
| S28 | 2.82 | 1.86 0.77 −1.97 | 0.22 | 0.00 |
| Si5 | 2.83 | −0.59 2.76 0.16 | 0.25 | 0.00 |
| S33 | 2.85 | −0.31 −1.44 2.45 | 0.64 | −0.01 |
| S44 | 2.86 | −2.46 1.44 −0.16 | 0.38 | 0.00 |
| S31 | 2.88 | 1.81 −2.25 −0.03 | 0.20 | 0.00 |
| S47 | 2.90 | −1.56 −1.84 −1.61 | 0.34 | −0.01 |
| S23 | 2.98 | 1.03 2.28 1.63 | 0.12 | 0.00 |
| Cu54 | 3.08 | 0.29 0.67 3.00 | 0.47 | 0.01 |
| Ce64 | 3.57 | −0.94 2.06 −2.76 | 0.39 | −0.91 |
| F4 | 3.90 | −3.32 −0.57 1.96 | 0.28 | 0.00 |
| Si15 | 3.91 | −2.34 −1.57 2.71 | 0.15 | 0.01 |
| F2 | 4.06 | 3.44 −0.68 2.04 | 0.12 | 0.00 |
| Ce57 | 4.31 | −0.63 −4.26 −0.23 | 0.58 | 1.02 |
| S30 | 4.48 | −0.02 4.31 −1.23 | 0.34 | −0.01 |
| S39 | 5.00 | −2.93 0.27 −4.04 | 0.34 | 0.00 |

These pairs are much closer than any of their kind in the perfect crystal: Si–Ce at 2.83 Å, Cu–Ce at 3.08 Å and Ce–Ce at 3.57 Å.

VASP's levels round the last filled one were these, in eV.

```
 spin component 1
 k-point     1 :       0.2300   -0.2720    0.2500
  band No.  band energies     occupation
    218       4.2669      1.00000
    219       4.3046      1.00000
    220       4.3544      1.00000
    221       4.3855      1.00000
    222       5.5789      1.00000
    223       6.2427      1.00000
    224       6.4899      0.00000
    225       6.6365      0.00000
    226       6.7379      0.00000
    227       6.8192      0.00000
    228       6.9548      0.00000
    229       7.0294      0.00000
 spin component 2
 k-point     1 :       0.2300   -0.2720    0.2500
  band No.  band energies     occupation
    216       4.2323      1.00000
    217       4.2721      1.00000
    218       4.3081      1.00000
    219       4.3556      1.00000
    220       4.3874      1.00000
    221       5.6263      1.00000
    222       6.5298      0.00000
    223       6.6611      0.00000
    224       6.7360      0.00000
    225       6.8092      0.00000
    226       6.8658      0.00000
    227       6.9486      0.00000
```

The mean potential at the atoms differs from the perfect cell's so that −0.268 eV is added to each, and the perfect cell's highest filled level, 4.086 eV, is taken away. The shares are from VASP's projections on the atoms.

| Spin | Band | Level (eV) | Filling | Atoms spanned | Largest shares |
|---|---|---|---|---|---|
| up | 222 | 1.22 | 1.00 | 8.5 | Ce65 23%, Ce64 14%, S44 13% |
| up | 223 | 1.89 | 1.00 | 6.1 | Ce65 35%, Ce64 17%, Ce57 6% |
| up | 224 | 2.14 | 0.00 | 15.9 | Ce57 13%, Ce65 12%, Ce59 9% |
| down | 221 | 1.27 | 1.00 | 9.1 | Ce64 17%, Ce65 17%, S44 14% |
| down | 222 | 2.18 | 0.00 | 10.1 | Ce59 26%, Ce63 12%, Ce65 7% |

E_defect − E_perfect = −802.1636 − (−772.2911) = −29.873 eV.

With the second sampling of k the same atoms gave this.

```
   1 F= -.80203476E+03 E0= -.80203476E+03  d E =-.143863E-16  mag=     2.0000
```

There the difference is −802.0348 − (−772.1946) = −29.840 eV. The error bar is √(0.032² + 0.006²), which is rounded to 0.03 eV.

Against the pure elements, with E_F = 0, E_f = −29.873 − (−28.335) = −1.54 ± 0.03 eV. It becomes −1.54 − (−6.57) = 5.03 eV when fixed by the rival phases.

##### Charge −1

VASP printed this energy after each step of the relaxation, in eV, and then these last iterations.

```
   1 F= -.79342493E+03 E0= -.79342493E+03  d E =-.887072E-07  mag=     1.0000
   1 F= -.79465800E+03 E0= -.79465800E+03  d E =-.794658E+03  mag=     1.0000
   2 F= -.79482895E+03 E0= -.79482895E+03  d E =-.794829E+03  mag=     1.0000
   3 F= -.79495461E+03 E0= -.79495461E+03  d E =-.794955E+03  mag=     1.0000
   4 F= -.79529455E+03 E0= -.79529455E+03  d E =-.795295E+03  mag=     1.0000
   5 F= -.79522149E+03 E0= -.79522149E+03  d E =-.795221E+03  mag=     1.0000
   6 F= -.79556721E+03 E0= -.79556721E+03  d E =-.795567E+03  mag=     1.0000
   7 F= -.79557553E+03 E0= -.79557553E+03  d E =-.795576E+03  mag=     1.0000
   8 F= -.79562325E+03 E0= -.79562325E+03  d E =-.795623E+03  mag=     1.0000
   9 F= -.79558136E+03 E0= -.79558136E+03  d E =-.795581E+03  mag=     1.0000
  10 F= -.79567499E+03 E0= -.79567499E+03  d E =-.795675E+03  mag=     1.0000
  11 F= -.79561434E+03 E0= -.79561434E+03  d E =-.795614E+03  mag=     1.0000
  12 F= -.79570579E+03 E0= -.79570579E+03  d E =-.795706E+03  mag=     1.0000
  13 F= -.79566117E+03 E0= -.79566117E+03  d E =-.795661E+03  mag=     1.0000
  14 F= -.79572107E+03 E0= -.79572107E+03  d E =-.795721E+03  mag=     1.0000
  15 F= -.79569941E+03 E0= -.79569941E+03  d E =-.795699E+03  mag=     1.0000
  16 F= -.79572912E+03 E0= -.79572912E+03  d E =-.795729E+03  mag=     1.0000
  17 F= -.79571854E+03 E0= -.79571854E+03  d E =-.795719E+03  mag=     1.0000
  18 F= -.79573814E+03 E0= -.79573814E+03  d E =-.795738E+03  mag=     1.0000
  19 F= -.79573917E+03 E0= -.79573917E+03  d E =-.795739E+03  mag=     1.0000
  20 F= -.79578153E+03 E0= -.79578153E+03  d E =-.795782E+03  mag=     1.0000
  21 F= -.79578052E+03 E0= -.79578052E+03  d E =-.795781E+03  mag=     1.0000
  22 F= -.79581890E+03 E0= -.79581890E+03  d E =-.795819E+03  mag=     1.0000
  23 F= -.79579482E+03 E0= -.79579482E+03  d E =-.795795E+03  mag=     1.0000
  24 F= -.79584854E+03 E0= -.79584854E+03  d E =-.795849E+03  mag=     1.0000
  25 F= -.79589452E+03 E0= -.79589452E+03  d E =-.795895E+03  mag=     1.0000
  26 F= -.79588797E+03 E0= -.79588797E+03  d E =-.795888E+03  mag=     1.0000
  27 F= -.79592054E+03 E0= -.79592054E+03  d E =-.795921E+03  mag=     1.0000
  28 F= -.79590451E+03 E0= -.79590451E+03  d E =-.795905E+03  mag=     1.0000
  29 F= -.79592836E+03 E0= -.79592836E+03  d E =-.795928E+03  mag=     1.0000
  30 F= -.79589850E+03 E0= -.79589850E+03  d E =-.795899E+03  mag=     1.0000
  31 F= -.79593849E+03 E0= -.79593849E+03  d E =-.795938E+03  mag=     1.0000
  32 F= -.79593694E+03 E0= -.79593694E+03  d E =-.795937E+03  mag=     1.0000
  33 F= -.79594411E+03 E0= -.79594411E+03  d E =-.795944E+03  mag=     1.0000
  34 F= -.79594446E+03 E0= -.79594446E+03  d E =-.795944E+03  mag=     1.0000
  35 F= -.79594949E+03 E0= -.79594949E+03  d E =-.795949E+03  mag=     1.0000
  36 F= -.79594453E+03 E0= -.79594453E+03  d E =-.795945E+03  mag=     1.0000
  37 F= -.79594981E+03 E0= -.79594981E+03  d E =-.795950E+03  mag=     1.0000
  38 F= -.79594475E+03 E0= -.79594475E+03  d E =-.795945E+03  mag=     1.0000
  39 F= -.79595179E+03 E0= -.79595179E+03  d E =-.795952E+03  mag=     1.0000
  40 F= -.79594481E+03 E0= -.79594481E+03  d E =-.795945E+03  mag=     1.0000
  41 F= -.79595327E+03 E0= -.79595327E+03  d E =-.795953E+03  mag=     1.0000
  42 F= -.79594259E+03 E0= -.79594259E+03  d E =-.795943E+03  mag=     1.0000
   1 F= -.79594410E+03 E0= -.79594410E+03  d E =-.434141E-26  mag=     1.0000

       N       E                     dE             d eps       ncg     rms          rms(c)
DAV:   1    -0.795944045953E+03   -0.79594E+03   -0.92167E-04   528   0.217E-01    0.441E-02
DAV:   2    -0.795944079897E+03   -0.33943E-04   -0.40619E-04   504   0.733E-02    0.373E-02
DAV:   3    -0.795944098147E+03   -0.18250E-04   -0.17783E-04   496   0.519E-02
   1 F= -.79594410E+03 E0= -.79594410E+03  d E =-.434141E-26  mag=     1.0000

  free  energy   TOTEN  =      -795.94409815 eV
  energy  without entropy=     -795.94409815  energy(sigma->0) =     -795.94409815
```

It has 4 electrons more than the nominal charges would give. It started from PET-OMat's structure, with the bonds round one or two ions bent to hold the extra charge, slightly shaken. In 44 steps F fell by 2.52 eV, E0 ended at −795.9441 eV, and the largest force ended at 0.152 eV/Å. The cell's moment is 1.00 μB, against 0.00 without the defect. The relaxation and the second sampling of k took 227 min of wall time on 16 CPU cores.

Its atoms are F 1 to 4, Si 5 to 16, S 17 to 52, Cu 53 to 56 and Ce 57 to 65. These are the relaxed atoms nearest to the defect, and any others that moved far, with the moments that VASP found in their spheres.

| Atom | From the defect (Å) | Offset x, y, z (Å) | Moved (Å) | Moment (μB) |
|---|---|---|---|---|
| Ce65 (the defect's) | 0.00 | 0.00 0.00 0.00 |  | 0.98 |
| Si5 | 2.68 | −0.39 2.63 0.28 | 0.33 | 0.01 |
| S33 | 2.84 | −0.26 −1.44 2.43 | 0.70 | 0.00 |
| S28 | 2.85 | 1.81 0.67 −2.10 | 0.21 | 0.00 |
| S44 | 2.87 | −2.51 1.22 −0.67 | 0.57 | −0.01 |
| S31 | 2.94 | 1.77 −2.35 −0.06 | 0.25 | 0.00 |
| S47 | 2.97 | −1.54 −1.90 −1.68 | 0.34 | 0.00 |
| Cu54 | 3.03 | 0.52 0.66 2.92 | 0.46 | 0.00 |
| S23 | 3.07 | 1.56 2.10 1.60 | 0.63 | −0.01 |
| Ce64 | 3.67 | −0.94 2.11 −2.86 | 0.45 | −1.01 |
| F4 | 3.78 | −3.23 −0.57 1.87 | 0.37 | 0.00 |
| Si15 | 3.86 | −2.29 −1.58 2.67 | 0.19 | 0.00 |
| F2 | 4.05 | 3.47 −0.75 1.94 | 0.14 | 0.00 |
| Ce58 | 4.37 | 2.75 3.36 −0.51 | 0.09 | 1.01 |
| S30 | 4.38 | 0.03 4.22 −1.17 | 0.36 | 0.00 |
| Ce57 | 4.40 | −0.60 −4.35 −0.30 | 0.61 | 1.00 |
| S39 | 5.03 | −2.91 0.25 −4.09 | 0.36 | 0.01 |
| S52 | 6.50 | −0.87 4.31 −4.79 | 0.34 | 0.00 |

These pairs are much closer than any of their kind in the perfect crystal: Si–Ce at 2.68 Å, Cu–Ce at 3.03 Å and Ce–Ce at 3.67 Å.

VASP's levels round the last filled one were these, in eV.

```
 spin component 1
 k-point     1 :       0.2300   -0.2720    0.2500
  band No.  band energies     occupation
    218       4.2339      1.00000
    219       4.2541      1.00000
    220       4.3078      1.00000
    221       4.3339      1.00000
    222       5.2368      1.00000
    223       6.1864      1.00000
    224       6.4991      0.00000
    225       6.5923      0.00000
    226       6.7439      0.00000
    227       6.8183      0.00000
    228       6.9753      0.00000
    229       7.0184      0.00000
 spin component 2
 k-point     1 :       0.2300   -0.2720    0.2500
  band No.  band energies     occupation
    217       4.2335      1.00000
    218       4.2534      1.00000
    219       4.3052      1.00000
    220       4.3322      1.00000
    221       5.2605      1.00000
    222       6.1789      1.00000
    223       6.5301      0.00000
    224       6.6211      0.00000
    225       6.7655      0.00000
    226       6.8094      0.00000
    227       6.9180      0.00000
    228       7.0034      0.00000
```

The mean potential at the atoms differs from the perfect cell's so that −0.287 eV is added to each, and the perfect cell's highest filled level, 4.086 eV, is taken away. The shares are from VASP's projections on the atoms.

| Spin | Band | Level (eV) | Filling | Atoms spanned | Largest shares |
|---|---|---|---|---|---|
| up | 222 | 0.86 | 1.00 | 7.2 | S44 23%, Si5 18%, Ce65 17% |
| up | 223 | 1.81 | 1.00 | 10.3 | Ce65 21%, Ce64 13%, Si5 12% |
| up | 224 | 2.13 | 0.00 | 8.4 | Ce57 30%, Ce65 9%, Ce61 6% |
| down | 221 | 0.89 | 1.00 | 7.1 | S44 23%, Si5 18%, Ce65 16% |
| down | 222 | 1.81 | 1.00 | 9.8 | Ce65 22%, Ce64 17%, Si5 10% |
| down | 223 | 2.16 | 0.00 | 14.9 | Ce63 16%, Ce57 10%, Ce65 8% |

VASP's potentials at the atoms were these, in eV.

```
       1 -80.7841       2 -80.7556       3 -80.5556       4 -80.9328       5 -86.9680
       6 -88.7398       7 -88.7247       8 -88.4452       9 -88.9889      10 -89.0546
      11 -88.5097      12 -88.6653      13 -88.5667      14 -88.6581      15 -89.2264
      16 -88.7662      17 -90.2735      18 -90.2464      19 -90.3292      20 -90.2638
      21 -89.6672      22 -89.3850      23 -88.9361      24 -89.7268      25 -89.4228
      26 -89.0603      27 -89.3181      28 -89.7648      29 -89.2356      30 -89.1852
      31 -89.5884      32 -89.2890      33 -89.5852      34 -89.3339      35 -90.2332
      36 -90.3266      37 -89.6202      38 -90.3750      39 -89.5243      40 -89.4138
      41 -89.3523      42 -89.5683      43 -89.5009      44 -88.2632      45 -89.1869
      46 -89.3993      47 -89.6305      48 -89.5280      49 -89.2971      50 -89.1119
      51 -89.3460      52 -89.3262      53 -70.7535      54 -70.9865      55 -70.6940
      56 -70.6862      57 -85.2109      58 -84.5486      59 -84.8573      60 -84.9524
      61 -85.0715      62 -84.4942      63 -85.1385      64 -84.3478      65 -83.5453
```

The point-charge model gives +0.183 eV for the images. Beyond 5.02 Å the 41 far atoms' potentials differ from the model's by −0.315 V, with a scatter of 0.123 V. So E_corr = 0.183 − (−1)(−0.315) = −0.132 eV.

E_defect − E_perfect = −795.9441 − (−772.2911) = −23.653 eV.

With the second sampling of k the same atoms gave this.

```
   1 F= -.79580554E+03 E0= -.79580554E+03  d E =-.316683E-16  mag=     1.0000
```

There the difference is −795.8055 − (−772.1946) = −23.611 eV. The error bar is √(0.042² + 0.123² + 0.015²), which is rounded to 0.13 eV.

Against the pure elements, with E_F = 0, E_f = −23.653 + (−0.132) − (−28.335) + (−1)(4.117) = 0.43 ± 0.13 eV. It becomes 0.43 − (−6.57) = 7.00 eV when fixed by the rival phases.

##### Its transition levels

Its lowest states cross where E_F = (−4.76 − (−6.01))/1 = 1.25 eV, from +3 to +2, E_F = (−3.19 − (−4.76))/1 = 1.58 eV, from +2 to +1, E_F = (−1.54 − (−3.19))/1 = 1.65 eV, from +1 to 0 and E_F = (0.43 − (−1.54))/1 = 1.97 eV, from 0 to −1.

#### The Ce-on-Cu antisite, on site Cu1

##### Charge +2

VASP printed this energy after each step of the relaxation, in eV, and then these last iterations.

```
   1 F= -.79836160E+03 E0= -.79836160E+03  d E =-.996455E-41  mag=     1.0000
   1 F= -.80322337E+03 E0= -.80322337E+03  d E =-.803223E+03  mag=     1.0000
   2 F= -.80433152E+03 E0= -.80433152E+03  d E =-.804332E+03  mag=     1.0000
   3 F= -.80502348E+03 E0= -.80502348E+03  d E =-.805023E+03  mag=     1.0000
   4 F= -.80529407E+03 E0= -.80529407E+03  d E =-.805294E+03  mag=     1.0000
   5 F= -.80535990E+03 E0= -.80535990E+03  d E =-.805360E+03  mag=     1.0000
   6 F= -.80541134E+03 E0= -.80541134E+03  d E =-.805411E+03  mag=     1.0000
   7 F= -.80540480E+03 E0= -.80540480E+03  d E =-.805405E+03  mag=     1.0000
   8 F= -.80548950E+03 E0= -.80548950E+03  d E =-.805489E+03  mag=     1.0000
   9 F= -.80548259E+03 E0= -.80548259E+03  d E =-.805483E+03  mag=     1.0000
  10 F= -.80554270E+03 E0= -.80554270E+03  d E =-.805543E+03  mag=     1.0000
  11 F= -.80553955E+03 E0= -.80553955E+03  d E =-.805540E+03  mag=     1.0000
  12 F= -.80559642E+03 E0= -.80559642E+03  d E =-.805596E+03  mag=     1.0000
  13 F= -.80555762E+03 E0= -.80555762E+03  d E =-.805558E+03  mag=     1.0000
  14 F= -.80562336E+03 E0= -.80562336E+03  d E =-.805623E+03  mag=     1.0000
  15 F= -.80564795E+03 E0= -.80564795E+03  d E =-.805648E+03  mag=     1.0000
  16 F= -.80566076E+03 E0= -.80566076E+03  d E =-.805661E+03  mag=     1.0000
  17 F= -.80568054E+03 E0= -.80568054E+03  d E =-.805681E+03  mag=     1.0000
  18 F= -.80569772E+03 E0= -.80569772E+03  d E =-.805698E+03  mag=     1.0000
  19 F= -.80570517E+03 E0= -.80570517E+03  d E =-.805705E+03  mag=     1.0000
  20 F= -.80571441E+03 E0= -.80571441E+03  d E =-.805714E+03  mag=     1.0000
  21 F= -.80572252E+03 E0= -.80572252E+03  d E =-.805723E+03  mag=     1.0000
  22 F= -.80572542E+03 E0= -.80572542E+03  d E =-.805725E+03  mag=     1.0000
  23 F= -.80573136E+03 E0= -.80573136E+03  d E =-.805731E+03  mag=     1.0000
  24 F= -.80573620E+03 E0= -.80573620E+03  d E =-.805736E+03  mag=     1.0000
  25 F= -.80573779E+03 E0= -.80573779E+03  d E =-.805738E+03  mag=     1.0000
  26 F= -.80573670E+03 E0= -.80573670E+03  d E =-.805737E+03  mag=     1.0000
  27 F= -.80574439E+03 E0= -.80574439E+03  d E =-.805744E+03  mag=     1.0000
  28 F= -.80574128E+03 E0= -.80574128E+03  d E =-.805741E+03  mag=     1.0000
  29 F= -.80574846E+03 E0= -.80574846E+03  d E =-.805748E+03  mag=     1.0000
  30 F= -.80574551E+03 E0= -.80574551E+03  d E =-.805746E+03  mag=     1.0000
  31 F= -.80574965E+03 E0= -.80574965E+03  d E =-.805750E+03  mag=     1.0000
  32 F= -.80573976E+03 E0= -.80573976E+03  d E =-.805740E+03  mag=     1.0000
  33 F= -.80575049E+03 E0= -.80575049E+03  d E =-.805750E+03  mag=     1.0000
  34 F= -.80574145E+03 E0= -.80574145E+03  d E =-.805741E+03  mag=     1.0000
  35 F= -.80575237E+03 E0= -.80575237E+03  d E =-.805752E+03  mag=     1.0000
  36 F= -.80573590E+03 E0= -.80573590E+03  d E =-.805736E+03  mag=     1.0000
   1 F= -.80573780E+03 E0= -.80573780E+03  d E =-.171454E-35  mag=     1.0000

       N       E                     dE             d eps       ncg     rms          rms(c)
DAV:   1    -0.805737724498E+03   -0.80574E+03   -0.24050E-03   616   0.253E-01    0.435E-02
DAV:   2    -0.805737776727E+03   -0.52229E-04   -0.54619E-04   528   0.100E-01    0.500E-02
DAV:   3    -0.805737798372E+03   -0.21645E-04   -0.21092E-04   528   0.625E-02
   1 F= -.80573780E+03 E0= -.80573780E+03  d E =-.171454E-35  mag=     1.0000

  free  energy   TOTEN  =      -805.73779837 eV
  energy  without entropy=     -805.73779837  energy(sigma->0) =     -805.73779837
```

At this charge every ion could keep its nominal one. It started from the perfect crystal's positions, slightly shaken. In 38 steps F fell by 7.38 eV, E0 ended at −805.7378 eV, and the largest force ended at 0.207 eV/Å. The cell's moment is 1.00 μB, against 0.00 without the defect. The relaxation and the second sampling of k took 394 min of wall time on 16 CPU cores.

Its atoms are F 1 to 4, Si 5 to 16, S 17 to 52, Cu 53 to 55 and Ce 56 to 64. These are the relaxed atoms nearest to the defect, and any others that moved far, with the moments that VASP found in their spheres.

| Atom | From the defect (Å) | Offset x, y, z (Å) | Moved (Å) | Moment (μB) |
|---|---|---|---|---|
| Ce56 (the defect's) | 0.00 | 0.00 0.00 0.00 | 1.26 | 0.99 |
| F3 | 2.46 | −2.41 −0.16 0.46 | 0.27 | 0.00 |
| S52 | 2.70 | 2.38 −0.74 1.04 | 0.71 | 0.00 |
| S42 | 2.80 | 0.20 0.74 −2.69 | 0.30 | −0.01 |
| S22 | 2.83 | 0.39 2.66 0.87 | 0.09 | 0.00 |
| S50 | 2.92 | −0.51 −1.65 2.35 | 0.11 | 0.00 |
| S23 | 3.19 | −0.35 −2.54 −1.90 | 0.31 | −0.01 |
| Si16 | 3.75 | −3.56 −1.16 −0.20 | 0.26 | 0.00 |
| S37 | 3.99 | −3.23 −0.60 −2.25 | 0.10 | 0.00 |
| S38 | 4.12 | 2.99 2.36 −1.55 | 0.03 | 0.00 |
| Si10 | 4.15 | 3.99 −1.13 −0.19 | 0.24 | 0.00 |
| Si13 | 4.18 | −1.54 −3.42 1.84 | 0.08 | 0.00 |
| Si12 | 4.26 | 1.64 2.22 −3.24 | 0.13 | 0.00 |
| Si5 | 4.36 | −2.00 −2.15 −3.23 | 0.13 | 0.00 |
| Ce64 | 4.81 | 1.97 −3.52 2.62 | 0.36 | −0.99 |
| F1 | 5.25 | 5.25 −0.22 0.15 | 0.43 | 0.00 |

VASP's levels round the last filled one were these, in eV.

```
 spin component 1
 k-point     1 :       0.2300   -0.2720    0.2500
  band No.  band energies     occupation
    211       4.0883      1.00000
    212       4.2014      1.00000
    213       4.2472      1.00000
    214       4.2606      1.00000
    215       4.3342      1.00000
    216       4.3702      1.00000
    217       6.3472      0.00000
    218       6.5087      0.00000
    219       6.6013      0.00000
    220       6.6689      0.00000
    221       6.7644      0.00000
    222       6.8271      0.00000
 spin component 2
 k-point     1 :       0.2300   -0.2720    0.2500
  band No.  band energies     occupation
    210       4.0911      1.00000
    211       4.2006      1.00000
    212       4.2464      1.00000
    213       4.2615      1.00000
    214       4.3345      1.00000
    215       4.3703      1.00000
    216       6.4235      0.00000
    217       6.5607      0.00000
    218       6.6493      0.00000
    219       6.7365      0.00000
    220       6.8043      0.00000
    221       6.8405      0.00000
```

The mean potential at the atoms differs from the perfect cell's so that −0.200 eV is added to each, and the perfect cell's highest filled level, 4.086 eV, is taken away. The shares are from VASP's projections on the atoms.

| Spin | Band | Level (eV) | Filling | Atoms spanned | Largest shares |
|---|---|---|---|---|---|
| up | 216 | 0.08 | 1.00 | 4 | Cu54 37%, Cu55 33%, S24 4% |
| up | 217 | 2.06 | 0.00 | 6.8 | Ce56 35%, Ce58 10%, Ce61 9% |
| down | 215 | 0.08 | 1.00 | 4 | Cu54 35%, Cu55 34%, S24 4% |
| down | 216 | 2.14 | 0.00 | 12.5 | Ce56 20%, Ce64 12%, Ce58 8% |

VASP's potentials at the atoms were these, in eV.

```
       1 -80.7655       2 -80.6621       3 -82.0412       4 -80.5081       5 -88.5967
       6 -88.5316       7 -88.6188       8 -88.6120       9 -88.9422      10 -89.1907
      11 -88.3717      12 -88.6328      13 -88.8096      14 -88.4255      15 -88.8838
      16 -89.2705      17 -90.3419      18 -90.2085      19 -90.2549      20 -90.2221
      21 -89.5280      22 -89.4819      23 -89.8477      24 -89.5902      25 -89.4487
      26 -89.0731      27 -89.1165      28 -89.5457      29 -89.3715      30 -89.2306
      31 -89.2135      32 -89.2821      33 -89.2836      34 -89.4520      35 -90.3906
      36 -90.1588      37 -90.4046      38 -90.1976      39 -89.7045      40 -89.2436
      41 -89.2531      42 -89.8390      43 -89.3840      44 -89.2026      45 -89.1382
      46 -89.5080      47 -89.3653      48 -89.1994      49 -89.2456      50 -89.8632
      51 -89.3461      52 -89.5291      53 -70.7048      54 -70.5755      55 -70.5821
      56 -85.4420      57 -85.0466      58 -85.0848      59 -84.9404      60 -85.0406
      61 -84.9023      62 -85.1482      63 -84.9209      64 -85.2653
```

The point-charge model gives +0.733 eV for the images. Beyond 5.02 Å the 37 far atoms' potentials differ from the model's by −0.157 V, with a scatter of 0.074 V. So E_corr = 0.733 − (+2)(−0.157) = +1.048 eV.

E_defect − E_perfect = −805.7378 − (−772.2911) = −33.447 eV.

With the second sampling of k the same atoms gave this.

```
   1 F= -.80567602E+03 E0= -.80567602E+03  d E =-.131530E-12  mag=     1.0000
```

There the difference is −805.6760 − (−772.1946) = −33.481 eV. The error bar is √(0.035² + 0.148² + 0.021²), which is rounded to 0.16 eV.

Against the pure elements, with E_F = 0, E_f = −33.447 + (1.048) − (−28.335) + (−10.534) + (+2)(4.117) = −6.36 ± 0.16 eV. It becomes −6.36 − (−6.57) + (0.03) = 0.23 eV when fixed by the rival phases.

##### Charge +1

VASP printed this energy after each step of the relaxation, in eV, and then these last iterations.

```
   1 F= -.79493615E+03 E0= -.79493615E+03  d E =-.105917E-27  mag=     2.0000
   1 F= -.79775291E+03 E0= -.79775291E+03  d E =-.797753E+03  mag=     2.0000
   2 F= -.79836083E+03 E0= -.79836083E+03  d E =-.798361E+03  mag=     2.0000
   3 F= -.79872485E+03 E0= -.79872485E+03  d E =-.798725E+03  mag=     2.0000
   4 F= -.79883659E+03 E0= -.79883659E+03  d E =-.798837E+03  mag=     2.0000
   5 F= -.79897394E+03 E0= -.79897394E+03  d E =-.798974E+03  mag=     2.0000
   6 F= -.79902059E+03 E0= -.79902059E+03  d E =-.799021E+03  mag=     2.0000
   7 F= -.79910724E+03 E0= -.79910724E+03  d E =-.799107E+03  mag=     2.0000
   8 F= -.79914048E+03 E0= -.79914048E+03  d E =-.799140E+03  mag=     2.0000
   9 F= -.79921780E+03 E0= -.79921780E+03  d E =-.799218E+03  mag=     2.0000
  10 F= -.79924392E+03 E0= -.79924392E+03  d E =-.799244E+03  mag=     2.0000
  11 F= -.79931137E+03 E0= -.79931137E+03  d E =-.799311E+03  mag=     2.0000
  12 F= -.79930895E+03 E0= -.79930895E+03  d E =-.799309E+03  mag=     2.0000
  13 F= -.79937702E+03 E0= -.79937702E+03  d E =-.799377E+03  mag=     2.0000
  14 F= -.79935763E+03 E0= -.79935763E+03  d E =-.799358E+03  mag=     2.0000
  15 F= -.79940681E+03 E0= -.79940681E+03  d E =-.799407E+03  mag=     2.0000
  16 F= -.79936388E+03 E0= -.79936388E+03  d E =-.799364E+03  mag=     2.0000
  17 F= -.79942943E+03 E0= -.79942943E+03  d E =-.799429E+03  mag=     2.0000
  18 F= -.79943384E+03 E0= -.79943384E+03  d E =-.799434E+03  mag=     2.0000
  19 F= -.79944348E+03 E0= -.79944348E+03  d E =-.799443E+03  mag=     2.0000
  20 F= -.79944416E+03 E0= -.79944416E+03  d E =-.799444E+03  mag=     2.0000
  21 F= -.79944701E+03 E0= -.79944701E+03  d E =-.799447E+03  mag=     2.0000
  22 F= -.79944476E+03 E0= -.79944476E+03  d E =-.799445E+03  mag=     2.0000
  23 F= -.79945029E+03 E0= -.79945029E+03  d E =-.799450E+03  mag=     2.0000
  24 F= -.79944327E+03 E0= -.79944327E+03  d E =-.799443E+03  mag=     2.0000
  25 F= -.79945064E+03 E0= -.79945064E+03  d E =-.799451E+03  mag=     2.0000
  26 F= -.79944426E+03 E0= -.79944426E+03  d E =-.799444E+03  mag=     2.0000
  27 F= -.79945538E+03 E0= -.79945538E+03  d E =-.799455E+03  mag=     2.0000
  28 F= -.79944150E+03 E0= -.79944150E+03  d E =-.799441E+03  mag=     2.0000
  29 F= -.79945903E+03 E0= -.79945903E+03  d E =-.799459E+03  mag=     2.0000
  30 F= -.79944386E+03 E0= -.79944386E+03  d E =-.799444E+03  mag=     2.0000
  31 F= -.79946173E+03 E0= -.79946173E+03  d E =-.799462E+03  mag=     2.0000
  32 F= -.79945274E+03 E0= -.79945274E+03  d E =-.799453E+03  mag=     2.0000
  33 F= -.79946402E+03 E0= -.79946402E+03  d E =-.799464E+03  mag=     2.0000
  34 F= -.79945178E+03 E0= -.79945178E+03  d E =-.799452E+03  mag=     2.0000
  35 F= -.79946098E+03 E0= -.79946098E+03  d E =-.799461E+03  mag=     2.0000
  36 F= -.79943751E+03 E0= -.79943751E+03  d E =-.799438E+03  mag=     2.0000
   1 F= -.79950996E+03 E0= -.79950996E+03  d E =-.296512E-21  mag=     2.0000
   1 F= -.79948169E+03 E0= -.79948169E+03  d E =-.193702E-20  mag=     2.0000
   1 F= -.79951025E+03 E0= -.79951025E+03  d E =-.250536E-20  mag=     2.0000

       N       E                     dE             d eps       ncg     rms          rms(c)
DAV:   1    -0.799510219259E+03   -0.79951E+03   -0.56176E-04   480   0.109E-01    0.275E-02
DAV:   2    -0.799510240945E+03   -0.21686E-04   -0.23916E-04   480   0.756E-02    0.169E-02
DAV:   3    -0.799510253461E+03   -0.12516E-04   -0.12752E-04   480   0.477E-02
   1 F= -.79951025E+03 E0= -.79951025E+03  d E =-.250536E-20  mag=     2.0000

  free  energy   TOTEN  =      -799.51025346 eV
  energy  without entropy=     -799.51025346  energy(sigma->0) =     -799.51025346
```

It has 1 electron more than the nominal charges would give. It started from the perfect crystal's positions, with the bonds round one or two ions bent to hold the extra charge, slightly shaken. In 40 steps F fell by 4.57 eV, E0 ended at −799.5103 eV, and the largest force ended at 0.076 eV/Å. The cell's moment is 2.00 μB, against 0.00 without the defect. The relaxation and the second sampling of k took 435 min of wall time on 16 CPU cores.

Its atoms are F 1 to 4, Si 5 to 16, S 17 to 52, Cu 53 to 55 and Ce 56 to 64. These are the relaxed atoms nearest to the defect, and any others that moved far, with the moments that VASP found in their spheres.

| Atom | From the defect (Å) | Offset x, y, z (Å) | Moved (Å) | Moment (μB) |
|---|---|---|---|---|
| Ce56 (the defect's) | 0.00 | 0.00 0.00 0.00 | 1.29 | 1.17 |
| F3 | 2.52 | −2.46 −0.10 0.52 | 0.30 | 0.00 |
| S52 | 2.73 | 2.41 −0.62 1.11 | 0.77 | 0.00 |
| S42 | 2.81 | 0.19 0.85 −2.67 | 0.34 | −0.01 |
| S22 | 2.88 | 0.40 2.70 0.93 | 0.12 | 0.00 |
| S50 | 2.93 | −0.52 −1.59 2.40 | 0.11 | 0.00 |
| S23 | 3.11 | −0.38 −2.47 −1.85 | 0.32 | −0.01 |
| Si16 | 3.77 | −3.60 −1.10 −0.13 | 0.29 | 0.01 |
| S37 | 4.02 | −3.32 −0.58 −2.19 | 0.13 | 0.00 |
| Si10 | 4.12 | 3.98 −1.07 −0.13 | 0.25 | 0.01 |
| S38 | 4.15 | 3.00 2.43 −1.50 | 0.02 | 0.00 |
| Si13 | 4.16 | −1.56 −3.36 1.91 | 0.07 | 0.00 |
| Si12 | 4.27 | 1.64 2.30 −3.21 | 0.16 | 0.01 |
| Si5 | 4.33 | −2.06 −2.11 −3.18 | 0.15 | 0.04 |
| F1 | 5.28 | 5.27 −0.19 0.20 | 0.48 | 0.00 |

VASP's levels round the last filled one were these, in eV.

```
 spin component 1
 k-point     1 :       0.2300   -0.2720    0.2500
  band No.  band energies     occupation
    212       4.1439      1.00000
    213       4.2003      1.00000
    214       4.2122      1.00000
    215       4.2721      1.00000
    216       4.3072      1.00000
    217       6.2188      1.00000
    218       6.5341      0.00000
    219       6.6034      0.00000
    220       6.6526      0.00000
    221       6.7883      0.00000
    222       6.8043      0.00000
    223       6.9126      0.00000
 spin component 2
 k-point     1 :       0.2300   -0.2720    0.2500
  band No.  band energies     occupation
    210       4.0538      1.00000
    211       4.1467      1.00000
    212       4.2020      1.00000
    213       4.2148      1.00000
    214       4.2739      1.00000
    215       4.3082      1.00000
    216       6.5025      0.00000
    217       6.5966      0.00000
    218       6.6987      0.00000
    219       6.7941      0.00000
    220       6.8287      0.00000
    221       6.9490      0.00000
```

The mean potential at the atoms differs from the perfect cell's so that −0.204 eV is added to each, and the perfect cell's highest filled level, 4.086 eV, is taken away. The shares are from VASP's projections on the atoms.

| Spin | Band | Level (eV) | Filling | Atoms spanned | Largest shares |
|---|---|---|---|---|---|
| up | 217 | 1.93 | 1.00 | 6.3 | Ce56 35%, Ce58 15%, Ce61 7% |
| up | 218 | 2.24 | 0.00 | 9.3 | Ce56 23%, Ce61 18%, Ce64 9% |
| down | 215 | 0.02 | 1.00 | 4 | Cu55 39%, Cu54 30%, S41 5% |
| down | 216 | 2.21 | 0.00 | 15.8 | Ce64 17%, Ce59 9%, Ce60 9% |

VASP's potentials at the atoms were these, in eV.

```
       1 -80.7880       2 -80.7022       3 -81.8692       4 -80.5768       5 -88.4568
       6 -88.5823       7 -88.6216       8 -88.6062       9 -88.9716      10 -89.0893
      11 -88.3834      12 -88.5864      13 -88.8370      14 -88.4650      15 -88.9324
      16 -89.2399      17 -90.3265      18 -90.2312      19 -90.2335      20 -90.2442
      21 -89.5935      22 -89.4265      23 -89.8112      24 -89.6553      25 -89.4790
      26 -89.0776      27 -89.1563      28 -89.5327      29 -89.3871      30 -89.1873
      31 -89.2650      32 -89.2567      33 -89.3568      34 -89.4740      35 -90.3905
      36 -90.2062      37 -90.3606      38 -90.2157      39 -89.7532      40 -89.3089
      41 -89.2904      42 -89.7484      43 -89.3868      44 -89.1846      45 -89.1658
      46 -89.5303      47 -89.3579      48 -89.2433      49 -89.2136      50 -89.8633
      51 -89.3682      52 -89.3897      53 -70.7564      54 -70.6148      55 -70.6574
      56 -84.9367      57 -85.0392      58 -84.8657      59 -84.9867      60 -85.0023
      61 -84.8770      62 -85.0664      63 -84.9033      64 -85.1869
```

The point-charge model gives +0.183 eV for the images. Beyond 5.02 Å the 38 far atoms' potentials differ from the model's by −0.198 V, with a scatter of 0.062 V. So E_corr = 0.183 − (+1)(−0.198) = +0.382 eV.

E_defect − E_perfect = −799.5103 − (−772.2911) = −27.219 eV.

With the second sampling of k the same atoms gave this.

```
   1 F= -.79943366E+03 E0= -.79943366E+03  d E =-.459246E-17  mag=     2.0000
```

There the difference is −799.4337 − (−772.1946) = −27.239 eV. The error bar is √(0.020² + 0.062² + 0.004²), which is rounded to 0.07 eV.

Against the pure elements, with E_F = 0, E_f = −27.219 + (0.382) − (−28.335) + (−10.534) + (+1)(4.117) = −4.92 ± 0.07 eV. It becomes −4.92 − (−6.57) + (0.03) = 1.67 eV when fixed by the rival phases.

##### Charge 0

VASP printed this energy after each step of the relaxation, in eV, and then these last iterations.

```
   1 F= -.79204782E+03 E0= -.79204782E+03  d E =-.224351E-06  mag=     3.0000
   1 F= -.79263006E+03 E0= -.79263006E+03  d E =-.792630E+03  mag=     3.0000
   2 F= -.79283372E+03 E0= -.79283372E+03  d E =-.792834E+03  mag=     3.0000
   3 F= -.79275115E+03 E0= -.79275115E+03  d E =-.792751E+03  mag=     3.0000
   4 F= -.79298559E+03 E0= -.79298559E+03  d E =-.792986E+03  mag=     3.0000
   5 F= -.79285477E+03 E0= -.79285477E+03  d E =-.792855E+03  mag=     3.0000
   6 F= -.79299471E+03 E0= -.79299471E+03  d E =-.792995E+03  mag=     3.0000
   7 F= -.79297528E+03 E0= -.79297528E+03  d E =-.792975E+03  mag=     3.0000
   8 F= -.79301897E+03 E0= -.79301897E+03  d E =-.793019E+03  mag=     3.0000
   9 F= -.79301093E+03 E0= -.79301093E+03  d E =-.793011E+03  mag=     3.0000
  10 F= -.79303797E+03 E0= -.79303797E+03  d E =-.793038E+03  mag=     3.0000
  11 F= -.79301977E+03 E0= -.79301977E+03  d E =-.793020E+03  mag=     3.0000
  12 F= -.79304943E+03 E0= -.79304943E+03  d E =-.793049E+03  mag=     3.0000
  13 F= -.79303879E+03 E0= -.79303879E+03  d E =-.793039E+03  mag=     3.0000
  14 F= -.79305464E+03 E0= -.79305464E+03  d E =-.793055E+03  mag=     3.0000
  15 F= -.79303051E+03 E0= -.79303051E+03  d E =-.793031E+03  mag=     3.0000
  16 F= -.79305701E+03 E0= -.79305701E+03  d E =-.793057E+03  mag=     3.0000
  17 F= -.79305172E+03 E0= -.79305172E+03  d E =-.793052E+03  mag=     3.0000
  18 F= -.79305651E+03 E0= -.79305651E+03  d E =-.793057E+03  mag=     3.0000
  19 F= -.79304727E+03 E0= -.79304727E+03  d E =-.793047E+03  mag=     3.0000
  20 F= -.79305451E+03 E0= -.79305451E+03  d E =-.793055E+03  mag=     3.0000
  21 F= -.79304963E+03 E0= -.79304963E+03  d E =-.793050E+03  mag=     3.0000
   1 F= -.79305121E+03 E0= -.79305121E+03  d E =-.116703E-11  mag=     3.0000

       N       E                     dE             d eps       ncg     rms          rms(c)
DAV:   1    -0.793051195467E+03   -0.79305E+03   -0.36688E-04   560   0.817E-02    0.222E-02
DAV:   2    -0.793051204994E+03   -0.95264E-05   -0.11091E-04   512   0.464E-02    0.177E-02
DAV:   3    -0.793051211315E+03   -0.63220E-05   -0.61617E-05   512   0.322E-02
   1 F= -.79305121E+03 E0= -.79305121E+03  d E =-.116703E-11  mag=     3.0000

  free  energy   TOTEN  =      -793.05121132 eV
  energy  without entropy=     -793.05121132  energy(sigma->0) =     -793.05121132
```

It started from PET-OMat's structure, with the bonds round one or two ions bent to hold the extra charge, slightly shaken. In 23 steps F fell by 1.00 eV, E0 ended at −793.0512 eV, and the largest force ended at 0.166 eV/Å. The cell's moment is 3.00 μB, against 0.00 without the defect. The relaxation and the second sampling of k took 215 min of wall time on 16 CPU cores.

Its atoms are F 1 to 4, Si 5 to 16, S 17 to 52, Cu 53 to 55 and Ce 56 to 64. These are the relaxed atoms nearest to the defect, and any others that moved far, with the moments that VASP found in their spheres.

| Atom | From the defect (Å) | Offset x, y, z (Å) | Moved (Å) | Moment (μB) |
|---|---|---|---|---|
| Ce56 (the defect's) | 0.00 | 0.00 0.00 0.00 | 1.38 | 1.26 |
| F3 | 2.55 | −2.49 0.07 0.54 | 0.29 | 0.00 |
| S52 | 2.75 | 2.48 −0.34 1.14 | 0.91 | 0.01 |
| S42 | 2.83 | 0.17 0.96 −2.65 | 0.32 | −0.01 |
| S50 | 2.87 | −0.60 −1.40 2.43 | 0.06 | −0.01 |
| S22 | 2.95 | 0.36 2.77 0.95 | 0.20 | 0.00 |
| S23 | 3.04 | −0.42 −2.36 −1.87 | 0.28 | −0.01 |
| Si16 | 3.74 | −3.62 −0.93 −0.12 | 0.26 | 0.01 |
| S37 | 4.00 | −3.34 −0.42 −2.16 | 0.13 | 0.00 |
| Si13 | 4.06 | −1.59 −3.20 1.94 | 0.05 | 0.01 |
| Si10 | 4.07 | 3.96 −0.92 −0.14 | 0.27 | 0.01 |
| S38 | 4.20 | 2.96 2.58 −1.49 | 0.01 | 0.00 |
| Si5 | 4.29 | −2.10 −1.97 −3.18 | 0.15 | 0.06 |
| S35 | 4.30 | −3.10 −2.95 0.35 | 0.11 | 0.01 |
| F1 | 5.32 | 5.32 −0.11 0.11 | 0.62 | 0.00 |

VASP's levels round the last filled one were these, in eV.

```
 spin component 1
 k-point     1 :       0.2300   -0.2720    0.2500
  band No.  band energies     occupation
    213       4.1623      1.00000
    214       4.2008      1.00000
    215       4.2374      1.00000
    216       4.2721      1.00000
    217       6.2152      1.00000
    218       6.3420      1.00000
    219       6.6042      0.00000
    220       6.6509      0.00000
    221       6.7090      0.00000
    222       6.8084      0.00000
    223       6.8790      0.00000
    224       6.9890      0.00000
 spin component 2
 k-point     1 :       0.2300   -0.2720    0.2500
  band No.  band energies     occupation
    210       4.0251      1.00000
    211       4.1067      1.00000
    212       4.1680      1.00000
    213       4.2101      1.00000
    214       4.2434      1.00000
    215       4.2733      1.00000
    216       6.5425      0.00000
    217       6.6694      0.00000
    218       6.7158      0.00000
    219       6.8138      0.00000
    220       6.8482      0.00000
    221       7.0102      0.00000
```

The mean potential at the atoms differs from the perfect cell's so that −0.203 eV is added to each, and the perfect cell's highest filled level, 4.086 eV, is taken away. The shares are from VASP's projections on the atoms.

| Spin | Band | Level (eV) | Filling | Atoms spanned | Largest shares |
|---|---|---|---|---|---|
| up | 217 | 1.93 | 1.00 | 8.1 | Ce56 27%, Ce58 17%, Ce64 10% |
| up | 218 | 2.05 | 1.00 | 7.5 | Ce56 28%, Ce64 17%, Ce61 13% |
| up | 219 | 2.31 | 0.00 | 11.1 | Ce57 22%, Ce56 13%, Ce62 10% |
| down | 215 | −0.02 | 1.00 | 4 | Cu54 42%, Cu55 26%, S24 5% |
| down | 216 | 2.25 | 0.00 | 17.6 | Ce59 14%, Ce60 12%, Ce63 7% |

The orbital that holds the electron, or part of it, spans 7.5 atoms and lies near the conduction band's edge, so the electron has gone to the band. From this start the defect doesn't localise that carrier, so this isn't counted as a charge state of its own. The carrier is taken as free, which leaves out any weaker binding.

##### Its transition levels

Its lowest states cross where E_F = (−4.92 − (−6.36))/1 = 1.44 eV, from +2 to +1.

#### The Ce-on-Si antisite, on site Si3

##### Charge 0

VASP printed this energy after each step of the relaxation, in eV, and then these last iterations.

```
   1 F= -.79582801E+03 E0= -.79582798E+03  d E =-.696128E-04  mag=     0.0000
   1 F= -.79596533E+03 E0= -.79596533E+03  d E =-.795965E+03  mag=    -0.0000
   2 F= -.79617436E+03 E0= -.79617436E+03  d E =-.796174E+03  mag=     0.0000
   3 F= -.79606203E+03 E0= -.79606203E+03  d E =-.796062E+03  mag=     0.0000
   4 F= -.79634397E+03 E0= -.79634397E+03  d E =-.796344E+03  mag=    -0.0000
   5 F= -.79628184E+03 E0= -.79628184E+03  d E =-.796282E+03  mag=    -0.0000
   6 F= -.79639481E+03 E0= -.79639481E+03  d E =-.796395E+03  mag=     0.0000
   7 F= -.79638544E+03 E0= -.79638544E+03  d E =-.796385E+03  mag=     0.0000
   8 F= -.79643597E+03 E0= -.79643597E+03  d E =-.796436E+03  mag=     0.0000
   9 F= -.79643920E+03 E0= -.79643920E+03  d E =-.796439E+03  mag=    -0.0000
  10 F= -.79648761E+03 E0= -.79648761E+03  d E =-.796488E+03  mag=     0.0000
  11 F= -.79649892E+03 E0= -.79649892E+03  d E =-.796499E+03  mag=     0.0000
  12 F= -.79654878E+03 E0= -.79654878E+03  d E =-.796549E+03  mag=     0.0000
  13 F= -.79658844E+03 E0= -.79658844E+03  d E =-.796588E+03  mag=    -0.0000
  14 F= -.79666165E+03 E0= -.79666165E+03  d E =-.796662E+03  mag=     0.0000
  15 F= -.79662314E+03 E0= -.79662314E+03  d E =-.796623E+03  mag=     0.0000
  16 F= -.79667776E+03 E0= -.79667776E+03  d E =-.796678E+03  mag=     0.0000
  17 F= -.79669638E+03 E0= -.79669638E+03  d E =-.796696E+03  mag=     0.0000
  18 F= -.79666656E+03 E0= -.79666656E+03  d E =-.796667E+03  mag=     0.0000
  19 F= -.79669749E+03 E0= -.79669749E+03  d E =-.796697E+03  mag=     0.0000
  20 F= -.79668813E+03 E0= -.79668813E+03  d E =-.796688E+03  mag=     0.0000
  21 F= -.79670068E+03 E0= -.79670068E+03  d E =-.796701E+03  mag=    -0.0000
  22 F= -.79669121E+03 E0= -.79669121E+03  d E =-.796691E+03  mag=     0.0000
  23 F= -.79670380E+03 E0= -.79670380E+03  d E =-.796704E+03  mag=    -0.0000
  24 F= -.79669056E+03 E0= -.79669056E+03  d E =-.796691E+03  mag=     0.0000
  25 F= -.79670641E+03 E0= -.79670641E+03  d E =-.796706E+03  mag=    -0.0000
  26 F= -.79669390E+03 E0= -.79669390E+03  d E =-.796694E+03  mag=    -0.0000
  27 F= -.79670818E+03 E0= -.79670818E+03  d E =-.796708E+03  mag=     0.0000
  28 F= -.79669015E+03 E0= -.79669015E+03  d E =-.796690E+03  mag=     0.0000
  29 F= -.79670817E+03 E0= -.79670817E+03  d E =-.796708E+03  mag=    -0.0000
  30 F= -.79668599E+03 E0= -.79668599E+03  d E =-.796686E+03  mag=     0.0000
   1 F= -.79672547E+03 E0= -.79672547E+03  d E =-.909498E-16  mag=    -0.0000
   1 F= -.79663556E+03 E0= -.79663556E+03  d E =-.106246E-19  mag=     0.0000
   1 F= -.79672651E+03 E0= -.79672651E+03  d E =-.355995E-13  mag=     0.0000

       N       E                     dE             d eps       ncg     rms          rms(c)
DAV:   1    -0.796726461013E+03   -0.79673E+03   -0.13240E-03   600   0.223E-01    0.867E-02
DAV:   2    -0.796726488010E+03   -0.26997E-04   -0.38751E-04   496   0.972E-02    0.746E-02
DAV:   3    -0.796726507545E+03   -0.19535E-04   -0.24641E-04   484   0.578E-02
   1 F= -.79672651E+03 E0= -.79672651E+03  d E =-.355995E-13  mag=     0.0000

  free  energy   TOTEN  =      -796.72650754 eV
  energy  without entropy=     -796.72650754  energy(sigma->0) =     -796.72650754
```

It started from PET-OMat's structure, with the bonds round one or two ions bent to hold the extra charge, slightly shaken. In 34 steps F fell by 0.90 eV, E0 ended at −796.7265 eV, and the largest force ended at 0.109 eV/Å. The cell's moment is 0.00 μB, against 0.00 without the defect. The relaxation and the second sampling of k took 267 min of wall time on 16 CPU cores.

Its atoms are F 1 to 4, Si 5 to 15, S 16 to 51, Cu 52 to 55 and Ce 56 to 64. These are the relaxed atoms nearest to the defect, and any others that moved far, with the moments that VASP found in their spheres.

| Atom | From the defect (Å) | Offset x, y, z (Å) | Moved (Å) | Moment (μB) |
|---|---|---|---|---|
| Ce56 (the defect's) | 0.00 | 0.00 0.00 0.00 | 1.47 | 0.99 |
| F2 | 2.28 | −0.52 2.21 −0.13 | 2.29 | −0.01 |
| S50 | 2.74 | 2.60 −0.81 −0.27 | 0.19 | −0.26 |
| S17 | 2.93 | 0.55 −0.48 2.84 | 0.21 | −0.01 |
| S30 | 2.98 | −1.81 −1.47 −1.86 | 0.18 | 0.00 |
| S19 | 3.02 | 0.46 −2.98 0.18 | 0.15 | −0.05 |
| S25 | 3.23 | 1.35 1.83 −2.29 | 0.23 | −0.01 |
| S16 | 3.57 | 1.61 2.40 2.09 | 0.13 | 0.00 |
| Si6 | 3.74 | −0.91 −3.35 −1.40 | 0.13 | 0.00 |
| Cu53 | 3.84 | −3.64 0.98 0.74 | 0.26 | 0.00 |
| Cu55 | 3.88 | 3.75 0.75 0.62 | 0.19 | −0.24 |
| S38 | 4.08 | −2.83 0.68 2.86 | 0.05 | 0.01 |
| S28 | 4.19 | 1.65 −1.07 −3.70 | 0.05 | −0.01 |
| S22 | 4.25 | −3.16 2.83 −0.31 | 0.27 | 0.00 |
| Ce58 | 4.36 | −1.08 3.71 −2.03 | 0.35 | 0.99 |
| Cu54 | 4.64 | −1.26 −4.26 1.34 | 0.63 | −0.09 |

These pairs are much closer than any of their kind in the perfect crystal: Ce–Cu at 3.84 Å and Ce–Cu at 3.88 Å.

VASP's levels round the last filled one were these, in eV.

```
 spin component 1
 k-point     1 :       0.2300   -0.2720    0.2500
  band No.  band energies     occupation
    215       3.9575      1.00000
    216       4.0017      1.00000
    217       4.0368      1.00000
    218       4.0785      1.00000
    219       4.1333      1.00000
    220       4.2600      1.00000
    221       4.5351      0.00000
    222       6.5099      0.00000
    223       6.5837      0.00000
    224       6.6665      0.00000
    225       6.7497      0.00000
    226       6.8431      0.00000
 spin component 2
 k-point     1 :       0.2300   -0.2720    0.2500
  band No.  band energies     occupation
    215       3.9394      1.00000
    216       3.9649      1.00000
    217       4.0300      1.00000
    218       4.0494      1.00000
    219       4.1278      1.00000
    220       4.2490      1.00000
    221       6.4857      0.00000
    222       6.6146      0.00000
    223       6.6468      0.00000
    224       6.7378      0.00000
    225       6.8495      0.00000
    226       6.8927      0.00000
```

The mean potential at the atoms differs from the perfect cell's so that −0.169 eV is added to each, and the perfect cell's highest filled level, 4.086 eV, is taken away. The shares are from VASP's projections on the atoms.

| Spin | Band | Level (eV) | Filling | Atoms spanned | Largest shares |
|---|---|---|---|---|---|
| up | 220 | 0.01 | 1.00 | 2.3 | Cu52 65%, S51 7%, S41 6% |
| up | 221 | 0.28 | 0.00 | 4.8 | Cu55 34%, S50 27%, Cu54 12% |
| down | 220 | −0.01 | 1.00 | 2.3 | Cu52 65%, S51 7%, S41 7% |
| down | 221 | 2.23 | 0.00 | 6.9 | Ce60 36%, Ce62 8%, Si10 5% |

The orbital that holds the hole, or part of it, spans 4.8 atoms and lies near the valence band's edge, so the hole has gone to the band. From this start the defect doesn't localise that carrier, so this isn't counted as a charge state of its own. The carrier is taken as free, which leaves out any weaker binding.

##### Charge −1

VASP printed this energy after each step of the relaxation, in eV, and then these last iterations.

```
   1 F= -.77551609E+03 E0= -.77551609E+03  d E =-.108498E-31  mag=     1.0000
   1 F= -.78508080E+03 E0= -.78508080E+03  d E =-.785081E+03  mag=     1.0000
   2 F= -.78769706E+03 E0= -.78769706E+03  d E =-.787697E+03  mag=     1.0000
   3 F= -.78912060E+03 E0= -.78912060E+03  d E =-.789121E+03  mag=     1.0000
   4 F= -.79022557E+03 E0= -.79022557E+03  d E =-.790226E+03  mag=     1.0000
   5 F= -.79100312E+03 E0= -.79100312E+03  d E =-.791003E+03  mag=     1.0000
   6 F= -.79139105E+03 E0= -.79139105E+03  d E =-.791391E+03  mag=     1.0000
   7 F= -.79160712E+03 E0= -.79160712E+03  d E =-.791607E+03  mag=     1.0000
   8 F= -.79178801E+03 E0= -.79178801E+03  d E =-.791788E+03  mag=     1.0000
   9 F= -.79192921E+03 E0= -.79192921E+03  d E =-.791929E+03  mag=     1.0000
  10 F= -.79201078E+03 E0= -.79201078E+03  d E =-.792011E+03  mag=     1.0000
  11 F= -.79203304E+03 E0= -.79203304E+03  d E =-.792033E+03  mag=     1.0000
  12 F= -.79207688E+03 E0= -.79207688E+03  d E =-.792077E+03  mag=     1.0000
  13 F= -.79201632E+03 E0= -.79201632E+03  d E =-.792016E+03  mag=     1.0000
  14 F= -.79213358E+03 E0= -.79213358E+03  d E =-.792134E+03  mag=     1.0000
  15 F= -.79211806E+03 E0= -.79211806E+03  d E =-.792118E+03  mag=     1.0000
  16 F= -.79217470E+03 E0= -.79217470E+03  d E =-.792175E+03  mag=     1.0000
  17 F= -.79217141E+03 E0= -.79217141E+03  d E =-.792171E+03  mag=     1.0000
  18 F= -.79220558E+03 E0= -.79220558E+03  d E =-.792206E+03  mag=     1.0000
  19 F= -.79218592E+03 E0= -.79218592E+03  d E =-.792186E+03  mag=     1.0000
  20 F= -.79222215E+03 E0= -.79222215E+03  d E =-.792222E+03  mag=     1.0000
  21 F= -.79220385E+03 E0= -.79220385E+03  d E =-.792204E+03  mag=     1.0000
  22 F= -.79223260E+03 E0= -.79223260E+03  d E =-.792233E+03  mag=     1.0000
  23 F= -.79219528E+03 E0= -.79219528E+03  d E =-.792195E+03  mag=     1.0000
  24 F= -.79224147E+03 E0= -.79224147E+03  d E =-.792241E+03  mag=     1.0000
  25 F= -.79224092E+03 E0= -.79224092E+03  d E =-.792241E+03  mag=     1.0000
  26 F= -.79224875E+03 E0= -.79224875E+03  d E =-.792249E+03  mag=     1.0000
  27 F= -.79224639E+03 E0= -.79224639E+03  d E =-.792246E+03  mag=     1.0000
  28 F= -.79225374E+03 E0= -.79225374E+03  d E =-.792254E+03  mag=     1.0000
  29 F= -.79225060E+03 E0= -.79225060E+03  d E =-.792251E+03  mag=     1.0000
  30 F= -.79225468E+03 E0= -.79225468E+03  d E =-.792255E+03  mag=     1.0000
  31 F= -.79225131E+03 E0= -.79225131E+03  d E =-.792251E+03  mag=     1.0000
  32 F= -.79225640E+03 E0= -.79225640E+03  d E =-.792256E+03  mag=     1.0000
  33 F= -.79224996E+03 E0= -.79224996E+03  d E =-.792250E+03  mag=     1.0000
  34 F= -.79225689E+03 E0= -.79225689E+03  d E =-.792257E+03  mag=     1.0000
  35 F= -.79224761E+03 E0= -.79224761E+03  d E =-.792248E+03  mag=     1.0000
   1 F= -.79225098E+03 E0= -.79225098E+03  d E =-.695441E-28  mag=     1.0000

       N       E                     dE             d eps       ncg     rms          rms(c)
DAV:   1    -0.792250932631E+03   -0.79225E+03   -0.13742E-03   576   0.192E-01    0.432E-02
DAV:   2    -0.792250962686E+03   -0.30056E-04   -0.34307E-04   528   0.822E-02    0.371E-02
DAV:   3    -0.792250980449E+03   -0.17762E-04   -0.16982E-04   496   0.538E-02
   1 F= -.79225098E+03 E0= -.79225098E+03  d E =-.695441E-28  mag=     1.0000

  free  energy   TOTEN  =      -792.25098045 eV
  energy  without entropy=     -792.25098045  energy(sigma->0) =     -792.25098045
```

At this charge every ion could keep its nominal one. It started from the perfect crystal's positions, slightly shaken. In 37 steps F fell by 16.73 eV, E0 ended at −792.2510 eV, and the largest force ended at 0.149 eV/Å. The cell's moment is 1.00 μB, against 0.00 without the defect. The relaxation and the second sampling of k took 201 min of wall time on 16 CPU cores.

Its atoms are F 1 to 4, Si 5 to 15, S 16 to 51, Cu 52 to 55 and Ce 56 to 64. These are the relaxed atoms nearest to the defect, and any others that moved far, with the moments that VASP found in their spheres.

| Atom | From the defect (Å) | Offset x, y, z (Å) | Moved (Å) | Moment (μB) |
|---|---|---|---|---|
| Ce56 (the defect's) | 0.00 | 0.00 0.00 0.00 | 1.29 | 1.00 |
| F2 | 2.34 | −0.84 2.17 −0.22 | 2.19 | −0.01 |
| S50 | 2.66 | 2.51 −0.88 0.03 | 0.20 | −0.01 |
| S17 | 2.92 | 0.23 −0.39 2.88 | 0.25 | 0.00 |
| S19 | 2.96 | 0.13 −2.95 0.18 | 0.11 | −0.01 |
| S30 | 3.09 | −2.07 −1.36 −1.85 | 0.23 | 0.00 |
| S25 | 3.16 | 1.15 1.89 −2.26 | 0.31 | 0.00 |
| S16 | 3.47 | 1.31 2.45 2.08 | 0.11 | 0.00 |
| Cu55 | 3.74 | 3.58 0.92 0.55 | 0.25 | 0.00 |
| Si6 | 3.75 | −1.23 −3.26 −1.39 | 0.11 | 0.00 |
| S28 | 4.02 | 1.35 −0.97 −3.66 | 0.03 | 0.00 |
| Cu53 | 4.06 | −3.87 1.01 0.73 | 0.18 | 0.00 |
| Ce61 | 4.22 | 2.32 −3.03 −1.79 | 0.19 | 0.99 |
| S38 | 4.33 | −3.15 0.73 2.88 | 0.07 | 0.01 |
| Ce58 | 4.44 | −1.39 3.71 −2.00 | 0.40 | 0.99 |
| S22 | 4.55 | −3.49 2.92 −0.26 | 0.32 | 0.00 |
| Cu54 | 4.75 | −1.66 −4.23 1.39 | 0.51 | 0.00 |

These pairs are much closer than any of their kind in the perfect crystal: Ce–Cu at 3.74 Å.

VASP's levels round the last filled one were these, in eV.

```
 spin component 1
 k-point     1 :       0.2300   -0.2720    0.2500
  band No.  band energies     occupation
    216       4.0637      1.00000
    217       4.1104      1.00000
    218       4.1502      1.00000
    219       4.1990      1.00000
    220       4.3270      1.00000
    221       4.4242      1.00000
    222       6.5186      0.00000
    223       6.5500      0.00000
    224       6.6488      0.00000
    225       6.7240      0.00000
    226       6.8652      0.00000
    227       6.9227      0.00000
 spin component 2
 k-point     1 :       0.2300   -0.2720    0.2500
  band No.  band energies     occupation
    215       4.0624      1.00000
    216       4.1113      1.00000
    217       4.1490      1.00000
    218       4.1981      1.00000
    219       4.3290      1.00000
    220       4.4173      1.00000
    221       6.4985      0.00000
    222       6.5947      0.00000
    223       6.6423      0.00000
    224       6.7442      0.00000
    225       6.8695      0.00000
    226       6.8881      0.00000
```

The mean potential at the atoms differs from the perfect cell's so that −0.191 eV is added to each, and the perfect cell's highest filled level, 4.086 eV, is taken away. The shares are from VASP's projections on the atoms.

| Spin | Band | Level (eV) | Filling | Atoms spanned | Largest shares |
|---|---|---|---|---|---|
| up | 221 | 0.15 | 1.00 | 3.6 | Cu55 47%, S50 19%, Cu54 9% |
| up | 222 | 2.24 | 0.00 | 12.3 | Ce62 22%, Ce60 12%, Ce61 7% |
| down | 220 | 0.14 | 1.00 | 3.6 | Cu55 47%, S50 19%, Cu54 10% |
| down | 221 | 2.22 | 0.00 | 10.2 | Ce60 26%, Ce64 10%, Ce62 8% |

VASP's potentials at the atoms were these, in eV.

```
       1 -80.8337       2 -79.4132       3 -80.8851       4 -80.9319       5 -88.4376
       6 -88.5057       7 -88.7929       8 -88.6099       9 -89.1216      10 -88.7541
      11 -88.6762      12 -88.7803      13 -88.4106      14 -89.2329      15 -89.1884
      16 -90.4899      17 -89.4704      18 -90.3920      19 -89.4575      20 -89.7988
      21 -89.4416      22 -89.3712      23 -89.6775      24 -89.4038      25 -89.5032
      26 -89.3099      27 -89.6596      28 -89.4016      29 -89.2485      30 -89.6894
      31 -89.3863      32 -89.6628      33 -89.5100      34 -90.5028      35 -90.3754
      36 -90.3155      37 -90.4202      38 -89.8759      39 -89.3261      40 -89.5570
      41 -89.7520      42 -89.4710      43 -89.2972      44 -89.1999      45 -89.5970
      46 -89.3923      47 -89.5443      48 -89.2893      49 -89.4089      50 -88.4169
      51 -89.4318      52 -70.7406      53 -71.0626      54 -70.7497      55 -70.6438
      56 -84.8793      57 -85.2937      58 -85.1055      59 -85.1444      60 -85.1832
      61 -84.9138      62 -85.0378      63 -85.0382      64 -85.2715
```

The point-charge model gives +0.183 eV for the images. Beyond 5.02 Å the 38 far atoms' potentials differ from the model's by −0.192 V, with a scatter of 0.079 V. So E_corr = 0.183 − (−1)(−0.192) = −0.009 eV.

E_defect − E_perfect = −792.2510 − (−772.2911) = −19.960 eV.

With the second sampling of k the same atoms gave this.

```
   1 F= -.79214626E+03 E0= -.79214626E+03  d E =-.858542E-16  mag=     1.0000
```

There the difference is −792.1463 − (−772.1946) = −19.952 eV. The error bar is √(0.008² + 0.079² + 0.012²), which is rounded to 0.08 eV.

Against the pure elements, with E_F = 0, E_f = −19.960 + (−0.009) − (−28.335) + (−8.703) + (−1)(4.117) = −4.45 ± 0.08 eV. It becomes −4.45 − (−6.57) + (−0.18) = 1.94 eV when fixed by the rival phases.

##### Its transition levels

Only charge −1 counts as a state of its own, so no level is found.

#### The Cu vacancy, on site Cu1

##### Charge 0

VASP printed this energy after each step of the relaxation, in eV, and then these last iterations.

```
   1 F= -.76019324E+03 E0= -.76018761E+03  d E =-.112689E-01  mag=     0.0591
   1 F= -.75998413E+03 E0= -.75997964E+03  d E =-.759984E+03  mag=     0.5020
   2 F= -.76040404E+03 E0= -.76039864E+03  d E =-.760404E+03  mag=     0.2428
   3 F= -.76032173E+03 E0= -.76031793E+03  d E =-.760322E+03  mag=     0.6264
   4 F= -.76046927E+03 E0= -.76046434E+03  d E =-.760469E+03  mag=     0.3956
   5 F= -.76028774E+03 E0= -.76028322E+03  d E =-.760288E+03  mag=     0.4946
   6 F= -.76047894E+03 E0= -.76047436E+03  d E =-.760479E+03  mag=     0.4823
   7 F= -.76035488E+03 E0= -.76034982E+03  d E =-.760355E+03  mag=     0.3569
   8 F= -.76044953E+03 E0= -.76044462E+03  d E =-.760450E+03  mag=     0.4013
   9 F= -.76044805E+03 E0= -.76044329E+03  d E =-.760448E+03  mag=     0.4400
  10 F= -.76043105E+03 E0= -.76042598E+03  d E =-.760431E+03  mag=     0.3555
  11 F= -.76042234E+03 E0= -.76041742E+03  d E =-.760422E+03  mag=     0.3994
  12 F= -.76041839E+03 E0= -.76041337E+03  d E =-.760418E+03  mag=     0.3732
  13 F= -.76040587E+03 E0= -.76040092E+03  d E =-.760406E+03  mag=     0.3931
   1 F= -.76046662E+03 E0= -.76046168E+03  d E =-.988550E-02  mag=     0.3352

       N       E                     dE             d eps       ncg     rms          rms(c)
DAV:   1    -0.760469547739E+03   -0.76047E+03   -0.20878E-02   832   0.704E-01    0.195E+00
DAV:   2    -0.760466416333E+03    0.31314E-02   -0.53781E-03   608   0.376E-01    0.104E+00
DAV:   3    -0.760466619103E+03   -0.20277E-03   -0.27243E-03   544   0.228E-01
   1 F= -.76046662E+03 E0= -.76046168E+03  d E =-.988550E-02  mag=     0.3352

  free  energy   TOTEN  =      -760.46661910 eV
  energy  without entropy=     -760.45673360  energy(sigma->0) =     -760.46167635
```

It has 1 hole more than the nominal charges would give. It started from PET-OMat's structure, with the bonds round one or two ions bent to hold the extra charge, slightly shaken. In 15 steps F fell by 0.27 eV, E0 ended at −760.4617 eV, and the largest force ended at 0.635 eV/Å. The cell's moment is 0.39 μB, against 0.00 without the defect. The relaxation and the second sampling of k took 278 min of wall time on 16 CPU cores.

Its atoms are F 1 to 4, Si 5 to 16, S 17 to 52, Cu 53 to 55 and Ce 56 to 63. These are the relaxed atoms nearest to the defect, and any others that moved far, with the moments that VASP found in their spheres.

| Atom | From the defect (Å) | Offset x, y, z (Å) | Moved (Å) | Moment (μB) |
|---|---|---|---|---|
| S52 | 2.10 | 1.07 −1.60 0.84 | 0.20 | 0.01 |
| S22 | 2.11 | −0.48 1.70 1.14 | 0.17 | 0.01 |
| S42 | 2.27 | −0.59 −0.28 −2.17 | 0.07 | 0.00 |
| S38 | 2.94 | 2.17 1.48 −1.33 | 0.03 | 0.01 |
| Si12 | 3.22 | 0.69 1.19 −2.91 | 0.07 | 0.00 |
| F3 | 3.26 | −3.07 −0.95 0.56 | 0.03 | 0.00 |
| Si10 | 3.46 | 2.91 −1.87 0.06 | 0.11 | 0.00 |
| Si8 | 3.46 | 1.11 2.39 2.24 | 0.05 | 0.00 |
| S50 | 3.81 | −1.47 −2.45 2.52 | 0.07 | 0.00 |
| S19 | 3.96 | 3.00 −1.52 −2.09 | 0.05 | 0.00 |
| S45 | 3.99 | 2.57 1.01 2.88 | 0.05 | 0.00 |
| F1 | 4.28 | 4.14 −0.96 0.53 | 0.12 | 0.00 |
| S23 | 4.33 | −1.19 −3.66 −1.98 | 0.07 | 0.03 |
| Si15 | 4.45 | 2.53 3.54 −0.91 | 0.04 | 0.00 |
| Cu55 | 5.81 | −1.67 5.49 −0.91 | 0.06 | −0.15 |

VASP's levels round the last filled one were these, in eV.

```
 spin component 1
 k-point     1 :       0.2300   -0.2720    0.2500
  band No.  band energies     occupation
    206       3.2994      1.00000
    207       3.3543      1.00000
    208       3.3946      1.00000
    209       3.4846      1.00000
    210       3.5151      1.00000
    211       3.7388      0.69654
    212       6.2343      0.00000
    213       6.3543      0.00000
    214       6.4326      0.00000
    215       6.4925      0.00000
    216       6.5337      0.00000
    217       6.6797      0.00000
 spin component 2
 k-point     1 :       0.2300   -0.2720    0.2500
  band No.  band energies     occupation
    205       3.2948      1.00000
    206       3.3571      1.00000
    207       3.3926      1.00000
    208       3.4514      1.00000
    209       3.5229      1.00000
    210       3.6841      0.99999
    211       3.7534      0.30347
    212       6.2222      0.00000
    213       6.3445      0.00000
    214       6.4465      0.00000
    215       6.5039      0.00000
    216       6.5484      0.00000
```

The mean potential at the atoms differs from the perfect cell's so that +0.126 eV is added to each, and the perfect cell's highest filled level, 4.086 eV, is taken away. The shares are from VASP's projections on the atoms.

| Spin | Band | Level (eV) | Filling | Atoms spanned | Largest shares |
|---|---|---|---|---|---|
| up | 211 | −0.22 | 0.70 | 2.3 | Cu55 64%, S51 9%, S21 8% |
| up | 212 | 2.27 | 0.00 | 11.4 | Ce61 22%, Ce57 13%, Ce59 8% |
| down | 210 | −0.28 | 1.00 | 4.8 | Cu53 34%, Cu54 28%, S23 6% |
| down | 211 | −0.21 | 0.30 | 5 | Cu54 33%, Cu53 29%, S34 6% |

The extra carrier sits on Cu55, 5.8 Å away, so this state is a polaron at a distance from the defect, and a nearer ion might bind it more strongly.

Some of these orbitals are only partly filled, so a further distortion or another spin state could lower the energy.

E_defect − E_perfect = −760.4617 − (−772.2911) = 11.829 eV.

With the second sampling of k the same atoms gave this.

```
   1 F= -.76032651E+03 E0= -.76032086E+03  d E =-.112903E-01  mag=     0.0000
```

There the difference is −760.3209 − (−772.1946) = 11.874 eV. The error bar is √(0.044² + 0.018²), which is rounded to 0.05 eV.

Against the pure elements, with E_F = 0, E_f = 11.829 + (−10.534) = 1.30 ± 0.05 eV. It becomes 1.30 + (0.03) = 1.32 eV when fixed by the rival phases.

##### Charge −1

VASP printed this energy after each step of the relaxation, in eV, and then these last iterations.

```
   1 F= -.75658298E+03 E0= -.75658298E+03  d E =-.105861E-37  mag=    -0.0000
   1 F= -.75614117E+03 E0= -.75614117E+03  d E =-.756141E+03  mag=     0.0000
   2 F= -.75674338E+03 E0= -.75674338E+03  d E =-.756743E+03  mag=     0.0000
   3 F= -.75665552E+03 E0= -.75665552E+03  d E =-.756656E+03  mag=     0.0000
   4 F= -.75680175E+03 E0= -.75680175E+03  d E =-.756802E+03  mag=     0.0000
   5 F= -.75674234E+03 E0= -.75674234E+03  d E =-.756742E+03  mag=     0.0000
   6 F= -.75682114E+03 E0= -.75682114E+03  d E =-.756821E+03  mag=    -0.0000
   7 F= -.75678714E+03 E0= -.75678714E+03  d E =-.756787E+03  mag=     0.0000
   8 F= -.75682533E+03 E0= -.75682533E+03  d E =-.756825E+03  mag=     0.0000
   9 F= -.75679831E+03 E0= -.75679831E+03  d E =-.756798E+03  mag=     0.0000
  10 F= -.75682557E+03 E0= -.75682557E+03  d E =-.756826E+03  mag=    -0.0000
  11 F= -.75680724E+03 E0= -.75680724E+03  d E =-.756807E+03  mag=     0.0000
  12 F= -.75682832E+03 E0= -.75682832E+03  d E =-.756828E+03  mag=    -0.0000
  13 F= -.75681726E+03 E0= -.75681726E+03  d E =-.756817E+03  mag=     0.0000
  14 F= -.75683071E+03 E0= -.75683071E+03  d E =-.756831E+03  mag=    -0.0000
  15 F= -.75681774E+03 E0= -.75681774E+03  d E =-.756818E+03  mag=    -0.0000
   1 F= -.75681908E+03 E0= -.75681908E+03  d E =-.117634E-33  mag=    -0.0000

       N       E                     dE             d eps       ncg     rms          rms(c)
DAV:   1    -0.756819060780E+03   -0.75682E+03   -0.40793E-04   536   0.536E-02    0.253E-02
DAV:   2    -0.756819072639E+03   -0.11859E-04   -0.12938E-04   496   0.588E-02    0.194E-02
DAV:   3    -0.756819079614E+03   -0.69752E-05   -0.73194E-05   496   0.305E-02
   1 F= -.75681908E+03 E0= -.75681908E+03  d E =-.117634E-33  mag=    -0.0000

  free  energy   TOTEN  =      -756.81907961 eV
  energy  without entropy=     -756.81907961  energy(sigma->0) =     -756.81907961
```

At this charge every ion could keep its nominal one. It started from the perfect crystal's positions, slightly shaken. In 17 steps F fell by 0.24 eV, E0 ended at −756.8191 eV, and the largest force ended at 0.194 eV/Å. The cell's moment is 0.00 μB, against 0.00 without the defect. The relaxation and the second sampling of k took 188 min of wall time on 16 CPU cores.

Its atoms are F 1 to 4, Si 5 to 16, S 17 to 52, Cu 53 to 55 and Ce 56 to 63. These are the relaxed atoms nearest to the defect, and any others that moved far, with the moments that VASP found in their spheres.

| Atom | From the defect (Å) | Offset x, y, z (Å) | Moved (Å) | Moment (μB) |
|---|---|---|---|---|
| S52 | 2.06 | 1.03 −1.60 0.78 | 0.19 | 0.01 |
| S22 | 2.12 | −0.47 1.73 1.12 | 0.12 | 0.01 |
| S42 | 2.26 | −0.63 −0.18 −2.16 | 0.05 | −0.01 |
| S38 | 2.92 | 2.17 1.47 −1.29 | 0.04 | 0.00 |
| Si12 | 3.24 | 0.71 1.23 −2.91 | 0.05 | 0.00 |
| F3 | 3.33 | −3.12 −0.99 0.57 | 0.08 | 0.00 |
| Si10 | 3.46 | 2.88 −1.91 0.04 | 0.07 | 0.00 |
| Si8 | 3.47 | 1.11 2.40 2.25 | 0.02 | 0.00 |
| S50 | 3.82 | −1.49 −2.42 2.54 | 0.08 | 0.00 |
| S19 | 4.01 | 3.04 −1.55 −2.10 | 0.03 | 0.00 |
| S45 | 4.04 | 2.58 1.05 2.93 | 0.08 | 0.00 |
| F1 | 4.23 | 4.08 −0.98 0.54 | 0.05 | 0.00 |
| S23 | 4.31 | −1.19 −3.65 −1.96 | 0.04 | 0.00 |
| Si15 | 4.43 | 2.55 3.52 −0.87 | 0.03 | 0.00 |

VASP's levels round the last filled one were these, in eV.

```
 spin component 1
 k-point     1 :       0.2300   -0.2720    0.2500
  band No.  band energies     occupation
    206       3.7382      1.00000
    207       3.7862      1.00000
    208       3.8111      1.00000
    209       3.8488      1.00000
    210       3.8753      1.00000
    211       3.9082      1.00000
    212       6.2353      0.00000
    213       6.3665      0.00000
    214       6.4309      0.00000
    215       6.5053      0.00000
    216       6.5375      0.00000
    217       6.6665      0.00000
 spin component 2
 k-point     1 :       0.2300   -0.2720    0.2500
  band No.  band energies     occupation
    206       3.7383      1.00000
    207       3.7863      1.00000
    208       3.8123      1.00000
    209       3.8477      1.00000
    210       3.8754      1.00000
    211       3.9071      1.00000
    212       6.2362      0.00000
    213       6.3432      0.00000
    214       6.4192      0.00000
    215       6.5303      0.00000
    216       6.5816      0.00000
    217       6.6575      0.00000
```

The mean potential at the atoms differs from the perfect cell's so that +0.090 eV is added to each, and the perfect cell's highest filled level, 4.086 eV, is taken away. The shares are from VASP's projections on the atoms.

| Spin | Band | Level (eV) | Filling | Atoms spanned | Largest shares |
|---|---|---|---|---|---|
| up | 211 | −0.09 | 1.00 | 4.3 | Cu54 39%, Cu55 26%, S24 4% |
| up | 212 | 2.24 | 0.00 | 12.5 | Ce61 19%, Ce57 16%, Ce59 7% |
| down | 211 | −0.09 | 1.00 | 4.4 | Cu54 39%, Cu55 26%, S24 4% |
| down | 212 | 2.24 | 0.00 | 12.7 | Ce59 20%, Ce63 13%, Ce62 8% |

VASP's potentials at the atoms were these, in eV.

```
       1 -80.9800       2 -81.1245       3 -81.0668       4 -81.0984       5 -88.8714
       6 -89.0069       7 -88.9689       8 -88.6550       9 -89.3762      10 -89.1925
      11 -88.8685      12 -88.8130      13 -89.0859      14 -88.8454      15 -89.3585
      16 -89.3930      17 -90.6033      18 -90.5530      19 -90.5385      20 -90.6479
      21 -90.0651      22 -89.0631      23 -89.7477      24 -90.0748      25 -89.8406
      26 -89.5308      27 -89.4825      28 -89.7460      29 -89.5838      30 -89.7061
      31 -89.6589      32 -89.6482      33 -89.7737      34 -89.7850      35 -90.7428
      36 -90.5619      37 -90.6019      38 -90.4968      39 -90.1161      40 -89.7240
      41 -89.7496      42 -89.4672      43 -89.7636      44 -89.4954      45 -89.4110
      46 -89.9530      47 -89.5957      48 -89.7063      49 -89.5462      50 -89.7315
      51 -89.7340      52 -89.1699      53 -71.0829      54 -71.0520      55 -71.0640
      56 -85.4719      57 -85.4519      58 -85.2747      59 -85.5867      60 -85.4158
      61 -85.3924      62 -85.3760      63 -85.3601
```

The point-charge model gives +0.183 eV for the images. Beyond 5.02 Å the 37 far atoms' potentials differ from the model's by +0.090 V, with a scatter of 0.046 V. So E_corr = 0.183 − (−1)(0.090) = +0.273 eV.

E_defect − E_perfect = −756.8191 − (−772.2911) = 15.472 eV.

With the second sampling of k the same atoms gave this.

```
   1 F= -.75672057E+03 E0= -.75672057E+03  d E =-.976957E-40  mag=     0.0000
```

There the difference is −756.7206 − (−772.1946) = 15.474 eV. The error bar is √(0.002² + 0.046² + 0.018²), which is rounded to 0.05 eV.

Against the pure elements, with E_F = 0, E_f = 15.472 + (0.273) + (−10.534) + (−1)(4.117) = 1.09 ± 0.05 eV. It becomes 1.09 + (0.03) = 1.12 eV when fixed by the rival phases.

##### Its transition levels

Of these states, that at −1 is lowest for every Fermi level in the gap.

#### The Cu interstitial, from void 7

##### Charge +1

VASP printed this energy after each step of the relaxation, in eV, and then these last iterations.

```
   1 F= -.78726940E+03 E0= -.78726940E+03  d E =-.257673E-11  mag=     0.0000
   1 F= -.78721553E+03 E0= -.78721553E+03  d E =-.787216E+03  mag=     0.0000
   2 F= -.78733717E+03 E0= -.78733717E+03  d E =-.787337E+03  mag=     0.0000
   3 F= -.78730057E+03 E0= -.78730057E+03  d E =-.787301E+03  mag=     0.0000
   4 F= -.78734779E+03 E0= -.78734779E+03  d E =-.787348E+03  mag=    -0.0000
   5 F= -.78732561E+03 E0= -.78732561E+03  d E =-.787326E+03  mag=     0.0000
   6 F= -.78736057E+03 E0= -.78736057E+03  d E =-.787361E+03  mag=    -0.0000
   7 F= -.78733611E+03 E0= -.78733611E+03  d E =-.787336E+03  mag=    -0.0000
   8 F= -.78736161E+03 E0= -.78736161E+03  d E =-.787362E+03  mag=     0.0000
   9 F= -.78735039E+03 E0= -.78735039E+03  d E =-.787350E+03  mag=    -0.0000
  10 F= -.78736311E+03 E0= -.78736311E+03  d E =-.787363E+03  mag=    -0.0000
  11 F= -.78735665E+03 E0= -.78735665E+03  d E =-.787357E+03  mag=     0.0000
  12 F= -.78736353E+03 E0= -.78736353E+03  d E =-.787364E+03  mag=     0.0000
  13 F= -.78735601E+03 E0= -.78735601E+03  d E =-.787356E+03  mag=    -0.0000
   1 F= -.78735759E+03 E0= -.78735759E+03  d E =-.854536E-15  mag=    -0.0000

       N       E                     dE             d eps       ncg     rms          rms(c)
DAV:   1    -0.787357567981E+03   -0.78736E+03   -0.33900E-04   552   0.999E-02    0.135E-02
DAV:   2    -0.787357584041E+03   -0.16059E-04   -0.16057E-04   520   0.605E-02    0.210E-02
DAV:   3    -0.787357589981E+03   -0.59407E-05   -0.67906E-05   496   0.352E-02
   1 F= -.78735759E+03 E0= -.78735759E+03  d E =-.854536E-15  mag=    -0.0000

  free  energy   TOTEN  =      -787.35758998 eV
  energy  without entropy=     -787.35758998  energy(sigma->0) =     -787.35758998
```

At this charge every ion could keep its nominal one. It started from PET-OMat's structure, slightly shaken. In 15 steps F fell by 0.09 eV, E0 ended at −787.3576 eV, and the largest force ended at 0.160 eV/Å. The cell's moment is 0.00 μB, against 0.00 without the defect. The relaxation and the second sampling of k took 162 min of wall time on 16 CPU cores.

Its atoms are F 1 to 4, Si 5 to 16, S 17 to 52, Cu 53 to 57 and Ce 58 to 65. These are the relaxed atoms nearest to the defect, and any others that moved far, with the moments that VASP found in their spheres.

| Atom | From the defect (Å) | Offset x, y, z (Å) | Moved (Å) | Moment (μB) |
|---|---|---|---|---|
| Cu57 (the defect's) | 0.00 | 0.00 0.00 0.00 |  | 0.00 |
| S41 | 2.16 | −0.88 −1.35 −1.44 | 0.18 | 0.00 |
| S34 | 2.18 | 1.34 0.84 1.50 | 0.25 | 0.00 |
| Cu55 | 2.58 | 0.26 2.52 0.47 | 0.13 | 0.00 |
| S24 | 2.80 | −0.41 2.21 −1.68 | 0.06 | −0.01 |
| Si16 | 3.25 | 3.17 0.48 0.56 | 0.04 | 0.00 |
| F1 | 3.33 | −2.77 1.44 1.16 | 0.07 | 0.00 |
| S32 | 3.36 | −1.15 −0.09 3.16 | 0.10 | 0.00 |
| Cu56 | 3.45 | −1.43 −3.13 −0.26 | 0.09 | 0.00 |
| Ce63 | 3.53 | 0.91 −0.06 −3.40 | 0.11 | 0.99 |
| S37 | 3.66 | 3.20 0.85 −1.55 | 0.05 | 0.00 |
| Si11 | 3.68 | −2.58 −0.61 −2.55 | 0.03 | 0.00 |
| Si7 | 3.90 | −2.13 −1.85 2.69 | 0.04 | 0.00 |
| S21 | 3.92 | −0.82 −3.32 1.90 | 0.05 | 0.01 |

These pairs are much closer than any of their kind in the perfect crystal: Cu–Cu at 2.58 Å and Ce–Cu at 3.53 Å.

VASP's levels round the last filled one were these, in eV.

```
 spin component 1
 k-point     1 :       0.2300   -0.2720    0.2500
  band No.  band energies     occupation
    216       4.0192      1.00000
    217       4.0741      1.00000
    218       4.1170      1.00000
    219       4.1733      1.00000
    220       4.1892      1.00000
    221       4.2469      1.00000
    222       6.3933      0.00000
    223       6.5480      0.00000
    224       6.5941      0.00000
    225       6.6824      0.00000
    226       6.7419      0.00000
    227       6.8551      0.00000
 spin component 2
 k-point     1 :       0.2300   -0.2720    0.2500
  band No.  band energies     occupation
    216       4.0196      1.00000
    217       4.0747      1.00000
    218       4.1183      1.00000
    219       4.1724      1.00000
    220       4.1893      1.00000
    221       4.2468      1.00000
    222       6.3995      0.00000
    223       6.5363      0.00000
    224       6.6267      0.00000
    225       6.7038      0.00000
    226       6.7375      0.00000
    227       6.8741      0.00000
```

The mean potential at the atoms differs from the perfect cell's so that −0.087 eV is added to each, and the perfect cell's highest filled level, 4.086 eV, is taken away. The shares are from VASP's projections on the atoms.

| Spin | Band | Level (eV) | Filling | Atoms spanned | Largest shares |
|---|---|---|---|---|---|
| up | 221 | 0.07 | 1.00 | 3.6 | Cu53 46%, Cu54 23%, S42 5% |
| up | 222 | 2.22 | 0.00 | 10.3 | Ce63 25%, Ce59 11%, Ce61 9% |
| down | 221 | 0.07 | 1.00 | 3.7 | Cu53 45%, Cu54 24%, S42 5% |
| down | 222 | 2.23 | 0.00 | 9.9 | Ce61 27%, Ce63 11%, Ce65 7% |

VASP's potentials at the atoms were these, in eV.

```
       1 -80.8738       2 -80.7566       3 -80.9446       4 -80.8041       5 -88.5620
       6 -88.7716       7 -88.7212       8 -88.5718       9 -89.0692      10 -89.1125
      11 -88.8254      12 -88.6406      13 -88.7684      14 -88.5360      15 -89.0997
      16 -89.3538      17 -90.3624      18 -90.2915      19 -90.4423      20 -90.3929
      21 -89.8152      22 -89.3940      23 -89.4281      24 -89.9877      25 -89.6316
      26 -89.3879      27 -89.2234      28 -89.5764      29 -89.4740      30 -89.3741
      31 -89.3941      32 -89.4679      33 -89.4582      34 -90.1894      35 -90.4607
      36 -90.3593      37 -90.4133      38 -90.3417      39 -89.7597      40 -89.4126
      41 -90.2831      42 -89.7030      43 -89.5129      44 -89.2599      45 -89.2411
      46 -89.6365      47 -89.3617      48 -89.4739      49 -89.3220      50 -89.4803
      51 -89.4487      52 -89.4532      53 -70.6913      54 -70.7300      55 -71.1185
      56 -70.9064      57 -71.4975      58 -85.1480      59 -85.2126      60 -85.0665
      61 -85.3767      62 -85.2191      63 -85.1754      64 -85.0444      65 -85.2220
```

The point-charge model gives +0.183 eV for the images. Beyond 5.02 Å the 39 far atoms' potentials differ from the model's by −0.087 V, with a scatter of 0.045 V. So E_corr = 0.183 − (+1)(−0.087) = +0.270 eV.

E_defect − E_perfect = −787.3576 − (−772.2911) = −15.067 eV.

With the second sampling of k the same atoms gave this.

```
   1 F= -.78728650E+03 E0= -.78728650E+03  d E =-.261928E-22  mag=    -0.0000
```

There the difference is −787.2865 − (−772.1946) = −15.092 eV. The error bar is √(0.025² + 0.045² + 0.012²), which is rounded to 0.05 eV.

Against the pure elements, with E_F = 0, E_f = −15.067 + (0.270) − (−10.534) + (+1)(4.117) = −0.15 ± 0.05 eV. It becomes −0.15 − (0.03) = −0.17 eV when fixed by the rival phases.

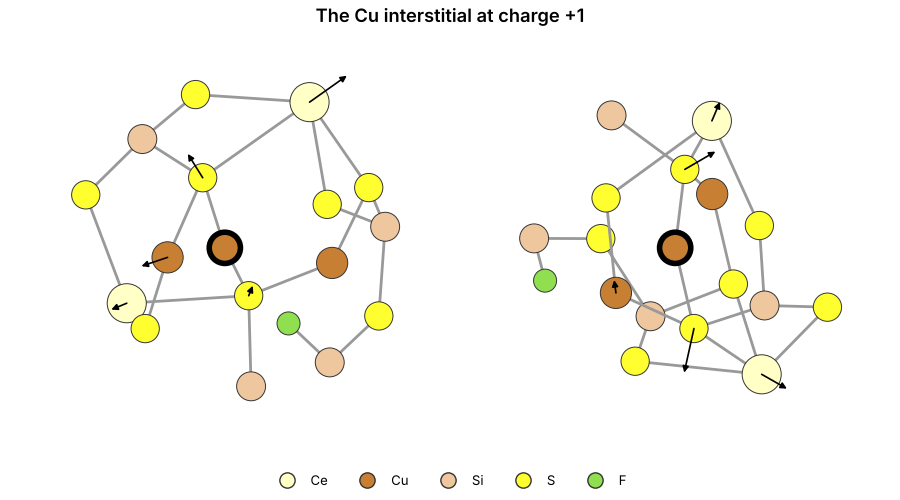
The relaxed atoms within 4.1 Å of the Cu interstitial at charge +1, in two views. The defect's own atom has a thick black ring. An arrow starts at an atom's new place and shows the move that brought it there, 5 times enlarged, where that is over 0.1 Å.

##### Charge 0

VASP printed this energy after each step of the relaxation, in eV, and then these last iterations.

```
   1 F= -.78062989E+03 E0= -.78062987E+03  d E =-.255510E-04  mag=     0.9994
   1 F= -.78074763E+03 E0= -.78074763E+03  d E =-.780748E+03  mag=     1.0000
   2 F= -.78088191E+03 E0= -.78088191E+03  d E =-.780882E+03  mag=     1.0000
   3 F= -.78082153E+03 E0= -.78082153E+03  d E =-.780822E+03  mag=     1.0000
   4 F= -.78099374E+03 E0= -.78099374E+03  d E =-.780994E+03  mag=     1.0000
   5 F= -.78088921E+03 E0= -.78088921E+03  d E =-.780889E+03  mag=     1.0000
   6 F= -.78102008E+03 E0= -.78102008E+03  d E =-.781020E+03  mag=     1.0000
   7 F= -.78096292E+03 E0= -.78096292E+03  d E =-.780963E+03  mag=     1.0000
   8 F= -.78102318E+03 E0= -.78102318E+03  d E =-.781023E+03  mag=     1.0000
   9 F= -.78099308E+03 E0= -.78099308E+03  d E =-.780993E+03  mag=     1.0000
  10 F= -.78102837E+03 E0= -.78102837E+03  d E =-.781028E+03  mag=     1.0000
  11 F= -.78101818E+03 E0= -.78101818E+03  d E =-.781018E+03  mag=     1.0000
  12 F= -.78103285E+03 E0= -.78103285E+03  d E =-.781033E+03  mag=     1.0000
  13 F= -.78102746E+03 E0= -.78102746E+03  d E =-.781027E+03  mag=     1.0000
  14 F= -.78103340E+03 E0= -.78103340E+03  d E =-.781033E+03  mag=     1.0000
  15 F= -.78102030E+03 E0= -.78102030E+03  d E =-.781020E+03  mag=     1.0000
  16 F= -.78103301E+03 E0= -.78103301E+03  d E =-.781033E+03  mag=     1.0000
  17 F= -.78101697E+03 E0= -.78101697E+03  d E =-.781017E+03  mag=     1.0000
   1 F= -.78101845E+03 E0= -.78101845E+03  d E =-.216733E-09  mag=     1.0000

       N       E                     dE             d eps       ncg     rms          rms(c)
DAV:   1    -0.781018421632E+03   -0.78102E+03   -0.41240E-04   552   0.171E-01    0.210E-02
DAV:   2    -0.781018439093E+03   -0.17461E-04   -0.18709E-04   544   0.552E-02    0.220E-02
DAV:   3    -0.781018448963E+03   -0.98704E-05   -0.97000E-05   544   0.422E-02
   1 F= -.78101845E+03 E0= -.78101845E+03  d E =-.216733E-09  mag=     1.0000

  free  energy   TOTEN  =      -781.01844896 eV
  energy  without entropy=     -781.01844896  energy(sigma->0) =     -781.01844896
```

It started from PET-OMat's structure, with the bonds round one or two ions bent to hold the extra charge, slightly shaken. In 19 steps F fell by 0.39 eV, E0 ended at −781.0185 eV, and the largest force ended at 0.208 eV/Å. The cell's moment is 1.00 μB, against 0.00 without the defect. The relaxation and the second sampling of k took 153 min of wall time on 16 CPU cores.

Its atoms are F 1 to 4, Si 5 to 16, S 17 to 52, Cu 53 to 57 and Ce 58 to 65. These are the relaxed atoms nearest to the defect, and any others that moved far, with the moments that VASP found in their spheres.

| Atom | From the defect (Å) | Offset x, y, z (Å) | Moved (Å) | Moment (μB) |
|---|---|---|---|---|
| Cu57 (the defect's) | 0.00 | 0.00 0.00 0.00 |  | 0.01 |
| S41 | 2.14 | −0.95 −1.32 −1.39 | 0.20 | 0.00 |
| S34 | 2.18 | 1.27 0.86 1.54 | 0.28 | 0.01 |
| Cu55 | 2.57 | 0.16 2.52 0.51 | 0.14 | 0.00 |
| S24 | 2.82 | −0.54 2.23 −1.63 | 0.05 | −0.01 |
| Si16 | 3.18 | 3.09 0.48 0.59 | 0.10 | 0.01 |
| Ce63 | 3.40 | 0.80 −0.03 −3.30 | 0.07 | 1.13 |
| S32 | 3.44 | −1.29 −0.05 3.19 | 0.07 | 0.00 |
| Cu56 | 3.47 | −1.55 −3.10 −0.23 | 0.07 | 0.00 |
| F1 | 3.50 | −2.93 1.49 1.20 | 0.04 | 0.00 |
| S37 | 3.56 | 3.10 0.87 −1.52 | 0.03 | −0.01 |
| Si11 | 3.73 | −2.71 −0.61 −2.49 | 0.04 | 0.06 |
| S35 | 3.82 | 3.31 −1.59 1.06 | 0.06 | 0.01 |
| S21 | 3.93 | −0.95 −3.29 1.93 | 0.03 | 0.01 |

These pairs are much closer than any of their kind in the perfect crystal: Cu–Cu at 2.57 Å and Ce–Cu at 3.40 Å.

VASP's levels round the last filled one were these, in eV.

```
 spin component 1
 k-point     1 :       0.2300   -0.2720    0.2500
  band No.  band energies     occupation
    217       4.0549      1.00000
    218       4.0953      1.00000
    219       4.1212      1.00000
    220       4.1992      1.00000
    221       4.2261      1.00000
    222       6.2759      1.00000
    223       6.5106      0.00000
    224       6.5311      0.00000
    225       6.6749      0.00000
    226       6.7090      0.00000
    227       6.8406      0.00000
    228       6.9052      0.00000
 spin component 2
 k-point     1 :       0.2300   -0.2720    0.2500
  band No.  band energies     occupation
    216       4.0163      1.00000
    217       4.0596      1.00000
    218       4.1013      1.00000
    219       4.1223      1.00000
    220       4.2006      1.00000
    221       4.2289      1.00000
    222       6.4445      0.00000
    223       6.5388      0.00000
    224       6.6294      0.00000
    225       6.7426      0.00000
    226       6.7793      0.00000
    227       6.8938      0.00000
```

The mean potential at the atoms differs from the perfect cell's so that −0.095 eV is added to each, and the perfect cell's highest filled level, 4.086 eV, is taken away. The shares are from VASP's projections on the atoms.

| Spin | Band | Level (eV) | Filling | Atoms spanned | Largest shares |
|---|---|---|---|---|---|
| up | 222 | 2.09 | 1.00 | 9.4 | Ce63 27%, Ce59 9%, Si11 9% |
| up | 223 | 2.33 | 0.00 | 10.5 | Ce62 21%, Ce58 19%, Ce60 7% |
| down | 221 | 0.05 | 1.00 | 3 | Cu54 55%, Cu53 15%, S33 6% |
| down | 222 | 2.26 | 0.00 | 15 | Ce61 19%, Ce60 10%, Ce64 8% |

The orbital that holds the electron, or part of it, spans 9.4 atoms and lies near the conduction band's edge, so the electron has gone to the band. From this start the defect doesn't localise that carrier, so this isn't counted as a charge state of its own. The carrier is taken as free, which leaves out any weaker binding.

##### Its transition levels

Only charge +1 counts as a state of its own, so no level is found.

#### The Cu-on-Ce antisite, on site Ce1

##### Charge 0

VASP printed this energy after each step of the relaxation, in eV, and then these last iterations.

```
   1 F= -.74513474E+03 E0= -.74513472E+03  d E =-.312361E-04  mag=    -0.9997
   1 F= -.74478254E+03 E0= -.74478253E+03  d E =-.744783E+03  mag=    -0.9998
   2 F= -.74550103E+03 E0= -.74550090E+03  d E =-.745501E+03  mag=    -0.9942
   3 F= -.74538448E+03 E0= -.74538447E+03  d E =-.745384E+03  mag=    -0.9996
   4 F= -.74554847E+03 E0= -.74554840E+03  d E =-.745548E+03  mag=    -0.9969
   5 F= -.74549755E+03 E0= -.74549753E+03  d E =-.745498E+03  mag=    -0.9995
   6 F= -.74559997E+03 E0= -.74559985E+03  d E =-.745600E+03  mag=    -0.9948
   7 F= -.74556045E+03 E0= -.74556043E+03  d E =-.745560E+03  mag=    -0.9995
   8 F= -.74560061E+03 E0= -.74560055E+03  d E =-.745601E+03  mag=    -0.9974
   9 F= -.74557414E+03 E0= -.74557414E+03  d E =-.745574E+03  mag=    -0.9999
  10 F= -.74560908E+03 E0= -.74560902E+03  d E =-.745609E+03  mag=    -0.9973
  11 F= -.74557666E+03 E0= -.74557664E+03  d E =-.745577E+03  mag=    -0.9991
  12 F= -.74561348E+03 E0= -.74561346E+03  d E =-.745613E+03  mag=    -0.9992
  13 F= -.74559711E+03 E0= -.74559709E+03  d E =-.745597E+03  mag=    -0.9994
  14 F= -.74561335E+03 E0= -.74561333E+03  d E =-.745613E+03  mag=    -0.9991
  15 F= -.74559158E+03 E0= -.74559157E+03  d E =-.745592E+03  mag=    -0.9996
  16 F= -.74561358E+03 E0= -.74561354E+03  d E =-.745614E+03  mag=    -0.9987
  17 F= -.74558741E+03 E0= -.74558737E+03  d E =-.745587E+03  mag=    -0.9986
   1 F= -.74561859E+03 E0= -.74561853E+03  d E =-.111652E-03  mag=    -0.9987
   1 F= -.74558311E+03 E0= -.74558310E+03  d E =-.239330E-04  mag=    -0.9998
   1 F= -.74562065E+03 E0= -.74562063E+03  d E =-.333194E-04  mag=    -0.9992

       N       E                     dE             d eps       ncg     rms          rms(c)
DAV:   1    -0.745620684922E+03   -0.74562E+03   -0.45398E-03   616   0.271E-01    0.284E-01
DAV:   2    -0.745620679326E+03    0.55962E-05   -0.88891E-04   488   0.133E-01    0.258E-01
DAV:   3    -0.745620645418E+03    0.33908E-04   -0.33318E-04   468   0.960E-02
   1 F= -.74562065E+03 E0= -.74562063E+03  d E =-.333194E-04  mag=    -0.9992

  free  energy   TOTEN  =      -745.62064542 eV
  energy  without entropy=     -745.62061210  energy(sigma->0) =     -745.62062876
```

It started from PET-OMat's structure, with the bonds round one or two ions bent to hold the extra charge, slightly shaken. In 21 steps F fell by 0.49 eV, E0 ended at −745.6206 eV, and the largest force ended at 0.114 eV/Å. The cell's moment is −1.00 μB, against 0.00 without the defect. The relaxation and the second sampling of k took 167 min of wall time on 16 CPU cores.

Its atoms are F 1 to 4, Si 5 to 16, S 17 to 52, Cu 53 to 57 and Ce 58 to 64. These are the relaxed atoms nearest to the defect, and any others that moved far, with the moments that VASP found in their spheres.

| Atom | From the defect (Å) | Offset x, y, z (Å) | Moved (Å) | Moment (μB) |
|---|---|---|---|---|
| Cu55 (the defect's) | 0.00 | 0.00 0.00 0.00 | 1.95 | 0.21 |
| S47 | 2.19 | −1.42 0.35 −1.64 | 0.06 | 0.03 |
| S31 | 2.23 | 2.22 −0.08 0.15 | 0.24 | 0.03 |
| S33 | 2.25 | −0.27 0.35 2.20 | 0.31 | 0.09 |
| Si14 | 3.38 | −0.65 −0.90 −3.20 | 0.16 | 0.00 |
| Si15 | 3.55 | −2.28 0.19 2.72 | 0.08 | 0.00 |
| Si6 | 3.57 | 2.89 −2.01 0.59 | 0.09 | 0.00 |
| S27 | 3.61 | 0.81 −2.25 −2.71 | 0.15 | 0.01 |
| Cu54 | 3.64 | 0.49 2.34 2.74 | 0.16 | 0.19 |
| S28 | 3.74 | 1.83 2.70 −1.82 | 0.05 | 0.00 |
| S44 | 3.78 | −1.90 3.27 −0.18 | 0.03 | 0.00 |
| Ce59 | 3.89 | 2.87 −0.24 −2.62 | 0.04 | −0.99 |
| S38 | 3.98 | −2.68 −1.84 2.30 | 0.07 | 0.03 |
| F4 | 4.05 | −3.26 1.25 2.05 | 0.18 | 0.00 |
| Cu56 | 5.25 | 2.32 −3.20 3.47 | 0.14 | −0.30 |
| Cu53 | 6.53 | −4.54 −3.11 3.51 | 0.32 | 0.06 |

These pairs are much closer than any of their kind in the perfect crystal: Cu–Ce at 3.89 Å.

VASP's levels round the last filled one were these, in eV.

```
 spin component 1
 k-point     1 :       0.2300   -0.2720    0.2500
  band No.  band energies     occupation
    210       3.3169      1.00000
    211       3.4490      1.00000
    212       3.5144      1.00000
    213       3.5671      1.00000
    214       3.6377      1.00000
    215       3.6597      1.00000
    216       3.8067      0.00032
    217       6.2036      0.00000
    218       6.3065      0.00000
    219       6.3858      0.00000
    220       6.4574      0.00000
    221       6.5305      0.00000
 spin component 2
 k-point     1 :       0.2300   -0.2720    0.2500
  band No.  band energies     occupation
    211       3.3269      1.00000
    212       3.4077      1.00000
    213       3.5028      1.00000
    214       3.5417      1.00000
    215       3.6175      1.00000
    216       3.7101      0.99968
    217       3.8730      0.00000
    218       6.1815      0.00000
    219       6.2844      0.00000
    220       6.3646      0.00000
    221       6.4620      0.00000
    222       6.5444      0.00000
```

The mean potential at the atoms differs from the perfect cell's so that +0.259 eV is added to each, and the perfect cell's highest filled level, 4.086 eV, is taken away. The shares are from VASP's projections on the atoms.

| Spin | Band | Level (eV) | Filling | Atoms spanned | Largest shares |
|---|---|---|---|---|---|
| up | 215 | −0.17 | 1.00 | 2.8 | Cu53 58%, S42 8%, S52 7% |
| up | 216 | −0.02 | 0.00 | 5.3 | Cu56 38%, Cu57 16%, S24 10% |
| down | 216 | −0.12 | 1.00 | 3.1 | Cu53 56%, S42 7%, S52 6% |
| down | 217 | 0.05 | 0.00 | 6.3 | Cu55 27%, Cu54 25%, S33 10% |

The orbital that holds the hole, or part of it, spans 5.3 atoms and lies near the valence band's edge, so the hole has gone to the band. From this start the defect doesn't localise that carrier, so this isn't counted as a charge state of its own. The carrier is taken as free, which leaves out any weaker binding.

##### Charge −1

VASP printed this energy after each step of the relaxation, in eV, and then these last iterations.

```
   1 F= -.74000010E+03 E0= -.74000009E+03  d E =-.155172E-04  mag=    -2.0000
   1 F= -.74031723E+03 E0= -.74031719E+03  d E =-.740317E+03  mag=    -2.0000
   2 F= -.74073912E+03 E0= -.74073912E+03  d E =-.740739E+03  mag=    -2.0000
   3 F= -.74106151E+03 E0= -.74106151E+03  d E =-.741062E+03  mag=    -2.0000
   4 F= -.74118996E+03 E0= -.74118996E+03  d E =-.741190E+03  mag=    -2.0000
   5 F= -.74131499E+03 E0= -.74131499E+03  d E =-.741315E+03  mag=    -2.0000
   6 F= -.74142854E+03 E0= -.74142854E+03  d E =-.741429E+03  mag=    -2.0000
   7 F= -.74157425E+03 E0= -.74157425E+03  d E =-.741574E+03  mag=    -2.0000
   8 F= -.74162762E+03 E0= -.74162762E+03  d E =-.741628E+03  mag=    -2.0000
   9 F= -.74172551E+03 E0= -.74172551E+03  d E =-.741726E+03  mag=    -2.0000
  10 F= -.74175416E+03 E0= -.74175416E+03  d E =-.741754E+03  mag=    -2.0000
  11 F= -.74182209E+03 E0= -.74182209E+03  d E =-.741822E+03  mag=    -2.0000
  12 F= -.74179449E+03 E0= -.74179449E+03  d E =-.741794E+03  mag=    -2.0000
  13 F= -.74186591E+03 E0= -.74186591E+03  d E =-.741866E+03  mag=    -2.0000
  14 F= -.74185396E+03 E0= -.74185396E+03  d E =-.741854E+03  mag=    -2.0000
  15 F= -.74187744E+03 E0= -.74187744E+03  d E =-.741877E+03  mag=    -2.0000
  16 F= -.74186946E+03 E0= -.74186946E+03  d E =-.741869E+03  mag=    -2.0000
  17 F= -.74188269E+03 E0= -.74188269E+03  d E =-.741883E+03  mag=    -2.0000
  18 F= -.74186880E+03 E0= -.74186880E+03  d E =-.741869E+03  mag=    -2.0000
  19 F= -.74188569E+03 E0= -.74188569E+03  d E =-.741886E+03  mag=    -2.0000
  20 F= -.74186229E+03 E0= -.74186229E+03  d E =-.741862E+03  mag=    -2.0000
  21 F= -.74189135E+03 E0= -.74189135E+03  d E =-.741891E+03  mag=    -2.0000
  22 F= -.74188481E+03 E0= -.74188481E+03  d E =-.741885E+03  mag=    -2.0000
  23 F= -.74189333E+03 E0= -.74189333E+03  d E =-.741893E+03  mag=    -2.0000
  24 F= -.74188405E+03 E0= -.74188405E+03  d E =-.741884E+03  mag=    -2.0000
  25 F= -.74189381E+03 E0= -.74189381E+03  d E =-.741894E+03  mag=    -2.0000
  26 F= -.74188035E+03 E0= -.74188035E+03  d E =-.741880E+03  mag=    -2.0000
  27 F= -.74188996E+03 E0= -.74188996E+03  d E =-.741890E+03  mag=    -2.0000
  28 F= -.74187831E+03 E0= -.74187831E+03  d E =-.741878E+03  mag=    -2.0000
   1 F= -.74188010E+03 E0= -.74188010E+03  d E =-.643104E-21  mag=    -2.0000

       N       E                     dE             d eps       ncg     rms          rms(c)
DAV:   1    -0.741880071212E+03   -0.74188E+03   -0.11963E-03   560   0.118E-01    0.378E-02
DAV:   2    -0.741880089831E+03   -0.18620E-04   -0.19972E-04   488   0.621E-02    0.355E-02
DAV:   3    -0.741880097943E+03   -0.81116E-05   -0.86355E-05   480   0.430E-02
   1 F= -.74188010E+03 E0= -.74188010E+03  d E =-.643104E-21  mag=    -2.0000

  free  energy   TOTEN  =      -741.88009794 eV
  energy  without entropy=     -741.88009794  energy(sigma->0) =     -741.88009794
```

It has 1 hole more than the nominal charges would give. It started from the perfect crystal's positions, with the bonds round one or two ions bent to hold the extra charge, slightly shaken. In 30 steps F fell by 1.88 eV, E0 ended at −741.8801 eV, and the largest force ended at 0.131 eV/Å. The cell's moment is −2.00 μB, against 0.00 without the defect. The relaxation and the second sampling of k took 120 min of wall time on 16 CPU cores.

Its atoms are F 1 to 4, Si 5 to 16, S 17 to 52, Cu 53 to 57 and Ce 58 to 64. These are the relaxed atoms nearest to the defect, and any others that moved far, with the moments that VASP found in their spheres.

| Atom | From the defect (Å) | Offset x, y, z (Å) | Moved (Å) | Moment (μB) |
|---|---|---|---|---|
| Cu55 (the defect's) | 0.00 | 0.00 0.00 0.00 | 1.66 | −0.34 |
| S47 | 2.29 | −1.57 0.95 −1.36 | 0.27 | −0.08 |
| S31 | 2.32 | 2.23 0.34 0.57 | 0.37 | −0.06 |
| S33 | 2.36 | −0.39 0.76 2.20 | 0.14 | −0.07 |
| S27 | 2.39 | 0.45 −1.57 −1.74 | 0.71 | −0.10 |
| Si14 | 3.01 | −0.84 −0.38 −2.87 | 0.16 | 0.00 |
| Si6 | 3.42 | 2.84 −1.62 0.98 | 0.07 | 0.00 |
| Ce59 | 3.63 | 2.89 0.15 −2.19 | 0.14 | −0.99 |
| Si15 | 3.76 | −2.35 0.57 2.88 | 0.17 | 0.00 |
| S24 | 3.76 | 1.48 −3.02 1.69 | 0.10 | −0.01 |
| S28 | 3.81 | 1.73 3.05 −1.49 | 0.03 | 0.00 |
| Cu54 | 3.99 | 0.47 2.62 2.97 | 0.07 | −0.08 |
| S38 | 4.08 | −2.80 −1.47 2.57 | 0.08 | 0.00 |
| S18 | 4.11 | 0.57 0.92 −3.96 | 0.21 | 0.00 |

These pairs are much closer than any of their kind in the perfect crystal: Cu–Ce at 3.63 Å.

VASP's levels round the last filled one were these, in eV.

```
 spin component 1
 k-point     1 :       0.2300   -0.2720    0.2500
  band No.  band energies     occupation
    210       3.7232      1.00000
    211       3.7654      1.00000
    212       3.8116      1.00000
    213       3.8835      1.00000
    214       3.9143      1.00000
    215       3.9930      1.00000
    216       4.3436      0.00000
    217       6.1831      0.00000
    218       6.2711      0.00000
    219       6.3882      0.00000
    220       6.4062      0.00000
    221       6.4926      0.00000
 spin component 2
 k-point     1 :       0.2300   -0.2720    0.2500
  band No.  band energies     occupation
    212       3.7558      1.00000
    213       3.7655      1.00000
    214       3.8142      1.00000
    215       3.8768      1.00000
    216       3.9112      1.00000
    217       3.9828      1.00000
    218       6.1224      0.00000
    219       6.2206      0.00000
    220       6.3373      0.00000
    221       6.4337      0.00000
    222       6.5033      0.00000
    223       6.5872      0.00000
```

The mean potential at the atoms differs from the perfect cell's so that +0.203 eV is added to each, and the perfect cell's highest filled level, 4.086 eV, is taken away. The shares are from VASP's projections on the atoms.

| Spin | Band | Level (eV) | Filling | Atoms spanned | Largest shares |
|---|---|---|---|---|---|
| up | 215 | 0.11 | 1.00 | 2.8 | Cu56 59%, S24 7%, S40 5% |
| up | 216 | 0.46 | 0.00 | 4 | Cu55 46%, S27 11%, Cu54 10% |
| down | 217 | 0.10 | 1.00 | 2.9 | Cu56 58%, S24 7%, Cu57 5% |
| down | 218 | 2.24 | 0.00 | 7.9 | Ce64 31%, Ce60 13%, Ce59 8% |

VASP's potentials at the atoms were these, in eV.

```
       1 -81.0258       2 -81.2186       3 -81.1914       4 -81.1814       5 -88.9533
       6 -88.9918       7 -89.0860       8 -88.9571       9 -89.4793      10 -89.3298
      11 -88.8476      12 -88.8042      13 -89.1119      14 -89.0482      15 -89.4777
      16 -89.4646      17 -90.7344      18 -90.7091      19 -90.3932      20 -90.6954
      21 -90.1388      22 -89.7967      23 -89.8259      24 -89.6337      25 -89.9673
      26 -89.5492      27 -89.9208      28 -89.9709      29 -89.8529      30 -89.8139
      31 -89.9220      32 -89.7219      33 -90.1274      34 -89.8045      35 -90.7495
      36 -90.7067      37 -90.7078      38 -90.3630      39 -90.1903      40 -89.8580
      41 -89.7797      42 -89.9268      43 -89.4168      44 -89.5919      45 -89.6157
      46 -89.8704      47 -90.1372      48 -89.5774      49 -89.6316      50 -89.7853
      51 -89.8756      52 -89.7355      53 -71.0591      54 -71.4255      55 -72.6018
      56 -71.0066      57 -71.1699      58 -85.4123      59 -85.4144      60 -85.5920
      61 -85.6430      62 -85.4900      63 -85.4156      64 -85.6497
```

The point-charge model gives +0.183 eV for the images. Beyond 5.02 Å the 39 far atoms' potentials differ from the model's by +0.136 V, with a scatter of 0.082 V. So E_corr = 0.183 − (−1)(0.136) = +0.319 eV.

E_defect − E_perfect = −741.8801 − (−772.2911) = 30.411 eV.

With the second sampling of k the same atoms gave this.

```
   1 F= -.74176804E+03 E0= -.74176804E+03  d E =-.547788E-24  mag=     0.0000
```

There the difference is −741.7680 − (−772.1946) = 30.427 eV. The error bar is √(0.016² + 0.082² + 0.020²), which is rounded to 0.09 eV.

Against the pure elements, with E_F = 0, E_f = 30.411 + (0.319) + (−28.335) − (−10.534) + (−1)(4.117) = 8.81 ± 0.09 eV. It becomes 8.81 + (−6.57) − (0.03) = 2.22 eV when fixed by the rival phases.

##### Charge −2

VASP printed this energy after each step of the relaxation, in eV, and then these last iterations.

```
   1 F= -.73605789E+03 E0= -.73605789E+03  d E =-.150175E-32  mag=    -1.0000
   1 F= -.73584734E+03 E0= -.73584734E+03  d E =-.735847E+03  mag=    -1.0000
   2 F= -.73627062E+03 E0= -.73627062E+03  d E =-.736271E+03  mag=    -1.0000
   3 F= -.73654624E+03 E0= -.73654624E+03  d E =-.736546E+03  mag=    -1.0000
   4 F= -.73677439E+03 E0= -.73677439E+03  d E =-.736774E+03  mag=    -1.0000
   5 F= -.73692101E+03 E0= -.73692101E+03  d E =-.736921E+03  mag=    -1.0000
   6 F= -.73705122E+03 E0= -.73705122E+03  d E =-.737051E+03  mag=    -1.0000
   7 F= -.73716407E+03 E0= -.73716407E+03  d E =-.737164E+03  mag=    -1.0000
   8 F= -.73724430E+03 E0= -.73724430E+03  d E =-.737244E+03  mag=    -1.0000
   9 F= -.73733701E+03 E0= -.73733701E+03  d E =-.737337E+03  mag=    -1.0000
  10 F= -.73738334E+03 E0= -.73738334E+03  d E =-.737383E+03  mag=    -1.0000
  11 F= -.73743695E+03 E0= -.73743695E+03  d E =-.737437E+03  mag=    -1.0000
  12 F= -.73742909E+03 E0= -.73742909E+03  d E =-.737429E+03  mag=    -1.0000
  13 F= -.73745902E+03 E0= -.73745902E+03  d E =-.737459E+03  mag=    -1.0000
  14 F= -.73745450E+03 E0= -.73745450E+03  d E =-.737454E+03  mag=    -1.0000
  15 F= -.73746460E+03 E0= -.73746460E+03  d E =-.737465E+03  mag=    -1.0000
  16 F= -.73745319E+03 E0= -.73745319E+03  d E =-.737453E+03  mag=    -1.0000
  17 F= -.73748019E+03 E0= -.73748019E+03  d E =-.737480E+03  mag=    -1.0000
  18 F= -.73746105E+03 E0= -.73746105E+03  d E =-.737461E+03  mag=    -1.0000
  19 F= -.73748332E+03 E0= -.73748332E+03  d E =-.737483E+03  mag=    -1.0000
  20 F= -.73746490E+03 E0= -.73746490E+03  d E =-.737465E+03  mag=    -1.0000
  21 F= -.73748610E+03 E0= -.73748610E+03  d E =-.737486E+03  mag=    -1.0000
  22 F= -.73746602E+03 E0= -.73746602E+03  d E =-.737466E+03  mag=    -1.0000
  23 F= -.73748497E+03 E0= -.73748497E+03  d E =-.737485E+03  mag=    -1.0000
  24 F= -.73747608E+03 E0= -.73747608E+03  d E =-.737476E+03  mag=    -1.0000
   1 F= -.73747793E+03 E0= -.73747793E+03  d E =-.263105E-38  mag=    -1.0000

       N       E                     dE             d eps       ncg     rms          rms(c)
DAV:   1    -0.737477893838E+03   -0.73748E+03   -0.44398E-04   544   0.114E-01    0.156E-02
DAV:   2    -0.737477916306E+03   -0.22468E-04   -0.22542E-04   512   0.609E-02    0.168E-02
DAV:   3    -0.737477925835E+03   -0.95284E-05   -0.10404E-04   512   0.429E-02
   1 F= -.73747793E+03 E0= -.73747793E+03  d E =-.263105E-38  mag=    -1.0000

  free  energy   TOTEN  =      -737.47792583 eV
  energy  without entropy=     -737.47792583  energy(sigma->0) =     -737.47792583
```

At this charge every ion could keep its nominal one. It started from the perfect crystal's positions, slightly shaken. In 26 steps F fell by 1.42 eV, E0 ended at −737.4779 eV, and the largest force ended at 0.225 eV/Å. The cell's moment is −1.00 μB, against 0.00 without the defect. The relaxation and the second sampling of k took 227 min of wall time on 16 CPU cores.

Its atoms are F 1 to 4, Si 5 to 16, S 17 to 52, Cu 53 to 57 and Ce 58 to 64. These are the relaxed atoms nearest to the defect, and any others that moved far, with the moments that VASP found in their spheres.

| Atom | From the defect (Å) | Offset x, y, z (Å) | Moved (Å) | Moment (μB) |
|---|---|---|---|---|
| Cu55 (the defect's) | 0.00 | 0.00 0.00 0.00 | 1.66 | 0.00 |
| S31 | 2.23 | 1.89 0.66 0.97 | 0.30 | 0.00 |
| S47 | 2.29 | −1.75 1.13 −0.96 | 0.13 | 0.00 |
| S27 | 2.39 | 0.34 −1.49 −1.84 | 0.12 | 0.01 |
| Si14 | 2.76 | −1.08 −0.14 −2.53 | 0.04 | 0.00 |
| S33 | 3.01 | −0.72 1.08 2.71 | 0.08 | 0.00 |
| Ce59 | 3.15 | 2.56 0.46 −1.78 | 0.08 | −0.99 |
| Si6 | 3.17 | 2.55 −1.28 1.38 | 0.08 | 0.00 |
| S24 | 3.65 | 1.23 −2.72 2.09 | 0.09 | 0.00 |
| S18 | 3.82 | 0.21 1.36 −3.57 | 0.06 | 0.00 |
| S28 | 3.84 | 1.48 3.38 −1.07 | 0.02 | 0.00 |
| S25 | 4.17 | 3.59 −2.09 −0.29 | 0.05 | 0.00 |
| S43 | 4.18 | −3.54 −2.19 −0.38 | 0.12 | 0.00 |
| Si15 | 4.39 | −2.60 0.90 3.42 | 0.10 | 0.00 |
| Cu53 | 6.89 | −4.87 −2.39 4.25 | 0.35 | 0.00 |

These pairs are much closer than any of their kind in the perfect crystal: Cu–Si at 2.76 Å and Cu–Ce at 3.15 Å.

VASP's levels round the last filled one were these, in eV.

```
 spin component 1
 k-point     1 :       0.2300   -0.2720    0.2500
  band No.  band energies     occupation
    211       3.7891      1.00000
    212       3.8169      1.00000
    213       3.9050      1.00000
    214       3.9650      1.00000
    215       4.0441      1.00000
    216       4.2652      1.00000
    217       6.1407      0.00000
    218       6.2568      0.00000
    219       6.3486      0.00000
    220       6.4137      0.00000
    221       6.5008      0.00000
    222       6.6051      0.00000
 spin component 2
 k-point     1 :       0.2300   -0.2720    0.2500
  band No.  band energies     occupation
    212       3.7902      1.00000
    213       3.8158      1.00000
    214       3.9037      1.00000
    215       3.9630      1.00000
    216       4.0445      1.00000
    217       4.2680      1.00000
    218       6.1068      0.00000
    219       6.2127      0.00000
    220       6.3269      0.00000
    221       6.4123      0.00000
    222       6.4605      0.00000
    223       6.5718      0.00000
```

The mean potential at the atoms differs from the perfect cell's so that +0.193 eV is added to each, and the perfect cell's highest filled level, 4.086 eV, is taken away. The shares are from VASP's projections on the atoms.

| Spin | Band | Level (eV) | Filling | Atoms spanned | Largest shares |
|---|---|---|---|---|---|
| up | 215 | 0.15 | 1.00 | 5.5 | Cu54 34%, Cu53 20%, Cu56 10% |
| up | 216 | 0.37 | 1.00 | 4.3 | Cu55 39%, Cu54 25%, S33 9% |
| up | 217 | 2.25 | 0.00 | 10.4 | Ce62 20%, Ce58 18%, Ce64 9% |
| down | 216 | 0.15 | 1.00 | 5.5 | Cu54 34%, Cu53 20%, Cu56 11% |
| down | 217 | 0.38 | 1.00 | 4.3 | Cu55 39%, Cu54 25%, S33 9% |
| down | 218 | 2.21 | 0.00 | 9.3 | Ce64 25%, Ce60 17%, Ce58 5% |

VASP's potentials at the atoms were these, in eV.

```
       1 -81.1621       2 -81.2282       3 -81.2759       4 -80.9928       5 -89.0209
       6 -88.9743       7 -89.2102       8 -88.9351       9 -89.5010      10 -89.4155
      11 -88.9430      12 -88.8731      13 -89.1103      14 -88.9104      15 -89.1323
      16 -89.5587      17 -90.8035      18 -90.6521      19 -90.5011      20 -90.6960
      21 -90.2396      22 -89.7733      23 -89.8525      24 -89.6637      25 -89.9577
      26 -89.6472      27 -89.5503      28 -90.0701      29 -89.8220      30 -89.8792
      31 -89.8422      32 -89.8670      33 -89.2836      34 -89.8921      35 -90.8192
      36 -90.5941      37 -90.7880      38 -90.3210      39 -90.0734      40 -89.7655
      41 -89.8788      42 -89.9727      43 -89.4853      44 -89.6707      45 -89.6694
      46 -89.8954      47 -89.7975      48 -89.6339      49 -89.6828      50 -89.8180
      51 -89.9374      52 -89.7832      53 -71.0831      54 -70.9817      55 -71.2315
      56 -71.0262      57 -71.2520      58 -85.5161      59 -85.3063      60 -85.6182
      61 -85.6438      62 -85.5214      63 -85.4446      64 -85.6803
```

The point-charge model gives +0.733 eV for the images. Beyond 5.02 Å the 41 far atoms' potentials differ from the model's by +0.125 V, with a scatter of 0.082 V. So E_corr = 0.733 − (−2)(0.125) = +0.983 eV.

E_defect − E_perfect = −737.4779 − (−772.2911) = 34.813 eV.

With the second sampling of k the same atoms gave this.

```
   1 F= -.73740341E+03 E0= -.73740341E+03  d E =-.414257E-32  mag=    -1.0000
```

There the difference is −737.4034 − (−772.1946) = 34.791 eV. The error bar is √(0.022² + 0.163² + 0.014²), which is rounded to 0.17 eV.

Against the pure elements, with E_F = 0, E_f = 34.813 + (0.983) + (−28.335) − (−10.534) + (−2)(4.117) = 9.76 ± 0.17 eV. It becomes 9.76 + (−6.57) − (0.03) = 3.17 eV when fixed by the rival phases.

##### Its transition levels

Its lowest states cross where E_F = (9.76 − (8.81))/1 = 0.95 eV, from −1 to −2.

#### The Cu-on-Si antisite, on site Si2

##### Charge 0

VASP printed this energy after each step of the relaxation, in eV, and then these last iterations.

```
   1 F= -.76935361E+03 E0= -.76935336E+03  d E =-.501002E-03  mag=    -1.0000
   1 F= -.77010244E+03 E0= -.77010193E+03  d E =-.770102E+03  mag=    -1.0006
   2 F= -.76990295E+03 E0= -.76990295E+03  d E =-.769903E+03  mag=    -1.0000
   3 F= -.77038401E+03 E0= -.77038301E+03  d E =-.770384E+03  mag=    -1.0000
   4 F= -.77008150E+03 E0= -.77008122E+03  d E =-.770081E+03  mag=    -1.0000
   5 F= -.77045421E+03 E0= -.77045331E+03  d E =-.770454E+03  mag=    -1.0000
   6 F= -.77031948E+03 E0= -.77031903E+03  d E =-.770319E+03  mag=    -1.0000
   7 F= -.77045211E+03 E0= -.77045095E+03  d E =-.770452E+03  mag=    -1.0000
   8 F= -.77033940E+03 E0= -.77033837E+03  d E =-.770339E+03  mag=    -1.0000
   9 F= -.77046900E+03 E0= -.77046782E+03  d E =-.770469E+03  mag=    -1.0000
  10 F= -.77038061E+03 E0= -.77037981E+03  d E =-.770381E+03  mag=    -1.0000
  11 F= -.77047829E+03 E0= -.77047663E+03  d E =-.770478E+03  mag=    -1.0000
  12 F= -.77046729E+03 E0= -.77046596E+03  d E =-.770467E+03  mag=    -1.0000
  13 F= -.77047824E+03 E0= -.77047697E+03  d E =-.770478E+03  mag=    -1.0000
  14 F= -.77047068E+03 E0= -.77046889E+03  d E =-.770471E+03  mag=    -1.0000
  15 F= -.77047489E+03 E0= -.77047323E+03  d E =-.770475E+03  mag=    -1.0000
  16 F= -.77045290E+03 E0= -.77045104E+03  d E =-.770453E+03  mag=    -1.0000
  17 F= -.77050158E+03 E0= -.77050008E+03  d E =-.770502E+03  mag=    -1.0000
  18 F= -.77046020E+03 E0= -.77045850E+03  d E =-.770460E+03  mag=    -1.0000
  19 F= -.77051535E+03 E0= -.77051367E+03  d E =-.770515E+03  mag=    -1.0000
  20 F= -.77050338E+03 E0= -.77050197E+03  d E =-.770503E+03  mag=    -1.0000
  21 F= -.77050796E+03 E0= -.77050658E+03  d E =-.770508E+03  mag=    -1.0000
  22 F= -.77049207E+03 E0= -.77049069E+03  d E =-.770492E+03  mag=    -1.0000
  23 F= -.77029308E+03 E0= -.77029123E+03  d E =-.770293E+03  mag=    -1.0000
  24 F= -.77046324E+03 E0= -.77046110E+03  d E =-.770463E+03  mag=    -1.0000
  25 F= -.77050724E+03 E0= -.77050563E+03  d E =-.770507E+03  mag=    -1.0000
  26 F= -.77048187E+03 E0= -.77048063E+03  d E =-.770482E+03  mag=    -1.0000
   1 F= -.77051543E+03 E0= -.77051467E+03  d E =-.152211E-02  mag=    -1.0000

       N       E                     dE             d eps       ncg     rms          rms(c)
DAV:   1    -0.770515496667E+03   -0.77052E+03   -0.63765E-03   760   0.272E-01    0.292E-01
DAV:   2    -0.770515446166E+03    0.50501E-04   -0.68273E-04   520   0.154E-01    0.249E-01
DAV:   3    -0.770515428593E+03    0.17573E-04   -0.53656E-04   496   0.787E-02
   1 F= -.77051543E+03 E0= -.77051467E+03  d E =-.152211E-02  mag=    -1.0000

  free  energy   TOTEN  =      -770.51542859 eV
  energy  without entropy=     -770.51390648  energy(sigma->0) =     -770.51466754
```

It started from PET-OMat's structure, with the bonds round one or two ions bent to hold the extra charge, slightly shaken. In 28 steps F fell by 1.16 eV, E0 ended at −770.5147 eV, and the largest force ended at 0.118 eV/Å. The cell's moment is −1.00 μB, against 0.00 without the defect. The relaxation and the second sampling of k took 218 min of wall time on 16 CPU cores.

Its atoms are F 1 to 4, Si 5 to 15, S 16 to 51, Cu 52 to 56 and Ce 57 to 64. These are the relaxed atoms nearest to the defect, and any others that moved far, with the moments that VASP found in their spheres.

| Atom | From the defect (Å) | Offset x, y, z (Å) | Moved (Å) | Moment (μB) |
|---|---|---|---|---|
| Cu52 (the defect's) | 0.00 | 0.00 0.00 0.00 | 0.15 | −0.04 |
| S30 | 2.18 | −1.10 1.84 −0.41 | 0.23 | −0.04 |
| S24 | 2.22 | 0.92 −1.05 −1.72 | 0.14 | −0.02 |
| S23 | 2.24 | −1.24 −1.71 0.75 | 0.20 | −0.01 |
| S19 | 2.33 | 1.43 0.13 1.83 | 0.16 | −0.09 |
| Cu55 | 2.88 | −0.35 −1.06 2.66 | 0.63 | −0.12 |
| Ce59 | 3.36 | −0.13 1.59 −2.96 | 0.20 | −0.99 |
| Ce57 | 3.37 | −3.34 0.04 −0.43 | 0.16 | 1.00 |
| Ce61 | 3.55 | 3.49 −0.22 −0.57 | 0.24 | 0.99 |
| Si8 | 3.58 | 1.70 2.18 2.27 | 0.16 | 0.00 |
| F2 | 3.66 | 0.55 3.16 1.76 | 0.22 | 0.00 |
| S36 | 3.82 | 2.30 −2.91 0.90 | 0.04 | −0.01 |
| Ce62 | 3.96 | −0.03 −3.86 −0.88 | 0.08 | 0.99 |
| S26 | 3.97 | −2.36 −0.34 −3.17 | 0.08 | 0.00 |

These pairs are much closer than any of their kind in the perfect crystal: Cu–Cu at 2.88 Å, Cu–Ce at 3.36 Å, Cu–Ce at 3.37 Å and Cu–Ce at 3.55 Å.

VASP's levels round the last filled one were these, in eV.

```
 spin component 1
 k-point     1 :       0.2300   -0.2720    0.2500
  band No.  band energies     occupation
    214       3.5902      1.00000
    215       3.6243      1.00000
    216       3.7232      1.00000
    217       3.7494      1.00000
    218       3.8414      1.00000
    219       3.9420      0.97734
    220       3.9986      0.02266
    221       4.1290      0.00000
    222       6.3483      0.00000
    223       6.4641      0.00000
    224       6.5556      0.00000
    225       6.5985      0.00000
 spin component 2
 k-point     1 :       0.2300   -0.2720    0.2500
  band No.  band energies     occupation
    215       3.5699      1.00000
    216       3.5842      1.00000
    217       3.6761      1.00000
    218       3.7460      1.00000
    219       3.7886      1.00000
    220       3.8252      1.00000
    221       4.0905      0.00000
    222       6.3582      0.00000
    223       6.4406      0.00000
    224       6.5328      0.00000
    225       6.6299      0.00000
    226       6.6686      0.00000
```

The mean potential at the atoms differs from the perfect cell's so that +0.094 eV is added to each, and the perfect cell's highest filled level, 4.086 eV, is taken away. The shares are from VASP's projections on the atoms.

| Spin | Band | Level (eV) | Filling | Atoms spanned | Largest shares |
|---|---|---|---|---|---|
| up | 219 | −0.05 | 0.98 | 2.4 | Cu54 63%, S38 6%, S32 6% |
| up | 220 | 0.01 | 0.02 | 10.3 | Cu52 19%, Cu53 14%, S24 11% |
| up | 221 | 0.14 | 0.00 | 8.7 | Cu56 19%, Cu55 18%, Cu52 12% |
| down | 220 | −0.17 | 1.00 | 2.8 | Cu54 59%, S22 7%, S32 6% |
| down | 221 | 0.10 | 0.00 | 7.4 | Cu52 25%, S23 18%, S24 12% |

The orbital that holds the hole, or part of it, spans 10.3 atoms and lies near the valence band's edge, so the hole has gone to the band. From this start the defect doesn't localise that carrier, so this isn't counted as a charge state of its own. The carrier is taken as free, which leaves out any weaker binding.

##### Charge −1

VASP printed this energy after each step of the relaxation, in eV, and then these last iterations.

```
   1 F= -.76475210E+03 E0= -.76475210E+03  d E =-.217130E-15  mag=    -2.0000
   1 F= -.76617904E+03 E0= -.76617904E+03  d E =-.766179E+03  mag=    -2.0000
   2 F= -.76564719E+03 E0= -.76564719E+03  d E =-.765647E+03  mag=    -2.0000
   3 F= -.76646579E+03 E0= -.76646579E+03  d E =-.766466E+03  mag=    -2.0000
   4 F= -.76629939E+03 E0= -.76629939E+03  d E =-.766299E+03  mag=    -2.0000
   5 F= -.76656440E+03 E0= -.76656440E+03  d E =-.766564E+03  mag=    -2.0000
   6 F= -.76650007E+03 E0= -.76650007E+03  d E =-.766500E+03  mag=    -2.0000
   7 F= -.76660445E+03 E0= -.76660445E+03  d E =-.766604E+03  mag=    -2.0000
   8 F= -.76662843E+03 E0= -.76662843E+03  d E =-.766628E+03  mag=    -2.0000
   9 F= -.76663922E+03 E0= -.76663922E+03  d E =-.766639E+03  mag=    -2.0000
  10 F= -.76664666E+03 E0= -.76664666E+03  d E =-.766647E+03  mag=    -2.0000
  11 F= -.76665963E+03 E0= -.76665963E+03  d E =-.766660E+03  mag=    -2.0000
  12 F= -.76666432E+03 E0= -.76666432E+03  d E =-.766664E+03  mag=    -2.0000
  13 F= -.76667210E+03 E0= -.76667210E+03  d E =-.766672E+03  mag=    -2.0000
  14 F= -.76667019E+03 E0= -.76667019E+03  d E =-.766670E+03  mag=    -2.0000
  15 F= -.76668024E+03 E0= -.76668024E+03  d E =-.766680E+03  mag=    -2.0000
  16 F= -.76667561E+03 E0= -.76667561E+03  d E =-.766676E+03  mag=    -2.0000
  17 F= -.76668615E+03 E0= -.76668615E+03  d E =-.766686E+03  mag=    -2.0000
  18 F= -.76668132E+03 E0= -.76668132E+03  d E =-.766681E+03  mag=    -2.0000
  19 F= -.76669342E+03 E0= -.76669342E+03  d E =-.766693E+03  mag=    -2.0000
  20 F= -.76668671E+03 E0= -.76668671E+03  d E =-.766687E+03  mag=    -2.0000
  21 F= -.76669614E+03 E0= -.76669614E+03  d E =-.766696E+03  mag=    -2.0000
  22 F= -.76668824E+03 E0= -.76668824E+03  d E =-.766688E+03  mag=    -2.0000
  23 F= -.76669861E+03 E0= -.76669861E+03  d E =-.766699E+03  mag=    -2.0000
  24 F= -.76669092E+03 E0= -.76669092E+03  d E =-.766691E+03  mag=    -2.0000
  25 F= -.76669892E+03 E0= -.76669892E+03  d E =-.766699E+03  mag=    -2.0000
  26 F= -.76668408E+03 E0= -.76668408E+03  d E =-.766684E+03  mag=    -2.0000
   1 F= -.76668684E+03 E0= -.76668684E+03  d E =-.430815E-20  mag=    -2.0000

       N       E                     dE             d eps       ncg     rms          rms(c)
DAV:   1    -0.766686810360E+03   -0.76669E+03   -0.10617E-03   568   0.104E-01    0.473E-02
DAV:   2    -0.766686828996E+03   -0.18636E-04   -0.22372E-04   544   0.674E-02    0.472E-02
DAV:   3    -0.766686837853E+03   -0.88571E-05   -0.10853E-04   520   0.468E-02
   1 F= -.76668684E+03 E0= -.76668684E+03  d E =-.430815E-20  mag=    -2.0000

  free  energy   TOTEN  =      -766.68683785 eV
  energy  without entropy=     -766.68683785  energy(sigma->0) =     -766.68683785
```

It has 2 holes more than the nominal charges would give. It started from the perfect crystal's positions, with the bonds round one or two ions bent to hold the extra charge, slightly shaken. In 28 steps F fell by 1.93 eV, E0 ended at −766.6868 eV, and the largest force ended at 0.206 eV/Å. The cell's moment is −2.00 μB, against 0.00 without the defect. The relaxation and the second sampling of k took 231 min of wall time on 16 CPU cores.

Its atoms are F 1 to 4, Si 5 to 15, S 16 to 51, Cu 52 to 56 and Ce 57 to 64. These are the relaxed atoms nearest to the defect, and any others that moved far, with the moments that VASP found in their spheres.

| Atom | From the defect (Å) | Offset x, y, z (Å) | Moved (Å) | Moment (μB) |
|---|---|---|---|---|
| Cu52 (the defect's) | 0.00 | 0.00 0.00 0.00 | 0.14 | −0.40 |
| S30 | 2.19 | −1.06 1.79 −0.68 | 0.11 | −0.20 |
| S24 | 2.24 | 0.90 −0.81 −1.88 | 0.11 | −0.20 |
| S23 | 2.28 | −1.49 −1.55 0.75 | 0.15 | −0.20 |
| S19 | 2.33 | 1.45 0.14 1.81 | 0.32 | −0.09 |
| Cu55 | 2.82 | −0.45 −0.95 2.62 | 0.52 | −0.21 |
| Ce57 | 3.42 | −3.36 0.14 −0.63 | 0.17 | 0.99 |
| Si8 | 3.46 | 1.61 2.22 2.11 | 0.19 | 0.00 |
| Ce61 | 3.49 | 3.42 0.10 −0.66 | 0.13 | 1.00 |
| F2 | 3.53 | 0.39 3.13 1.60 | 0.32 | 0.00 |
| S36 | 3.65 | 2.25 −2.77 0.77 | 0.04 | 0.00 |
| Ce59 | 3.69 | −0.16 1.72 −3.26 | 0.07 | −1.00 |
| Ce62 | 3.73 | −0.17 −3.60 −0.98 | 0.12 | 1.00 |
| S26 | 4.18 | −2.42 −0.22 −3.39 | 0.02 | 0.00 |

These pairs are much closer than any of their kind in the perfect crystal: Cu–Cu at 2.82 Å, Cu–Ce at 3.42 Å, Cu–Ce at 3.49 Å and Cu–Ce at 3.69 Å.

VASP's levels round the last filled one were these, in eV.

```
 spin component 1
 k-point     1 :       0.2300   -0.2720    0.2500
  band No.  band energies     occupation
    214       3.7368      1.00000
    215       3.8507      1.00000
    216       3.9108      1.00000
    217       3.9486      1.00000
    218       3.9873      1.00000
    219       4.0191      1.00000
    220       4.2896      0.00000
    221       4.3965      0.00000
    222       6.3230      0.00000
    223       6.4483      0.00000
    224       6.5556      0.00000
    225       6.5977      0.00000
 spin component 2
 k-point     1 :       0.2300   -0.2720    0.2500
  band No.  band energies     occupation
    216       3.7853      1.00000
    217       3.8398      1.00000
    218       3.9009      1.00000
    219       3.9245      1.00000
    220       3.9528      1.00000
    221       4.0054      1.00000
    222       6.2979      0.00000
    223       6.3763      0.00000
    224       6.5134      0.00000
    225       6.6058      0.00000
    226       6.6332      0.00000
    227       6.7534      0.00000
```

The mean potential at the atoms differs from the perfect cell's so that +0.056 eV is added to each, and the perfect cell's highest filled level, 4.086 eV, is taken away. The shares are from VASP's projections on the atoms.

| Spin | Band | Level (eV) | Filling | Atoms spanned | Largest shares |
|---|---|---|---|---|---|
| up | 219 | −0.01 | 1.00 | 3.2 | Cu53 55%, Cu54 9%, S41 6% |
| up | 220 | 0.26 | 0.00 | 5.7 | Cu52 34%, S30 17%, S24 14% |
| up | 221 | 0.37 | 0.00 | 7.9 | Cu52 22%, Cu55 20%, S23 12% |
| down | 221 | −0.03 | 1.00 | 3.1 | Cu53 54%, Cu54 11%, S41 6% |
| down | 222 | 2.27 | 0.00 | 8.6 | Ce60 28%, Ce64 16%, Ce62 5% |

VASP's potentials at the atoms were these, in eV.

```
       1 -81.0227       2 -80.9307       3 -81.0786       4 -81.0333       5 -88.8072
       6 -89.0049       7 -88.7583       8 -89.1729       9 -89.3249      10 -88.8536
      11 -88.8468      12 -88.9680      13 -88.7528      14 -89.2847      15 -89.3597
      16 -90.6619      17 -90.5410      18 -90.5360      19 -90.2594      20 -90.0485
      21 -89.5973      22 -89.6931      23 -89.4796      24 -89.3679      25 -89.5154
      26 -89.4050      27 -89.8221      28 -89.5565      29 -89.6410      30 -89.1123
      31 -89.6799      32 -89.6448      33 -89.6578      34 -90.6590      35 -90.5211
      36 -90.5667      37 -90.4700      38 -90.0359      39 -89.5715      40 -89.7785
      41 -89.8949      42 -89.6464      43 -89.4563      44 -89.4388      45 -89.8185
      46 -89.5423      47 -89.6781      48 -89.5549      49 -89.6356      50 -89.7358
      51 -89.7101      52 -72.6473      53 -70.9574      54 -70.9993      55 -71.7392
      56 -71.3366      57 -85.0389      58 -85.3443      59 -85.0401      60 -85.5427
      61 -85.4305      62 -85.3462      63 -85.3360      64 -85.4884
```

The point-charge model gives +0.183 eV for the images. Beyond 5.02 Å the 43 far atoms' potentials differ from the model's by +0.036 V, with a scatter of 0.077 V. So E_corr = 0.183 − (−1)(0.036) = +0.219 eV.

E_defect − E_perfect = −766.6868 − (−772.2911) = 5.604 eV.

With the second sampling of k the same atoms gave this.

```
   1 F= -.76660577E+03 E0= -.76660577E+03  d E =-.826562E-11  mag=    -0.0000
```

There the difference is −766.6058 − (−772.1946) = 5.589 eV. The error bar is √(0.015² + 0.077² + 0.018²), which is rounded to 0.08 eV.

Against the pure elements, with E_F = 0, E_f = 5.604 + (0.219) − (−10.534) + (−8.703) + (−1)(4.117) = 3.54 ± 0.08 eV. It becomes 3.54 − (0.03) + (−0.18) = 3.33 eV when fixed by the rival phases.

##### Charge −2

VASP printed this energy after each step of the relaxation, in eV, and then these last iterations.

```
   1 F= -.75999019E+03 E0= -.75999019E+03  d E =-.307689E-15  mag=    -1.0000
   1 F= -.76183078E+03 E0= -.76183078E+03  d E =-.761831E+03  mag=    -1.0000
   2 F= -.76182541E+03 E0= -.76182541E+03  d E =-.761825E+03  mag=    -1.0000
   3 F= -.76216577E+03 E0= -.76216577E+03  d E =-.762166E+03  mag=    -1.0000
   4 F= -.76194612E+03 E0= -.76194612E+03  d E =-.761946E+03  mag=    -1.0000
   5 F= -.76234709E+03 E0= -.76234709E+03  d E =-.762347E+03  mag=    -1.0000
   6 F= -.76241176E+03 E0= -.76241176E+03  d E =-.762412E+03  mag=    -1.0000
   7 F= -.76237507E+03 E0= -.76237507E+03  d E =-.762375E+03  mag=    -1.0000
   8 F= -.76247941E+03 E0= -.76247941E+03  d E =-.762479E+03  mag=    -1.0000
   9 F= -.76240855E+03 E0= -.76240855E+03  d E =-.762409E+03  mag=    -1.0000
  10 F= -.76250469E+03 E0= -.76250469E+03  d E =-.762505E+03  mag=    -1.0000
  11 F= -.76248993E+03 E0= -.76248993E+03  d E =-.762490E+03  mag=    -1.0000
  12 F= -.76251412E+03 E0= -.76251412E+03  d E =-.762514E+03  mag=    -1.0000
  13 F= -.76250458E+03 E0= -.76250458E+03  d E =-.762505E+03  mag=    -1.0000
  14 F= -.76251951E+03 E0= -.76251951E+03  d E =-.762520E+03  mag=    -1.0000
  15 F= -.76250763E+03 E0= -.76250763E+03  d E =-.762508E+03  mag=    -1.0000
  16 F= -.76252366E+03 E0= -.76252366E+03  d E =-.762524E+03  mag=    -1.0000
  17 F= -.76251104E+03 E0= -.76251104E+03  d E =-.762511E+03  mag=    -1.0000
  18 F= -.76252915E+03 E0= -.76252915E+03  d E =-.762529E+03  mag=    -1.0000
  19 F= -.76251293E+03 E0= -.76251293E+03  d E =-.762513E+03  mag=    -1.0000
  20 F= -.76252898E+03 E0= -.76252898E+03  d E =-.762529E+03  mag=    -1.0000
  21 F= -.76250583E+03 E0= -.76250583E+03  d E =-.762506E+03  mag=    -1.0000
  22 F= -.76253182E+03 E0= -.76253182E+03  d E =-.762532E+03  mag=    -1.0000
  23 F= -.76252572E+03 E0= -.76252572E+03  d E =-.762526E+03  mag=    -1.0000
  24 F= -.76253307E+03 E0= -.76253307E+03  d E =-.762533E+03  mag=    -1.0000
  25 F= -.76252718E+03 E0= -.76252718E+03  d E =-.762527E+03  mag=    -1.0000
   1 F= -.76252920E+03 E0= -.76252920E+03  d E =-.849419E-19  mag=    -1.0000

       N       E                     dE             d eps       ncg     rms          rms(c)
DAV:   1    -0.762529164543E+03   -0.76253E+03   -0.71995E-04   560   0.140E-01    0.336E-02
DAV:   2    -0.762529185259E+03   -0.20716E-04   -0.22268E-04   504   0.663E-02    0.290E-02
DAV:   3    -0.762529197299E+03   -0.12040E-04   -0.12505E-04   496   0.453E-02
   1 F= -.76252920E+03 E0= -.76252920E+03  d E =-.849419E-19  mag=    -1.0000

  free  energy   TOTEN  =      -762.52919730 eV
  energy  without entropy=     -762.52919730  energy(sigma->0) =     -762.52919730
```

It has 1 hole more than the nominal charges would give. It started from the perfect crystal's positions, with the bonds round one or two ions bent to hold the extra charge, slightly shaken. In 27 steps F fell by 2.54 eV, E0 ended at −762.5292 eV, and the largest force ended at 0.191 eV/Å. The cell's moment is −1.00 μB, against 0.00 without the defect. The relaxation and the second sampling of k took 188 min of wall time on 16 CPU cores.

Its atoms are F 1 to 4, Si 5 to 15, S 16 to 51, Cu 52 to 56 and Ce 57 to 64. These are the relaxed atoms nearest to the defect, and any others that moved far, with the moments that VASP found in their spheres.

| Atom | From the defect (Å) | Offset x, y, z (Å) | Moved (Å) | Moment (μB) |
|---|---|---|---|---|
| Cu52 (the defect's) | 0.00 | 0.00 0.00 0.00 | 0.09 | −0.22 |
| S30 | 2.24 | −1.08 1.90 −0.48 | 0.16 | −0.03 |
| S24 | 2.26 | 1.03 −0.94 −1.78 | 0.22 | −0.05 |
| S23 | 2.29 | −1.46 −1.56 0.82 | 0.10 | −0.15 |
| S19 | 2.35 | 1.40 0.15 1.88 | 0.21 | −0.07 |
| Cu55 | 2.91 | −0.46 −0.98 2.70 | 0.54 | −0.17 |
| Ce57 | 3.33 | −3.29 0.22 −0.40 | 0.26 | 0.99 |
| Ce59 | 3.38 | −0.13 1.58 −2.98 | 0.24 | −1.00 |
| Ce61 | 3.45 | 3.41 0.01 −0.49 | 0.18 | 0.99 |
| Si8 | 3.57 | 1.67 2.19 2.27 | 0.18 | 0.00 |
| Ce62 | 3.63 | −0.12 −3.53 −0.84 | 0.22 | 1.00 |
| F2 | 3.68 | 0.51 3.18 1.78 | 0.25 | 0.00 |
| S36 | 3.71 | 2.28 −2.78 0.92 | 0.07 | 0.00 |
| S26 | 4.02 | −2.45 −0.27 −3.18 | 0.09 | 0.00 |

These pairs are much closer than any of their kind in the perfect crystal: Cu–Cu at 2.91 Å, Cu–Ce at 3.33 Å, Cu–Ce at 3.38 Å and Cu–Ce at 3.45 Å.

VASP's levels round the last filled one were these, in eV.

```
 spin component 1
 k-point     1 :       0.2300   -0.2720    0.2500
  band No.  band energies     occupation
    215       3.8549      1.00000
    216       3.8895      1.00000
    217       3.9196      1.00000
    218       3.9738      1.00000
    219       4.1173      1.00000
    220       4.1973      1.00000
    221       4.5305      0.00000
    222       6.2845      0.00000
    223       6.4327      0.00000
    224       6.5575      0.00000
    225       6.6047      0.00000
    226       6.6518      0.00000
 spin component 2
 k-point     1 :       0.2300   -0.2720    0.2500
  band No.  band energies     occupation
    216       3.8715      1.00000
    217       3.9081      1.00000
    218       3.9364      1.00000
    219       3.9949      1.00000
    220       4.0799      1.00000
    221       4.1172      1.00000
    222       6.2665      0.00000
    223       6.3532      0.00000
    224       6.4946      0.00000
    225       6.5975      0.00000
    226       6.6345      0.00000
    227       6.7618      0.00000
```

The mean potential at the atoms differs from the perfect cell's so that +0.040 eV is added to each, and the perfect cell's highest filled level, 4.086 eV, is taken away. The shares are from VASP's projections on the atoms.

| Spin | Band | Level (eV) | Filling | Atoms spanned | Largest shares |
|---|---|---|---|---|---|
| up | 220 | 0.15 | 1.00 | 7.3 | Cu52 29%, Cu55 16%, S30 8% |
| up | 221 | 0.48 | 0.00 | 6.4 | Cu52 27%, Cu55 22%, S23 14% |
| down | 221 | 0.07 | 1.00 | 8.6 | Cu56 20%, Cu52 17%, Cu55 15% |
| down | 222 | 2.22 | 0.00 | 8.6 | Ce64 27%, Ce60 15%, Ce58 7% |

VASP's potentials at the atoms were these, in eV.

```
       1 -81.0963       2 -80.8495       3 -81.1671       4 -81.1494       5 -88.9105
       6 -88.9965       7 -88.7766       8 -89.0642       9 -89.3888      10 -88.8777
      11 -88.9261      12 -88.9634      13 -88.7685      14 -89.3469      15 -89.4322
      16 -90.6981      17 -90.4988      18 -90.5820      19 -90.0609      20 -90.0130
      21 -89.5641      22 -89.7835      23 -89.3447      24 -88.9450      25 -89.5333
      26 -89.3922      27 -89.7698      28 -89.5452      29 -89.7182      30 -88.5294
      31 -89.7039      32 -89.6730      33 -89.6851      34 -90.7129      35 -90.5738
      36 -90.6755      37 -90.5815      38 -90.0434      39 -89.6055      40 -89.7087
      41 -89.9751      42 -89.7147      43 -89.5404      44 -89.4499      45 -89.7725
      46 -89.5299      47 -89.6339      48 -89.5884      49 -89.5922      50 -89.6001
      51 -89.7779      52 -71.7800      53 -70.9947      54 -71.0549      55 -71.5383
      56 -71.1680      57 -84.9061      58 -85.3771      59 -84.8719      60 -85.5201
      61 -85.3351      62 -85.2378      63 -85.3272      64 -85.5541
```

The point-charge model gives +0.733 eV for the images. Beyond 5.02 Å the 43 far atoms' potentials differ from the model's by +0.005 V, with a scatter of 0.062 V. So E_corr = 0.733 − (−2)(0.005) = +0.744 eV.

E_defect − E_perfect = −762.5292 − (−772.2911) = 9.762 eV.

With the second sampling of k the same atoms gave this.

```
   1 F= -.76246148E+03 E0= -.76246148E+03  d E =-.903184E-24  mag=    -1.0000
```

There the difference is −762.4615 − (−772.1946) = 9.733 eV. The error bar is √(0.029² + 0.123² + 0.010²), which is rounded to 0.13 eV.

Against the pure elements, with E_F = 0, E_f = 9.762 + (0.744) − (−10.534) + (−8.703) + (−2)(4.117) = 4.10 ± 0.13 eV. It becomes 4.10 − (0.03) + (−0.18) = 3.90 eV when fixed by the rival phases.

##### Charge −3

VASP printed this energy after each step of the relaxation, in eV, and then these last iterations.

```
   1 F= -.75568768E+03 E0= -.75568768E+03  d E =-.770217E-43  mag=    -0.0000
   1 F= -.75747101E+03 E0= -.75747101E+03  d E =-.757471E+03  mag=    -0.0000
   2 F= -.75749900E+03 E0= -.75749900E+03  d E =-.757499E+03  mag=     0.0000
   3 F= -.75771288E+03 E0= -.75771288E+03  d E =-.757713E+03  mag=     0.0000
   4 F= -.75771759E+03 E0= -.75771759E+03  d E =-.757718E+03  mag=     0.0000
   5 F= -.75780097E+03 E0= -.75780097E+03  d E =-.757801E+03  mag=     0.0000
   6 F= -.75776928E+03 E0= -.75776928E+03  d E =-.757769E+03  mag=    -0.0000
   7 F= -.75792304E+03 E0= -.75792304E+03  d E =-.757923E+03  mag=    -0.0000
   8 F= -.75790202E+03 E0= -.75790202E+03  d E =-.757902E+03  mag=    -0.0000
   9 F= -.75795558E+03 E0= -.75795558E+03  d E =-.757956E+03  mag=    -0.0000
  10 F= -.75798033E+03 E0= -.75798033E+03  d E =-.757980E+03  mag=    -0.0000
  11 F= -.75797992E+03 E0= -.75797992E+03  d E =-.757980E+03  mag=     0.0000
  12 F= -.75799053E+03 E0= -.75799053E+03  d E =-.757991E+03  mag=    -0.0000
  13 F= -.75798075E+03 E0= -.75798075E+03  d E =-.757981E+03  mag=    -0.0000
  14 F= -.75800026E+03 E0= -.75800026E+03  d E =-.758000E+03  mag=     0.0000
  15 F= -.75798860E+03 E0= -.75798860E+03  d E =-.757989E+03  mag=    -0.0000
  16 F= -.75800432E+03 E0= -.75800432E+03  d E =-.758004E+03  mag=     0.0000
  17 F= -.75798917E+03 E0= -.75798917E+03  d E =-.757989E+03  mag=    -0.0000
  18 F= -.75800622E+03 E0= -.75800622E+03  d E =-.758006E+03  mag=    -0.0000
  19 F= -.75798803E+03 E0= -.75798803E+03  d E =-.757988E+03  mag=     0.0000
  20 F= -.75800811E+03 E0= -.75800811E+03  d E =-.758008E+03  mag=     0.0000
  21 F= -.75798144E+03 E0= -.75798144E+03  d E =-.757981E+03  mag=     0.0000
  22 F= -.75800878E+03 E0= -.75800878E+03  d E =-.758009E+03  mag=     0.0000
  23 F= -.75800594E+03 E0= -.75800594E+03  d E =-.758006E+03  mag=     0.0000
   1 F= -.75800741E+03 E0= -.75800741E+03  d E =-.416315E-39  mag=     0.0000

       N       E                     dE             d eps       ncg     rms          rms(c)
DAV:   1    -0.758007382673E+03   -0.75801E+03   -0.56381E-04   568   0.114E-01    0.174E-02
DAV:   2    -0.758007403072E+03   -0.20399E-04   -0.20303E-04   528   0.637E-02    0.232E-02
DAV:   3    -0.758007411688E+03   -0.86156E-05   -0.91301E-05   496   0.371E-02
   1 F= -.75800741E+03 E0= -.75800741E+03  d E =-.416315E-39  mag=     0.0000

  free  energy   TOTEN  =      -758.00741169 eV
  energy  without entropy=     -758.00741169  energy(sigma->0) =     -758.00741169
```

At this charge every ion could keep its nominal one. It started from the perfect crystal's positions, slightly shaken. In 25 steps F fell by 2.32 eV, E0 ended at −758.0074 eV, and the largest force ended at 0.229 eV/Å. The cell's moment is 0.00 μB, against 0.00 without the defect. The relaxation and the second sampling of k took 261 min of wall time on 16 CPU cores.

Its atoms are F 1 to 4, Si 5 to 15, S 16 to 51, Cu 52 to 56 and Ce 57 to 64. These are the relaxed atoms nearest to the defect, and any others that moved far, with the moments that VASP found in their spheres.

| Atom | From the defect (Å) | Offset x, y, z (Å) | Moved (Å) | Moment (μB) |
|---|---|---|---|---|
| Cu52 (the defect's) | 0.00 | 0.00 0.00 0.00 | 0.10 | −0.01 |
| S30 | 2.25 | −0.98 1.98 −0.45 | 0.19 | 0.00 |
| S24 | 2.27 | 1.15 −0.88 −1.75 | 0.26 | −0.01 |
| S23 | 2.32 | −1.52 −1.49 0.91 | 0.18 | −0.01 |
| S19 | 2.43 | 1.49 0.19 1.91 | 0.20 | 0.00 |
| Cu55 | 2.96 | −0.39 −0.94 2.78 | 0.54 | 0.00 |
| Ce57 | 3.20 | −3.17 0.30 −0.33 | 0.35 | 1.00 |
| Ce59 | 3.32 | −0.03 1.58 −2.92 | 0.28 | −1.00 |
| Ce62 | 3.40 | −0.09 −3.32 −0.73 | 0.40 | 1.00 |
| Ce61 | 3.46 | 3.44 0.13 −0.37 | 0.20 | 1.00 |
| Si8 | 3.65 | 1.78 2.21 2.30 | 0.16 | 0.00 |
| S36 | 3.74 | 2.39 −2.70 1.00 | 0.14 | 0.00 |
| F2 | 3.75 | 0.60 3.21 1.84 | 0.25 | 0.00 |
| S26 | 3.94 | −2.39 −0.22 −3.13 | 0.09 | 0.00 |

These pairs are much closer than any of their kind in the perfect crystal: Cu–Cu at 2.96 Å, Cu–Ce at 3.20 Å, Cu–Ce at 3.32 Å and Cu–Ce at 3.40 Å.

VASP's levels round the last filled one were these, in eV.

```
 spin component 1
 k-point     1 :       0.2300   -0.2720    0.2500
  band No.  band energies     occupation
    216       3.9466      1.00000
    217       4.0016      1.00000
    218       4.0786      1.00000
    219       4.2607      1.00000
    220       4.3999      1.00000
    221       4.5145      1.00000
    222       6.2463      0.00000
    223       6.4062      0.00000
    224       6.5138      0.00000
    225       6.5972      0.00000
    226       6.6453      0.00000
    227       6.7691      0.00000
 spin component 2
 k-point     1 :       0.2300   -0.2720    0.2500
  band No.  band energies     occupation
    216       3.9449      1.00000
    217       4.0013      1.00000
    218       4.0705      1.00000
    219       4.2590      1.00000
    220       4.3969      1.00000
    221       4.5142      1.00000
    222       6.2085      0.00000
    223       6.3220      0.00000
    224       6.4944      0.00000
    225       6.5661      0.00000
    226       6.6289      0.00000
    227       6.7425      0.00000
```

The mean potential at the atoms differs from the perfect cell's so that +0.020 eV is added to each, and the perfect cell's highest filled level, 4.086 eV, is taken away. The shares are from VASP's projections on the atoms.

| Spin | Band | Level (eV) | Filling | Atoms spanned | Largest shares |
|---|---|---|---|---|---|
| up | 219 | 0.19 | 1.00 | 5.2 | Cu52 39%, Cu55 13%, S30 10% |
| up | 220 | 0.33 | 1.00 | 4.4 | Cu55 35%, Cu52 30%, S23 9% |
| up | 221 | 0.45 | 1.00 | 5.8 | Cu55 30%, Cu52 24%, S23 11% |
| up | 222 | 2.18 | 0.00 | 8.8 | Ce58 27%, Ce64 14%, Ce62 9% |
| down | 219 | 0.19 | 1.00 | 5.3 | Cu52 38%, Cu55 13%, S30 10% |
| down | 220 | 0.33 | 1.00 | 4.4 | Cu55 35%, Cu52 29%, S23 9% |
| down | 221 | 0.45 | 1.00 | 5.8 | Cu55 30%, Cu52 23%, S23 11% |
| down | 222 | 2.14 | 0.00 | 6.8 | Ce64 34%, Ce60 12%, Ce58 7% |

VASP's potentials at the atoms were these, in eV.

```
       1 -81.1387       2 -80.7625       3 -81.2452       4 -81.1932       5 -88.9400
       6 -89.0424       7 -88.8309       8 -88.9466       9 -89.4417      10 -88.9014
      11 -88.9489      12 -89.0348      13 -88.7669      14 -89.3974      15 -89.4776
      16 -90.7481      17 -90.4297      18 -90.5810      19 -89.7458      20 -90.0479
      21 -89.5994      22 -89.8475      23 -88.8631      24 -88.9029      25 -89.5646
      26 -89.3764      27 -89.7667      28 -89.6013      29 -89.7083      30 -88.4183
      31 -89.7565      32 -89.7196      33 -89.7164      34 -90.7734      35 -90.6301
      36 -90.6811      37 -90.6037      38 -90.1411      39 -89.5714      40 -89.6279
      41 -90.0128      42 -89.7057      43 -89.5487      44 -89.4452      45 -89.8003
      46 -89.5443      47 -89.6640      48 -89.5890      49 -89.6488      50 -89.4607
      51 -89.8487      52 -71.0503      53 -71.0500      54 -71.1640      55 -70.7948
      56 -71.0022      57 -84.6320      58 -85.4013      59 -84.7850      60 -85.5315
      61 -85.2406      62 -85.1744      63 -85.3210      64 -85.5948
```

The point-charge model gives +1.650 eV for the images. Beyond 5.02 Å the 43 far atoms' potentials differ from the model's by −0.026 V, with a scatter of 0.075 V. So E_corr = 1.650 − (−3)(−0.026) = +1.571 eV.

E_defect − E_perfect = −758.0074 − (−772.2911) = 14.284 eV.

With the second sampling of k the same atoms gave this.

```
   1 F= -.75789280E+03 E0= -.75789280E+03  d E =-.129358E-27  mag=    -0.0000
```

There the difference is −757.8928 − (−772.1946) = 14.302 eV. The error bar is √(0.018² + 0.226² + 0.007²), which is rounded to 0.23 eV.

Against the pure elements, with E_F = 0, E_f = 14.284 + (1.571) − (−10.534) + (−8.703) + (−3)(4.117) = 5.33 ± 0.23 eV. It becomes 5.33 − (0.03) + (−0.18) = 5.13 eV when fixed by the rival phases.

##### Its transition levels

Its lowest states cross where E_F = (4.10 − (3.54))/1 = 0.56 eV, from −1 to −2 and E_F = (5.33 − (4.10))/1 = 1.23 eV, from −2 to −3.

#### The Si vacancy, on site Si2

##### Charge −1

VASP printed this energy after each step of the relaxation, in eV, and then these last iterations.

```
   1 F= -.75277469E+03 E0= -.75277469E+03  d E =-.465002E-23  mag=    -3.0000
   1 F= -.75380974E+03 E0= -.75380973E+03  d E =-.753810E+03  mag=    -3.0000
   2 F= -.75382965E+03 E0= -.75382965E+03  d E =-.753830E+03  mag=    -3.0000
   3 F= -.75422888E+03 E0= -.75422888E+03  d E =-.754229E+03  mag=    -3.0000
   4 F= -.75405905E+03 E0= -.75405905E+03  d E =-.754059E+03  mag=    -3.0000
   5 F= -.75436482E+03 E0= -.75436482E+03  d E =-.754365E+03  mag=    -3.0000
   6 F= -.75444975E+03 E0= -.75444975E+03  d E =-.754450E+03  mag=    -3.0000
   7 F= -.75438860E+03 E0= -.75438860E+03  d E =-.754389E+03  mag=    -3.0000
   8 F= -.75448173E+03 E0= -.75448173E+03  d E =-.754482E+03  mag=    -3.0000
   9 F= -.75443054E+03 E0= -.75443054E+03  d E =-.754431E+03  mag=    -3.0000
  10 F= -.75448858E+03 E0= -.75448858E+03  d E =-.754489E+03  mag=    -3.0000
  11 F= -.75447303E+03 E0= -.75447303E+03  d E =-.754473E+03  mag=    -3.0000
  12 F= -.75449231E+03 E0= -.75449231E+03  d E =-.754492E+03  mag=    -3.0000
  13 F= -.75448504E+03 E0= -.75448504E+03  d E =-.754485E+03  mag=    -3.0000
  14 F= -.75449972E+03 E0= -.75449972E+03  d E =-.754500E+03  mag=    -3.0000
  15 F= -.75448924E+03 E0= -.75448924E+03  d E =-.754489E+03  mag=    -3.0000
  16 F= -.75450080E+03 E0= -.75450080E+03  d E =-.754501E+03  mag=    -3.0000
  17 F= -.75448904E+03 E0= -.75448904E+03  d E =-.754489E+03  mag=    -3.0000
  18 F= -.75450270E+03 E0= -.75450270E+03  d E =-.754503E+03  mag=    -3.0000
  19 F= -.75448238E+03 E0= -.75448238E+03  d E =-.754482E+03  mag=    -3.0000
  20 F= -.75450925E+03 E0= -.75450925E+03  d E =-.754509E+03  mag=    -3.0000
  21 F= -.75450009E+03 E0= -.75450009E+03  d E =-.754500E+03  mag=    -3.0000
  22 F= -.75450917E+03 E0= -.75450917E+03  d E =-.754509E+03  mag=    -3.0000
  23 F= -.75450456E+03 E0= -.75450456E+03  d E =-.754505E+03  mag=    -3.0000
  24 F= -.75451034E+03 E0= -.75451034E+03  d E =-.754510E+03  mag=    -3.0000
  25 F= -.75450196E+03 E0= -.75450196E+03  d E =-.754502E+03  mag=    -3.0000
  26 F= -.75451054E+03 E0= -.75451054E+03  d E =-.754511E+03  mag=    -3.0000
  27 F= -.75449642E+03 E0= -.75449642E+03  d E =-.754496E+03  mag=    -3.0000
   1 F= -.75449821E+03 E0= -.75449821E+03  d E =-.665845E-12  mag=    -3.0000

       N       E                     dE             d eps       ncg     rms          rms(c)
DAV:   1    -0.754498185091E+03   -0.75450E+03   -0.50896E-04   552   0.870E-02    0.315E-02
DAV:   2    -0.754498200175E+03   -0.15084E-04   -0.16369E-04   512   0.673E-02    0.251E-02
DAV:   3    -0.754498208716E+03   -0.85411E-05   -0.92513E-05   480   0.340E-02
   1 F= -.75449821E+03 E0= -.75449821E+03  d E =-.665845E-12  mag=    -3.0000

  free  energy   TOTEN  =      -754.49820872 eV
  energy  without entropy=     -754.49820872  energy(sigma->0) =     -754.49820872
```

It started from the perfect crystal's positions, with the bonds round one or two ions bent to hold the extra charge, slightly shaken. In 29 steps F fell by 1.72 eV, E0 ended at −754.4982 eV, and the largest force ended at 0.191 eV/Å. The cell's moment is −3.00 μB, against 0.00 without the defect. The relaxation and the second sampling of k took 237 min of wall time on 16 CPU cores.

Its atoms are F 1 to 4, Si 5 to 15, S 16 to 51, Cu 52 to 55 and Ce 56 to 63. These are the relaxed atoms nearest to the defect, and any others that moved far, with the moments that VASP found in their spheres.

| Atom | From the defect (Å) | Offset x, y, z (Å) | Moved (Å) | Moment (μB) |
|---|---|---|---|---|
| S30 | 1.66 | −0.77 1.39 −0.51 | 0.44 | −0.42 |
| S23 | 1.98 | −1.14 −1.46 0.70 | 0.21 | −0.44 |
| S24 | 2.16 | 0.93 −0.82 −1.77 | 0.12 | −0.39 |
| S19 | 2.42 | 1.56 0.22 1.84 | 0.23 | −0.15 |
| Cu54 | 2.77 | −0.26 −0.89 2.61 | 0.68 | −0.30 |
| Ce56 | 3.30 | −3.25 0.04 −0.56 | 0.21 | 1.00 |
| Ce60 | 3.46 | 3.41 0.12 −0.54 | 0.23 | 1.00 |
| Ce58 | 3.54 | −0.07 1.64 −3.13 | 0.14 | −0.99 |
| Si8 | 3.57 | 1.67 2.26 2.19 | 0.18 | 0.01 |
| F2 | 3.65 | 0.49 3.21 1.67 | 0.26 | 0.00 |
| Ce61 | 3.71 | −0.01 −3.59 −0.93 | 0.15 | 1.00 |
| S36 | 3.73 | 2.35 −2.77 0.84 | 0.05 | 0.00 |
| S26 | 4.11 | −2.35 −0.24 −3.36 | 0.08 | 0.00 |
| S32 | 4.24 | −3.23 2.40 1.32 | 0.17 | −0.01 |

VASP's levels round the last filled one were these, in eV.

```
 spin component 1
 k-point     1 :       0.2300   -0.2720    0.2500
  band No.  band energies     occupation
    208       3.5096      1.00000
    209       3.6022      1.00000
    210       3.7182      1.00000
    211       3.8202      1.00000
    212       3.8305      1.00000
    213       3.8820      1.00000
    214       4.0950      0.00000
    215       4.6081      0.00000
    216       4.9619      0.00000
    217       6.2224      0.00000
    218       6.3396      0.00000
    219       6.4660      0.00000
 spin component 2
 k-point     1 :       0.2300   -0.2720    0.2500
  band No.  band energies     occupation
    211       3.5344      1.00000
    212       3.6643      1.00000
    213       3.7155      1.00000
    214       3.8012      1.00000
    215       3.8129      1.00000
    216       3.8719      1.00000
    217       6.1614      0.00000
    218       6.2624      0.00000
    219       6.4173      0.00000
    220       6.5018      0.00000
    221       6.5424      0.00000
    222       6.6324      0.00000
```

The mean potential at the atoms differs from the perfect cell's so that +0.174 eV is added to each, and the perfect cell's highest filled level, 4.086 eV, is taken away. The shares are from VASP's projections on the atoms.

| Spin | Band | Level (eV) | Filling | Atoms spanned | Largest shares |
|---|---|---|---|---|---|
| up | 213 | −0.03 | 1.00 | 2.8 | Cu52 58%, Cu53 11%, S51 6% |
| up | 214 | 0.18 | 0.00 | 6.3 | Cu54 31%, Cu55 15%, S19 14% |
| up | 215 | 0.70 | 0.00 | 5 | S23 37%, S24 20%, Cu54 12% |
| up | 216 | 1.05 | 0.00 | 3.6 | S30 46%, S24 24%, S23 8% |
| down | 216 | −0.04 | 1.00 | 2.8 | Cu52 58%, Cu53 11%, S51 6% |
| down | 217 | 2.25 | 0.00 | 5.7 | Ce59 39%, Ce63 11%, Ce61 5% |

The orbital that holds the hole, or part of it, spans 6.3 atoms and lies near the valence band's edge, so the hole has gone to the band. From this start the defect doesn't localise that carrier, so this isn't counted as a charge state of its own. The carrier is taken as free, which leaves out any weaker binding.

##### Charge −2

VASP printed this energy after each step of the relaxation, in eV, and then these last iterations.

```
   1 F= -.74842074E+03 E0= -.74842074E+03  d E =-.108154E-24  mag=    -0.0000
   1 F= -.74971666E+03 E0= -.74971666E+03  d E =-.749717E+03  mag=    -0.0000
   2 F= -.74969508E+03 E0= -.74969508E+03  d E =-.749695E+03  mag=     0.0000
   3 F= -.74995862E+03 E0= -.74995862E+03  d E =-.749959E+03  mag=    -0.0000
   4 F= -.75020263E+03 E0= -.75020263E+03  d E =-.750203E+03  mag=     0.0000
   5 F= -.75021992E+03 E0= -.75021992E+03  d E =-.750220E+03  mag=     0.0000
   6 F= -.75034046E+03 E0= -.75034046E+03  d E =-.750340E+03  mag=     0.0000
   7 F= -.75029012E+03 E0= -.75029012E+03  d E =-.750290E+03  mag=     0.0000
   8 F= -.75040890E+03 E0= -.75040890E+03  d E =-.750409E+03  mag=     0.0000
   9 F= -.75037146E+03 E0= -.75037146E+03  d E =-.750371E+03  mag=    -0.0000
  10 F= -.75042941E+03 E0= -.75042941E+03  d E =-.750429E+03  mag=     0.0000
  11 F= -.75043204E+03 E0= -.75043204E+03  d E =-.750432E+03  mag=    -0.0000
  12 F= -.75044051E+03 E0= -.75044051E+03  d E =-.750441E+03  mag=     0.0000
  13 F= -.75044203E+03 E0= -.75044203E+03  d E =-.750442E+03  mag=    -0.0000
  14 F= -.75044934E+03 E0= -.75044934E+03  d E =-.750449E+03  mag=     0.0000
  15 F= -.75045293E+03 E0= -.75045293E+03  d E =-.750453E+03  mag=     0.0000
  16 F= -.75045675E+03 E0= -.75045675E+03  d E =-.750457E+03  mag=    -0.0000
  17 F= -.75045404E+03 E0= -.75045404E+03  d E =-.750454E+03  mag=     0.0000
  18 F= -.75045848E+03 E0= -.75045848E+03  d E =-.750458E+03  mag=     0.0000
  19 F= -.75045783E+03 E0= -.75045783E+03  d E =-.750458E+03  mag=    -0.0000
  20 F= -.75046537E+03 E0= -.75046537E+03  d E =-.750465E+03  mag=    -0.0000
  21 F= -.75045927E+03 E0= -.75045927E+03  d E =-.750459E+03  mag=     0.0000
  22 F= -.75046801E+03 E0= -.75046801E+03  d E =-.750468E+03  mag=    -0.0000
  23 F= -.75045684E+03 E0= -.75045684E+03  d E =-.750457E+03  mag=    -0.0000
  24 F= -.75047021E+03 E0= -.75047021E+03  d E =-.750470E+03  mag=    -0.0000
  25 F= -.75045414E+03 E0= -.75045414E+03  d E =-.750454E+03  mag=    -0.0000
  26 F= -.75047240E+03 E0= -.75047240E+03  d E =-.750472E+03  mag=    -0.0000
  27 F= -.75045740E+03 E0= -.75045740E+03  d E =-.750457E+03  mag=     0.0000
  28 F= -.75047388E+03 E0= -.75047388E+03  d E =-.750474E+03  mag=    -0.0000
  29 F= -.75045542E+03 E0= -.75045542E+03  d E =-.750455E+03  mag=     0.0000
   1 F= -.75045684E+03 E0= -.75045684E+03  d E =-.443436E-13  mag=     0.0000
   1 F= -.75047681E+03 E0= -.75047681E+03  d E =-.941687E-23  mag=    -0.0000

       N       E                     dE             d eps       ncg     rms          rms(c)
DAV:   1    -0.750476775485E+03   -0.75048E+03   -0.53906E-04   504   0.159E-01    0.245E-02
DAV:   2    -0.750476801496E+03   -0.26011E-04   -0.26641E-04   464   0.814E-02    0.190E-02
DAV:   3    -0.750476814663E+03   -0.13167E-04   -0.13259E-04   456   0.538E-02
   1 F= -.75047681E+03 E0= -.75047681E+03  d E =-.941687E-23  mag=    -0.0000

  free  energy   TOTEN  =      -750.47681466 eV
  energy  without entropy=     -750.47681466  energy(sigma->0) =     -750.47681466
```

It has 2 holes more than the nominal charges would give. It started from the perfect crystal's positions, with the bonds round one or two ions bent to hold the extra charge, slightly shaken. In 32 steps F fell by 2.06 eV, E0 ended at −750.4768 eV, and the largest force ended at 0.069 eV/Å. The cell's moment is 0.00 μB, against 0.00 without the defect. The relaxation and the second sampling of k took 296 min of wall time on 16 CPU cores.

Its atoms are F 1 to 4, Si 5 to 15, S 16 to 51, Cu 52 to 55 and Ce 56 to 63. These are the relaxed atoms nearest to the defect, and any others that moved far, with the moments that VASP found in their spheres.

| Atom | From the defect (Å) | Offset x, y, z (Å) | Moved (Å) | Moment (μB) |
|---|---|---|---|---|
| S30 | 1.62 | −0.66 1.36 −0.59 | 0.52 | 0.29 |
| S24 | 2.11 | 0.92 −0.76 −1.74 | 0.11 | 0.25 |
| S23 | 2.29 | −1.39 −1.60 0.89 | 0.19 | −0.27 |
| S19 | 2.55 | 1.61 0.14 1.97 | 0.40 | −0.06 |
| Cu54 | 2.76 | −0.32 −0.86 2.60 | 0.66 | −0.23 |
| Ce56 | 3.20 | −3.15 0.04 −0.57 | 0.30 | 1.00 |
| Ce60 | 3.40 | 3.36 0.19 −0.49 | 0.29 | 0.99 |
| Si8 | 3.53 | 1.67 2.20 2.20 | 0.21 | 0.00 |
| F2 | 3.56 | 0.43 3.09 1.71 | 0.38 | 0.00 |
| Ce61 | 3.56 | −0.05 −3.46 −0.87 | 0.27 | 1.00 |
| Ce58 | 3.61 | −0.05 1.66 −3.20 | 0.11 | −1.00 |
| S36 | 3.73 | 2.36 −2.76 0.87 | 0.07 | 0.00 |
| S26 | 4.10 | −2.34 −0.22 −3.37 | 0.07 | 0.00 |
| S32 | 4.20 | −3.17 2.41 1.32 | 0.22 | 0.00 |
| S50 | 4.49 | 3.42 2.65 1.20 | 0.35 | −0.03 |

VASP's levels round the last filled one were these, in eV.

```
 spin component 1
 k-point     1 :       0.2300   -0.2720    0.2500
  band No.  band energies     occupation
    210       3.6941      1.00000
    211       3.7789      1.00000
    212       3.7934      1.00000
    213       3.8527      1.00000
    214       3.8858      1.00000
    215       4.0233      1.00000
    216       4.4803      0.00000
    217       6.1747      0.00000
    218       6.2952      0.00000
    219       6.4069      0.00000
    220       6.5068      0.00000
    221       6.5508      0.00000
 spin component 2
 k-point     1 :       0.2300   -0.2720    0.2500
  band No.  band energies     occupation
    210       3.6816      1.00000
    211       3.7407      1.00000
    212       3.7907      1.00000
    213       3.8018      1.00000
    214       3.8624      1.00000
    215       3.9046      1.00000
    216       5.1250      0.00000
    217       6.1249      0.00000
    218       6.2224      0.00000
    219       6.4079      0.00000
    220       6.4777      0.00000
    221       6.5446      0.00000
```

The mean potential at the atoms differs from the perfect cell's so that +0.149 eV is added to each, and the perfect cell's highest filled level, 4.086 eV, is taken away. The shares are from VASP's projections on the atoms.

| Spin | Band | Level (eV) | Filling | Atoms spanned | Largest shares |
|---|---|---|---|---|---|
| up | 215 | 0.09 | 1.00 | 6.2 | S30 28%, S24 25%, Cu54 8% |
| up | 216 | 0.54 | 0.00 | 4.7 | Cu54 33%, S23 30%, Cu55 8% |
| down | 215 | −0.03 | 1.00 | 5.8 | Cu52 37%, Cu55 14%, Cu54 7% |
| down | 216 | 1.19 | 0.00 | 3.4 | S30 41%, S24 35%, Ce56 4% |

VASP's potentials at the atoms were these, in eV.

```
       1 -81.2134       2 -80.9191       3 -81.2431       4 -81.1485       5 -89.0067
       6 -89.1921       7 -88.8693       8 -89.0764       9 -89.5247      10 -89.0431
      11 -88.9805      12 -89.1064      13 -88.8327      14 -89.4353      15 -89.5191
      16 -90.8503      17 -90.5746      18 -90.7342      19 -89.7099      20 -90.1982
      21 -89.7020      22 -89.8962      23 -89.3229      24 -89.1206      25 -89.6887
      26 -89.4723      27 -89.9636      28 -89.6423      29 -89.8111      30 -88.9812
      31 -89.8641      32 -89.7924      33 -89.7337      34 -90.8000      35 -90.6152
      36 -90.7319      37 -90.5972      38 -90.1995      39 -89.6534      40 -89.9162
      41 -90.0304      42 -89.7756      43 -89.6296      44 -89.4869      45 -89.9016
      46 -89.6716      47 -89.8785      48 -89.6083      49 -89.7432      50 -89.7077
      51 -89.8891      52 -71.0799      53 -71.1755      54 -71.7737      55 -71.3577
      56 -85.1040      57 -85.5225      58 -85.0016      59 -85.6688      60 -85.4652
      61 -85.3308      62 -85.4371      63 -85.6845
```

The point-charge model gives +0.733 eV for the images. Beyond 5.02 Å the 43 far atoms' potentials differ from the model's by +0.119 V, with a scatter of 0.084 V. So E_corr = 0.733 − (−2)(0.119) = +0.971 eV.

E_defect − E_perfect = −750.4768 − (−772.2911) = 21.814 eV.

With the second sampling of k the same atoms gave this.

```
   1 F= -.75043957E+03 E0= -.75043957E+03  d E =-.556053E-37  mag=    -0.0000
```

There the difference is −750.4396 − (−772.1946) = 21.755 eV. The error bar is √(0.059² + 0.168² + 0.012²), which is rounded to 0.18 eV.

Against the pure elements, with E_F = 0, E_f = 21.814 + (0.971) + (−8.703) + (−2)(4.117) = 5.85 ± 0.18 eV. It becomes 5.85 + (−0.18) = 5.67 eV when fixed by the rival phases.

##### Charge −3

VASP printed this energy after each step of the relaxation, in eV, and then these last iterations.

```
   1 F= -.74371077E+03 E0= -.74371077E+03  d E =-.646770E-06  mag=    -1.0000
   1 F= -.74541892E+03 E0= -.74541892E+03  d E =-.745419E+03  mag=    -1.0000
   2 F= -.74551710E+03 E0= -.74551710E+03  d E =-.745517E+03  mag=    -1.0000
   3 F= -.74579610E+03 E0= -.74579610E+03  d E =-.745796E+03  mag=    -1.0000
   4 F= -.74573837E+03 E0= -.74573837E+03  d E =-.745738E+03  mag=    -1.0000
   5 F= -.74590284E+03 E0= -.74590284E+03  d E =-.745903E+03  mag=    -1.0000
   6 F= -.74600949E+03 E0= -.74600949E+03  d E =-.746009E+03  mag=    -1.0000
   7 F= -.74600900E+03 E0= -.74600900E+03  d E =-.746009E+03  mag=    -1.0000
   8 F= -.74605857E+03 E0= -.74605857E+03  d E =-.746059E+03  mag=    -1.0000
   9 F= -.74605093E+03 E0= -.74605093E+03  d E =-.746051E+03  mag=    -1.0000
  10 F= -.74608328E+03 E0= -.74608328E+03  d E =-.746083E+03  mag=    -1.0000
  11 F= -.74605601E+03 E0= -.74605601E+03  d E =-.746056E+03  mag=    -1.0000
  12 F= -.74609830E+03 E0= -.74609830E+03  d E =-.746098E+03  mag=    -1.0000
  13 F= -.74607211E+03 E0= -.74607211E+03  d E =-.746072E+03  mag=    -1.0000
  14 F= -.74610622E+03 E0= -.74610622E+03  d E =-.746106E+03  mag=    -1.0000
  15 F= -.74610358E+03 E0= -.74610358E+03  d E =-.746104E+03  mag=    -1.0000
  16 F= -.74611132E+03 E0= -.74611132E+03  d E =-.746111E+03  mag=    -1.0000
  17 F= -.74610984E+03 E0= -.74610984E+03  d E =-.746110E+03  mag=    -1.0000
  18 F= -.74611324E+03 E0= -.74611324E+03  d E =-.746113E+03  mag=    -1.0000
  19 F= -.74611012E+03 E0= -.74611012E+03  d E =-.746110E+03  mag=    -1.0000
  20 F= -.74611238E+03 E0= -.74611238E+03  d E =-.746112E+03  mag=    -1.0000
  21 F= -.74610906E+03 E0= -.74610906E+03  d E =-.746109E+03  mag=    -1.0000
  22 F= -.74611502E+03 E0= -.74611502E+03  d E =-.746115E+03  mag=    -1.0000
  23 F= -.74611323E+03 E0= -.74611323E+03  d E =-.746113E+03  mag=    -1.0000
   1 F= -.74611506E+03 E0= -.74611506E+03  d E =-.173426E-21  mag=    -1.0000

       N       E                     dE             d eps       ncg     rms          rms(c)
DAV:   1    -0.746115029591E+03   -0.74612E+03   -0.97378E-04   568   0.114E-01    0.292E-02
DAV:   2    -0.746115048678E+03   -0.19087E-04   -0.19793E-04   528   0.624E-02    0.274E-02
DAV:   3    -0.746115057871E+03   -0.91932E-05   -0.88826E-05   480   0.439E-02
   1 F= -.74611506E+03 E0= -.74611506E+03  d E =-.173426E-21  mag=    -1.0000

  free  energy   TOTEN  =      -746.11505787 eV
  energy  without entropy=     -746.11505787  energy(sigma->0) =     -746.11505787
```

It has 1 hole more than the nominal charges would give. It started from the perfect crystal's positions, with the bonds round one or two ions bent to hold the extra charge, slightly shaken. In 25 steps F fell by 2.40 eV, E0 ended at −746.1151 eV, and the largest force ended at 0.132 eV/Å. The cell's moment is −1.00 μB, against 0.00 without the defect. The relaxation and the second sampling of k took 204 min of wall time on 16 CPU cores.

Its atoms are F 1 to 4, Si 5 to 15, S 16 to 51, Cu 52 to 55 and Ce 56 to 63. These are the relaxed atoms nearest to the defect, and any others that moved far, with the moments that VASP found in their spheres.

| Atom | From the defect (Å) | Offset x, y, z (Å) | Moved (Å) | Moment (μB) |
|---|---|---|---|---|
| S30 | 2.08 | −0.96 1.77 −0.50 | 0.03 | −0.07 |
| S23 | 2.18 | −1.40 −1.49 0.78 | 0.07 | −0.27 |
| S24 | 2.36 | 1.16 −0.93 −1.83 | 0.25 | −0.02 |
| S19 | 2.47 | 1.58 0.16 1.89 | 0.31 | −0.05 |
| Cu54 | 2.71 | −0.32 −0.89 2.54 | 0.69 | −0.21 |
| Ce56 | 3.22 | −3.17 0.26 −0.48 | 0.31 | 1.00 |
| Ce58 | 3.32 | −0.03 1.50 −2.96 | 0.36 | −1.00 |
| Ce60 | 3.42 | 3.38 0.07 −0.52 | 0.26 | 0.99 |
| Ce61 | 3.48 | 0.00 −3.36 −0.92 | 0.38 | 1.00 |
| Si8 | 3.59 | 1.77 2.19 2.23 | 0.19 | 0.00 |
| F2 | 3.66 | 0.58 3.16 1.76 | 0.29 | 0.00 |
| S36 | 3.76 | 2.40 −2.75 0.88 | 0.12 | 0.00 |
| S26 | 4.05 | −2.40 −0.25 −3.26 | 0.09 | 0.00 |
| S28 | 4.25 | 2.74 2.30 −2.29 | 0.04 | 0.00 |

VASP's levels round the last filled one were these, in eV.

```
 spin component 1
 k-point     1 :       0.2300   -0.2720    0.2500
  band No.  band energies     occupation
    210       3.7096      1.00000
    211       3.7365      1.00000
    212       3.7912      1.00000
    213       3.8566      1.00000
    214       3.9015      1.00000
    215       4.0501      1.00000
    216       4.5042      0.00000
    217       6.1349      0.00000
    218       6.2860      0.00000
    219       6.3986      0.00000
    220       6.5143      0.00000
    221       6.5649      0.00000
 spin component 2
 k-point     1 :       0.2300   -0.2720    0.2500
  band No.  band energies     occupation
    211       3.7270      1.00000
    212       3.7534      1.00000
    213       3.8070      1.00000
    214       3.8422      1.00000
    215       3.8692      1.00000
    216       3.9762      1.00000
    217       6.0925      0.00000
    218       6.1830      0.00000
    219       6.3759      0.00000
    220       6.4455      0.00000
    221       6.5424      0.00000
    222       6.6316      0.00000
```

The mean potential at the atoms differs from the perfect cell's so that +0.133 eV is added to each, and the perfect cell's highest filled level, 4.086 eV, is taken away. The shares are from VASP's projections on the atoms.

| Spin | Band | Level (eV) | Filling | Atoms spanned | Largest shares |
|---|---|---|---|---|---|
| up | 215 | 0.10 | 1.00 | 8.2 | S30 25%, Cu54 16%, Cu55 11% |
| up | 216 | 0.55 | 0.00 | 5.1 | Cu54 30%, S23 29%, S30 9% |
| down | 216 | 0.02 | 1.00 | 8.9 | Cu55 23%, S30 14%, Cu54 11% |
| down | 217 | 2.14 | 0.00 | 7.6 | Ce63 29%, Ce59 19%, Ce57 6% |

VASP's potentials at the atoms were these, in eV.

```
       1 -81.2917       2 -80.8339       3 -81.3369       4 -81.2748       5 -89.0816
       6 -89.1664       7 -88.9101       8 -89.0166       9 -89.5727      10 -89.0581
      11 -89.0208      12 -89.1471      13 -88.9070      14 -89.4760      15 -89.6027
      16 -90.8752      17 -90.5238      18 -90.7234      19 -89.6631      20 -90.1205
      21 -89.6525      22 -89.9675      23 -89.2732      24 -88.4779      25 -89.7243
      26 -89.4997      27 -89.8983      28 -89.6862      29 -89.8494      30 -88.2025
      31 -89.8986      32 -89.8016      33 -89.8115      34 -90.8888      35 -90.7024
      36 -90.7895      37 -90.6631      38 -90.2343      39 -89.7186      40 -89.8714
      41 -90.0634      42 -89.8231      43 -89.7053      44 -89.5247      45 -89.9353
      46 -89.7113      47 -89.8409      48 -89.6399      49 -89.7786      50 -89.5944
      51 -89.9368      52 -71.1020      53 -71.2431      54 -71.7218      55 -71.2902
      56 -84.7406      57 -85.5116      58 -84.7858      59 -85.6738      60 -85.2693
      61 -85.2850      62 -85.4594      63 -85.7620
```

The point-charge model gives +1.650 eV for the images. Beyond 5.02 Å the 43 far atoms' potentials differ from the model's by +0.092 V, with a scatter of 0.088 V. So E_corr = 1.650 − (−3)(0.092) = +1.925 eV.

E_defect − E_perfect = −746.1151 − (−772.2911) = 26.176 eV.

With the second sampling of k the same atoms gave this.

```
   1 F= -.74610945E+03 E0= -.74610945E+03  d E =-.604316E-22  mag=    -1.0000
```

There the difference is −746.1095 − (−772.1946) = 26.085 eV. The error bar is √(0.091² + 0.263² + 0.006²), which is rounded to 0.28 eV.

Against the pure elements, with E_F = 0, E_f = 26.176 + (1.925) + (−8.703) + (−3)(4.117) = 7.05 ± 0.28 eV. It becomes 7.05 + (−0.18) = 6.87 eV when fixed by the rival phases.

##### Charge −4

VASP printed this energy after each step of the relaxation, in eV, and then these last iterations.

```
   1 F= -.73863389E+03 E0= -.73863389E+03  d E =-.725302E-14  mag=     0.0000
   1 F= -.74084076E+03 E0= -.74084076E+03  d E =-.740841E+03  mag=    -0.0000
   2 F= -.74107906E+03 E0= -.74107906E+03  d E =-.741079E+03  mag=     0.0000
   3 F= -.74127499E+03 E0= -.74127499E+03  d E =-.741275E+03  mag=     0.0000
   4 F= -.74133991E+03 E0= -.74133991E+03  d E =-.741340E+03  mag=    -0.0000
   5 F= -.74141322E+03 E0= -.74141322E+03  d E =-.741413E+03  mag=     0.0000
   6 F= -.74136246E+03 E0= -.74136246E+03  d E =-.741362E+03  mag=     0.0000
   7 F= -.74156490E+03 E0= -.74156490E+03  d E =-.741565E+03  mag=    -0.0000
   8 F= -.74160406E+03 E0= -.74160406E+03  d E =-.741604E+03  mag=    -0.0000
   9 F= -.74158793E+03 E0= -.74158793E+03  d E =-.741588E+03  mag=     0.0000
  10 F= -.74164297E+03 E0= -.74164297E+03  d E =-.741643E+03  mag=     0.0000
  11 F= -.74163773E+03 E0= -.74163773E+03  d E =-.741638E+03  mag=    -0.0000
  12 F= -.74166586E+03 E0= -.74166586E+03  d E =-.741666E+03  mag=     0.0000
  13 F= -.74164217E+03 E0= -.74164217E+03  d E =-.741642E+03  mag=    -0.0000
  14 F= -.74167600E+03 E0= -.74167600E+03  d E =-.741676E+03  mag=    -0.0000
  15 F= -.74167187E+03 E0= -.74167187E+03  d E =-.741672E+03  mag=    -0.0000
  16 F= -.74168101E+03 E0= -.74168101E+03  d E =-.741681E+03  mag=    -0.0000
  17 F= -.74167322E+03 E0= -.74167322E+03  d E =-.741673E+03  mag=    -0.0000
  18 F= -.74168478E+03 E0= -.74168478E+03  d E =-.741685E+03  mag=    -0.0000
  19 F= -.74167851E+03 E0= -.74167851E+03  d E =-.741679E+03  mag=    -0.0000
  20 F= -.74168612E+03 E0= -.74168612E+03  d E =-.741686E+03  mag=    -0.0000
  21 F= -.74167756E+03 E0= -.74167756E+03  d E =-.741678E+03  mag=    -0.0000
  22 F= -.74168847E+03 E0= -.74168847E+03  d E =-.741688E+03  mag=    -0.0000
  23 F= -.74167937E+03 E0= -.74167937E+03  d E =-.741679E+03  mag=    -0.0000
  24 F= -.74168844E+03 E0= -.74168844E+03  d E =-.741688E+03  mag=    -0.0000
  25 F= -.74166755E+03 E0= -.74166755E+03  d E =-.741668E+03  mag=     0.0000
   1 F= -.74170821E+03 E0= -.74170821E+03  d E =-.229311E-42  mag=    -0.0000
   1 F= -.74165415E+03 E0= -.74165415E+03  d E =-.521070E-31  mag=    -0.0000
   1 F= -.74171088E+03 E0= -.74171088E+03  d E =-.302809E-37  mag=     0.0000

       N       E                     dE             d eps       ncg     rms          rms(c)
DAV:   1    -0.741710821153E+03   -0.74171E+03   -0.15962E-03   552   0.199E-01    0.579E-02
DAV:   2    -0.741710854920E+03   -0.33767E-04   -0.44853E-04   480   0.101E-01    0.454E-02
DAV:   3    -0.741710880377E+03   -0.25458E-04   -0.24984E-04   480   0.646E-02
   1 F= -.74171088E+03 E0= -.74171088E+03  d E =-.302809E-37  mag=     0.0000

  free  energy   TOTEN  =      -741.71088038 eV
  energy  without entropy=     -741.71088038  energy(sigma->0) =     -741.71088038
```

At this charge every ion could keep its nominal one. It started from the perfect crystal's positions, slightly shaken. In 29 steps F fell by 3.08 eV, E0 ended at −741.7109 eV, and the largest force ended at 0.108 eV/Å. The cell's moment is 0.00 μB, against 0.00 without the defect. The relaxation and the second sampling of k took 229 min of wall time on 16 CPU cores.

Its atoms are F 1 to 4, Si 5 to 15, S 16 to 51, Cu 52 to 55 and Ce 56 to 63. These are the relaxed atoms nearest to the defect, and any others that moved far, with the moments that VASP found in their spheres.

| Atom | From the defect (Å) | Offset x, y, z (Å) | Moved (Å) | Moment (μB) |
|---|---|---|---|---|
| S30 | 2.22 | −0.94 1.93 −0.56 | 0.18 | 0.00 |
| S24 | 2.35 | 1.17 −0.87 −1.84 | 0.25 | −0.01 |
| S23 | 2.37 | −1.58 −1.54 0.87 | 0.27 | −0.01 |
| S19 | 2.47 | 1.59 0.14 1.88 | 0.32 | 0.00 |
| Cu54 | 2.73 | −0.31 −0.89 2.56 | 0.68 | 0.00 |
| Ce56 | 3.10 | −3.05 0.31 −0.45 | 0.45 | 1.00 |
| Ce61 | 3.26 | −0.07 −3.17 −0.76 | 0.60 | 1.00 |
| Ce58 | 3.36 | −0.01 1.54 −2.98 | 0.32 | −1.00 |
| Ce60 | 3.42 | 3.38 0.11 −0.47 | 0.26 | 1.00 |
| Si8 | 3.58 | 1.79 2.16 2.22 | 0.20 | 0.00 |
| F2 | 3.66 | 0.58 3.14 1.80 | 0.33 | 0.00 |
| S36 | 3.77 | 2.45 −2.72 0.91 | 0.20 | 0.00 |
| S26 | 4.01 | −2.36 −0.25 −3.23 | 0.08 | 0.00 |
| S39 | 4.30 | −1.16 0.57 4.10 | 0.11 | 0.00 |

VASP's levels round the last filled one were these, in eV.

```
 spin component 1
 k-point     1 :       0.2300   -0.2720    0.2500
  band No.  band energies     occupation
    211       3.7993      1.00000
    212       3.8672      1.00000
    213       3.9286      1.00000
    214       4.0439      1.00000
    215       4.1575      1.00000
    216       4.4201      1.00000
    217       6.0812      0.00000
    218       6.2674      0.00000
    219       6.3484      0.00000
    220       6.4958      0.00000
    221       6.5650      0.00000
    222       6.6457      0.00000
 spin component 2
 k-point     1 :       0.2300   -0.2720    0.2500
  band No.  band energies     occupation
    211       3.7977      1.00000
    212       3.8611      1.00000
    213       3.9313      1.00000
    214       4.0475      1.00000
    215       4.1589      1.00000
    216       4.4194      1.00000
    217       6.0591      0.00000
    218       6.1690      0.00000
    219       6.3558      0.00000
    220       6.4363      0.00000
    221       6.5219      0.00000
    222       6.6245      0.00000
```

The mean potential at the atoms differs from the perfect cell's so that +0.110 eV is added to each, and the perfect cell's highest filled level, 4.086 eV, is taken away. The shares are from VASP's projections on the atoms.

| Spin | Band | Level (eV) | Filling | Atoms spanned | Largest shares |
|---|---|---|---|---|---|
| up | 215 | 0.18 | 1.00 | 2.7 | Cu54 59%, S23 11%, Cu55 6% |
| up | 216 | 0.44 | 1.00 | 3.5 | Cu54 49%, S23 17%, Cu55 8% |
| up | 217 | 2.10 | 0.00 | 7.9 | Ce63 24%, Ce57 23%, Ce59 6% |
| down | 215 | 0.18 | 1.00 | 2.7 | Cu54 59%, S23 12%, Cu55 6% |
| down | 216 | 0.44 | 1.00 | 3.5 | Cu54 49%, S23 17%, Cu55 8% |
| down | 217 | 2.08 | 0.00 | 7.1 | Ce63 33%, Ce59 14%, Ce57 6% |

VASP's potentials at the atoms were these, in eV.

```
       1 -81.2927       2 -80.8210       3 -81.4190       4 -81.3606       5 -89.1059
       6 -89.2137       7 -88.9592       8 -88.9862       9 -89.5991      10 -89.0397
      11 -89.0787      12 -89.1693      13 -88.9227      14 -89.5273      15 -89.6471
      16 -90.9031      17 -90.5409      18 -90.6938      19 -89.5122      20 -90.2165
      21 -89.7204      22 -90.0158      23 -88.4107      24 -88.4926      25 -89.7064
      26 -89.5126      27 -89.9225      28 -89.7022      29 -89.8658      30 -87.9896
      31 -89.9452      32 -89.8433      33 -89.8315      34 -90.9461      35 -90.7494
      36 -90.8592      37 -90.7191      38 -90.3185      39 -89.6976      40 -89.7224
      41 -90.1318      42 -89.8428      43 -89.6791      44 -89.5398      45 -89.8783
      46 -89.7392      47 -89.7731      48 -89.6942      49 -89.7355      50 -89.5404
      51 -89.9980      52 -71.2005      53 -71.3543      54 -70.8361      55 -71.1674
      56 -84.5043      57 -85.5436      58 -84.6884      59 -85.6660      60 -85.2696
      61 -85.1092      62 -85.4545      63 -85.8090
```

The point-charge model gives +2.933 eV for the images. Beyond 5.02 Å the 43 far atoms' potentials differ from the model's by +0.059 V, with a scatter of 0.099 V. So E_corr = 2.933 − (−4)(0.059) = +3.170 eV.

E_defect − E_perfect = −741.7109 − (−772.2911) = 30.580 eV.

With the second sampling of k the same atoms gave this.

```
   1 F= -.74163251E+03 E0= -.74163251E+03  d E =-.961388E-12  mag=     0.0000
```

There the difference is −741.6325 − (−772.1946) = 30.562 eV. The error bar is √(0.018² + 0.394² + 0.022²), which is rounded to 0.40 eV.

Against the pure elements, with E_F = 0, E_f = 30.580 + (3.170) + (−8.703) + (−4)(4.117) = 8.58 ± 0.40 eV. It becomes 8.58 + (−0.18) = 8.40 eV when fixed by the rival phases.

##### Its transition levels

Its lowest states cross where E_F = (7.05 − (5.85))/1 = 1.20 eV, from −2 to −3 and E_F = (8.58 − (7.05))/1 = 1.53 eV, from −3 to −4.

#### The Si interstitial, from void 6

##### Charge +4

VASP printed this energy after each step of the relaxation, in eV, and then these last iterations.

```
   1 F= -.79499527E+03 E0= -.79499516E+03  d E =-.217230E-03  mag=    -0.0000
   1 F= -.79578345E+03 E0= -.79578340E+03  d E =-.795783E+03  mag=    -0.0000
   2 F= -.79598434E+03 E0= -.79598433E+03  d E =-.795984E+03  mag=    -0.0000
   3 F= -.79618147E+03 E0= -.79618145E+03  d E =-.796181E+03  mag=    -0.0000
   4 F= -.79620764E+03 E0= -.79620764E+03  d E =-.796208E+03  mag=     0.0000
   5 F= -.79636575E+03 E0= -.79636573E+03  d E =-.796366E+03  mag=    -0.0000
   6 F= -.79632651E+03 E0= -.79632651E+03  d E =-.796327E+03  mag=     0.0000
   7 F= -.79645326E+03 E0= -.79645325E+03  d E =-.796453E+03  mag=    -0.0000
   8 F= -.79641665E+03 E0= -.79641663E+03  d E =-.796417E+03  mag=     0.0000
   9 F= -.79649542E+03 E0= -.79649540E+03  d E =-.796495E+03  mag=    -0.0000
  10 F= -.79647538E+03 E0= -.79647534E+03  d E =-.796475E+03  mag=     0.0000
  11 F= -.79651531E+03 E0= -.79651529E+03  d E =-.796515E+03  mag=     0.0000
  12 F= -.79651595E+03 E0= -.79651592E+03  d E =-.796516E+03  mag=     0.0000
  13 F= -.79653325E+03 E0= -.79653323E+03  d E =-.796533E+03  mag=     0.0000
  14 F= -.79651767E+03 E0= -.79651764E+03  d E =-.796518E+03  mag=    -0.0000
  15 F= -.79655676E+03 E0= -.79655672E+03  d E =-.796557E+03  mag=    -0.0000
  16 F= -.79654580E+03 E0= -.79654576E+03  d E =-.796546E+03  mag=    -0.0000
  17 F= -.79658972E+03 E0= -.79658967E+03  d E =-.796590E+03  mag=    -0.0000
  18 F= -.79655794E+03 E0= -.79655788E+03  d E =-.796558E+03  mag=    -0.0000
  19 F= -.79660949E+03 E0= -.79660944E+03  d E =-.796609E+03  mag=    -0.0000
  20 F= -.79664036E+03 E0= -.79664031E+03  d E =-.796640E+03  mag=    -0.0000
  21 F= -.79668824E+03 E0= -.79668820E+03  d E =-.796688E+03  mag=    -0.0000
  22 F= -.79676733E+03 E0= -.79676731E+03  d E =-.796767E+03  mag=    -0.0000
  23 F= -.79685874E+03 E0= -.79685873E+03  d E =-.796859E+03  mag=    -0.0000
  24 F= -.79688282E+03 E0= -.79688282E+03  d E =-.796883E+03  mag=     0.0000
  25 F= -.79682828E+03 E0= -.79682827E+03  d E =-.796828E+03  mag=    -0.0000
  26 F= -.79704804E+03 E0= -.79704804E+03  d E =-.797048E+03  mag=     0.0000
  27 F= -.79693276E+03 E0= -.79693275E+03  d E =-.796933E+03  mag=    -0.0000
  28 F= -.79710199E+03 E0= -.79710199E+03  d E =-.797102E+03  mag=     0.0000
  29 F= -.79705903E+03 E0= -.79705903E+03  d E =-.797059E+03  mag=     0.0000
  30 F= -.79713219E+03 E0= -.79713218E+03  d E =-.797132E+03  mag=     0.0000
  31 F= -.79706957E+03 E0= -.79706956E+03  d E =-.797070E+03  mag=     0.0000
  32 F= -.79714970E+03 E0= -.79714969E+03  d E =-.797150E+03  mag=     0.0000
  33 F= -.79710166E+03 E0= -.79710165E+03  d E =-.797102E+03  mag=    -0.0000
  34 F= -.79716398E+03 E0= -.79716398E+03  d E =-.797164E+03  mag=     0.0000
  35 F= -.79716239E+03 E0= -.79716237E+03  d E =-.797162E+03  mag=     0.0000
  36 F= -.79716400E+03 E0= -.79716396E+03  d E =-.797164E+03  mag=    -0.0000
  37 F= -.79715769E+03 E0= -.79715758E+03  d E =-.797158E+03  mag=    -0.0000
  38 F= -.79716250E+03 E0= -.79716235E+03  d E =-.797163E+03  mag=    -0.0000
  39 F= -.79708210E+03 E0= -.79708205E+03  d E =-.797082E+03  mag=     0.0000
  40 F= -.79718171E+03 E0= -.79718165E+03  d E =-.797182E+03  mag=     0.0000
  41 F= -.79714476E+03 E0= -.79714466E+03  d E =-.797145E+03  mag=     0.0000
  42 F= -.79718573E+03 E0= -.79718564E+03  d E =-.797186E+03  mag=     0.0000
  43 F= -.79718869E+03 E0= -.79718855E+03  d E =-.797189E+03  mag=    -0.0000
  44 F= -.79712771E+03 E0= -.79712757E+03  d E =-.797128E+03  mag=     0.0000
  45 F= -.79719190E+03 E0= -.79719176E+03  d E =-.797192E+03  mag=     0.0000
  46 F= -.79717127E+03 E0= -.79717111E+03  d E =-.797171E+03  mag=     0.0000
  47 F= -.79719625E+03 E0= -.79719610E+03  d E =-.797196E+03  mag=    -0.0000
  48 F= -.79717962E+03 E0= -.79717942E+03  d E =-.797180E+03  mag=    -0.0000
  49 F= -.79719501E+03 E0= -.79719483E+03  d E =-.797195E+03  mag=    -0.0000
  50 F= -.79718208E+03 E0= -.79718190E+03  d E =-.797182E+03  mag=    -0.0000
  51 F= -.79719441E+03 E0= -.79719419E+03  d E =-.797194E+03  mag=     0.0000
  52 F= -.79715023E+03 E0= -.79715008E+03  d E =-.797150E+03  mag=     0.0000
   1 F= -.79719794E+03 E0= -.79719776E+03  d E =-.361953E-03  mag=     0.0000

       N       E                     dE             d eps       ncg     rms          rms(c)
DAV:   1    -0.797197886384E+03   -0.79720E+03   -0.63260E-03   728   0.212E-01    0.148E-01
DAV:   2    -0.797197925055E+03   -0.38670E-04   -0.68175E-04   512   0.133E-01    0.131E-01
DAV:   3    -0.797197942433E+03   -0.17378E-04   -0.36070E-04   480   0.764E-02
   1 F= -.79719794E+03 E0= -.79719776E+03  d E =-.361953E-03  mag=     0.0000

  free  energy   TOTEN  =      -797.19794243 eV
  energy  without entropy=     -797.19758048  energy(sigma->0) =     -797.19776146
```

It started from PET-OMat's structure, slightly shaken. In 54 steps F fell by 2.20 eV, E0 ended at −797.1978 eV, and the largest force ended at 0.096 eV/Å. The cell's moment is 0.00 μB, against 0.00 without the defect. The relaxation and the second sampling of k took 313 min of wall time on 16 CPU cores.

Its atoms are F 1 to 4, Si 5 to 17, S 18 to 53, Cu 54 to 57 and Ce 58 to 65. These are the relaxed atoms nearest to the defect, and any others that moved far, with the moments that VASP found in their spheres.

| Atom | From the defect (Å) | Offset x, y, z (Å) | Moved (Å) | Moment (μB) |
|---|---|---|---|---|
| Si17 (the defect's) | 0.00 | 0.00 0.00 0.00 |  | 0.01 |
| S53 | 2.21 | 1.03 1.91 0.39 | 0.54 | 0.02 |
| S51 | 2.26 | −1.28 0.41 1.82 | 0.48 | 0.00 |
| S24 | 2.44 | −1.15 −0.42 −2.11 | 0.26 | 0.01 |
| Ce65 | 3.17 | 1.07 −1.62 2.51 | 0.71 | −0.99 |
| S40 | 3.20 | −1.23 −2.85 0.79 | 0.35 | 0.01 |
| S18 | 3.21 | 3.12 −0.75 0.18 | 0.23 | 0.01 |
| Si13 | 3.22 | −2.48 −1.34 1.56 | 0.27 | 0.00 |
| Si10 | 3.24 | 2.94 1.31 −0.35 | 0.16 | 0.00 |
| Cu55 | 3.30 | −1.72 −2.43 −1.42 | 0.17 | 0.06 |
| F3 | 3.58 | −2.90 2.09 0.16 | 0.22 | 0.00 |
| Cu54 | 3.64 | 0.09 3.56 −0.75 | 0.53 | 0.09 |
| F2 | 3.94 | 1.30 −3.22 −1.86 | 0.11 | 0.00 |
| S36 | 4.06 | −3.95 −0.92 −0.01 | 0.12 | −0.02 |
| S31 | 4.50 | 1.99 0.94 3.93 | 0.30 | 0.00 |
| S35 | 6.13 | −5.91 1.49 0.65 | 0.36 | −0.14 |
| Cu56 | 7.68 | 7.07 2.97 −0.38 | 0.21 | −0.35 |

VASP's levels round the last filled one were these, in eV.

```
 spin component 1
 k-point     1 :       0.2300   -0.2720    0.2500
  band No.  band energies     occupation
    211       3.5673      1.00000
    212       3.5954      1.00000
    213       3.7656      1.00000
    214       3.8299      1.00000
    215       3.9099      1.00000
    216       3.9573      0.99998
    217       4.0733      0.00002
    218       5.8967      0.00000
    219       6.3022      0.00000
    220       6.5946      0.00000
    221       6.6797      0.00000
    222       6.7531      0.00000
 spin component 2
 k-point     1 :       0.2300   -0.2720    0.2500
  band No.  band energies     occupation
    211       3.5086      1.00000
    212       3.6172      1.00000
    213       3.8109      1.00000
    214       3.9429      1.00000
    215       3.9791      1.00000
    216       4.0873      0.99567
    217       4.1615      0.00433
    218       5.8764      0.00000
    219       6.3385      0.00000
    220       6.6226      0.00000
    221       6.7245      0.00000
    222       6.7574      0.00000
```

The mean potential at the atoms differs from the perfect cell's so that −0.047 eV is added to each, and the perfect cell's highest filled level, 4.086 eV, is taken away. The shares are from VASP's projections on the atoms.

| Spin | Band | Level (eV) | Filling | Atoms spanned | Largest shares |
|---|---|---|---|---|---|
| up | 216 | −0.18 | 1.00 | 7.9 | Cu55 26%, Cu54 19%, S34 9% |
| up | 217 | −0.06 | 0.00 | 3.8 | Cu56 48%, S35 16%, S41 9% |
| up | 218 | 1.76 | 0.00 | 7.2 | Si17 25%, Ce65 21%, S24 11% |
| down | 216 | −0.05 | 1.00 | 5.9 | Cu55 33%, Cu57 21%, Cu54 9% |
| down | 217 | 0.03 | 0.00 | 6.7 | Cu57 33%, Cu54 12%, Cu55 10% |
| down | 218 | 1.74 | 0.00 | 7.1 | Ce65 24%, Si17 24%, S24 11% |

The defect, or an ion beside it, has taken one or more electrons from the host, each of which leaves a hole. The orbital that holds the hole, or part of it, spans 3.8 atoms and lies near the valence band's edge, so the hole has gone to the band. From this start the defect doesn't localise that carrier, so this isn't counted as a charge state of its own. The carrier is taken as free, which leaves out any weaker binding.

##### Charge +3

VASP printed this energy after each step of the relaxation, in eV, and then these last iterations.

```
   1 F= -.79086729E+03 E0= -.79086668E+03  d E =-.122693E-02  mag=    -1.0197
   1 F= -.79178638E+03 E0= -.79178638E+03  d E =-.791786E+03  mag=    -1.0000
   2 F= -.79201911E+03 E0= -.79201911E+03  d E =-.792019E+03  mag=    -1.0000
   3 F= -.79221937E+03 E0= -.79221936E+03  d E =-.792219E+03  mag=    -1.0000
   4 F= -.79220932E+03 E0= -.79220931E+03  d E =-.792209E+03  mag=    -1.0000
   5 F= -.79236625E+03 E0= -.79236623E+03  d E =-.792366E+03  mag=    -1.0000
   6 F= -.79231717E+03 E0= -.79231716E+03  d E =-.792317E+03  mag=    -1.0000
   7 F= -.79245942E+03 E0= -.79245940E+03  d E =-.792459E+03  mag=    -1.0000
   8 F= -.79247453E+03 E0= -.79247449E+03  d E =-.792475E+03  mag=    -1.0000
   9 F= -.79256216E+03 E0= -.79256215E+03  d E =-.792562E+03  mag=    -1.0000
  10 F= -.79272294E+03 E0= -.79272291E+03  d E =-.792723E+03  mag=    -1.0000
  11 F= -.79284467E+03 E0= -.79284459E+03  d E =-.792845E+03  mag=    -1.0000
  12 F= -.79270153E+03 E0= -.79270142E+03  d E =-.792702E+03  mag=    -1.0000
  13 F= -.79301322E+03 E0= -.79301319E+03  d E =-.793013E+03  mag=    -1.0000
  14 F= -.79285894E+03 E0= -.79285863E+03  d E =-.792859E+03  mag=    -1.0000
  15 F= -.79308126E+03 E0= -.79308122E+03  d E =-.793081E+03  mag=    -1.0000
  16 F= -.79308712E+03 E0= -.79308699E+03  d E =-.793087E+03  mag=    -1.0000
  17 F= -.79310082E+03 E0= -.79310070E+03  d E =-.793101E+03  mag=    -1.0000
  18 F= -.79306146E+03 E0= -.79306145E+03  d E =-.793061E+03  mag=    -1.0000
  19 F= -.79314207E+03 E0= -.79314200E+03  d E =-.793142E+03  mag=    -1.0000
  20 F= -.79311731E+03 E0= -.79311729E+03  d E =-.793117E+03  mag=    -1.0000
  21 F= -.79315291E+03 E0= -.79315286E+03  d E =-.793153E+03  mag=    -1.0000
  22 F= -.79312588E+03 E0= -.79312586E+03  d E =-.793126E+03  mag=    -1.0000
  23 F= -.79315516E+03 E0= -.79315513E+03  d E =-.793155E+03  mag=    -1.0000
  24 F= -.79313596E+03 E0= -.79313592E+03  d E =-.793136E+03  mag=    -1.0000
  25 F= -.79315220E+03 E0= -.79315216E+03  d E =-.793152E+03  mag=    -1.0000
  26 F= -.79310736E+03 E0= -.79310726E+03  d E =-.793107E+03  mag=    -1.0000
  27 F= -.79315840E+03 E0= -.79315835E+03  d E =-.793158E+03  mag=    -1.0000
  28 F= -.79312642E+03 E0= -.79312633E+03  d E =-.793126E+03  mag=    -1.0000
   1 F= -.79316811E+03 E0= -.79316807E+03  d E =-.784901E-04  mag=    -1.0000
   1 F= -.79311456E+03 E0= -.79311440E+03  d E =-.321509E-03  mag=    -1.0000
   1 F= -.79317845E+03 E0= -.79317833E+03  d E =-.222263E-03  mag=    -1.0000
   1 F= -.79317924E+03 E0= -.79317920E+03  d E =-.672627E-04  mag=    -1.0000
   1 F= -.79318129E+03 E0= -.79318120E+03  d E =-.196019E-03  mag=    -1.0000
   1 F= -.79318462E+03 E0= -.79318459E+03  d E =-.507855E-04  mag=    -1.0000

       N       E                     dE             d eps       ncg     rms          rms(c)
DAV:   1    -0.793184723534E+03   -0.79318E+03   -0.27517E-03   600   0.216E-01    0.351E-01
DAV:   2    -0.793184672842E+03    0.50692E-04   -0.93610E-04   512   0.155E-01    0.304E-01
DAV:   3    -0.793184617605E+03    0.55237E-04   -0.31323E-04   512   0.970E-02
   1 F= -.79318462E+03 E0= -.79318459E+03  d E =-.507855E-04  mag=    -1.0000

  free  energy   TOTEN  =      -793.18461761 eV
  energy  without entropy=     -793.18456682  energy(sigma->0) =     -793.18459221
```

It started from PET-OMat's structure, with the bonds round one or two ions bent to hold the extra charge, slightly shaken. In 35 steps F fell by 2.32 eV, E0 ended at −793.1846 eV, and the largest force ended at 0.144 eV/Å. The cell's moment is −1.00 μB, against 0.00 without the defect. The relaxation and the second sampling of k took 418 min of wall time on 16 CPU cores.

Its atoms are F 1 to 4, Si 5 to 17, S 18 to 53, Cu 54 to 57 and Ce 58 to 65. These are the relaxed atoms nearest to the defect, and any others that moved far, with the moments that VASP found in their spheres.

| Atom | From the defect (Å) | Offset x, y, z (Å) | Moved (Å) | Moment (μB) |
|---|---|---|---|---|
| Si17 (the defect's) | 0.00 | 0.00 0.00 0.00 |  | 0.00 |
| S53 | 2.21 | 1.05 1.91 0.37 | 0.56 | −0.01 |
| S51 | 2.29 | −1.32 0.45 1.81 | 0.44 | 0.00 |
| S24 | 2.49 | −1.19 −0.45 −2.14 | 0.23 | −0.01 |
| Ce65 | 3.15 | 1.01 −1.62 2.51 | 0.70 | −0.99 |
| S40 | 3.19 | −1.24 −2.83 0.81 | 0.29 | −0.01 |
| S18 | 3.20 | 3.10 −0.78 0.16 | 0.21 | 0.00 |
| Si13 | 3.21 | −2.49 −1.32 1.54 | 0.23 | 0.00 |
| Si10 | 3.23 | 2.94 1.28 −0.38 | 0.17 | 0.00 |
| Cu55 | 3.32 | −1.72 −2.46 −1.42 | 0.17 | −0.06 |
| Cu54 | 3.67 | 0.13 3.59 −0.77 | 0.60 | −0.04 |
| F3 | 3.74 | −3.11 2.07 0.21 | 0.13 | 0.00 |
| F2 | 3.94 | 1.23 −3.25 −1.85 | 0.12 | 0.00 |
| S36 | 4.08 | −3.96 −0.97 −0.02 | 0.12 | 0.00 |
| S31 | 4.46 | 1.95 0.92 3.91 | 0.30 | 0.00 |

VASP's levels round the last filled one were these, in eV.

```
 spin component 1
 k-point     1 :       0.2300   -0.2720    0.2500
  band No.  band energies     occupation
    211       3.7984      1.00000
    212       3.8492      1.00000
    213       3.9542      1.00000
    214       3.9782      1.00000
    215       4.0737      1.00000
    216       4.1027      0.99949
    217       4.1956      0.00051
    218       5.8108      0.00000
    219       6.2677      0.00000
    220       6.5766      0.00000
    221       6.6667      0.00000
    222       6.7417      0.00000
 spin component 2
 k-point     1 :       0.2300   -0.2720    0.2500
  band No.  band energies     occupation
    212       3.7260      1.00000
    213       3.7854      1.00000
    214       3.8381      1.00000
    215       3.8957      1.00000
    216       3.9558      1.00000
    217       3.9958      1.00000
    218       5.7670      0.00000
    219       6.3123      0.00000
    220       6.6249      0.00000
    221       6.7113      0.00000
    222       6.7507      0.00000
    223       6.8320      0.00000
```

The mean potential at the atoms differs from the perfect cell's so that −0.080 eV is added to each, and the perfect cell's highest filled level, 4.086 eV, is taken away. The shares are from VASP's projections on the atoms.

| Spin | Band | Level (eV) | Filling | Atoms spanned | Largest shares |
|---|---|---|---|---|---|
| up | 216 | −0.06 | 1.00 | 5.6 | Cu55 35%, Cu57 19%, S34 7% |
| up | 217 | 0.03 | 0.00 | 7.2 | Cu57 25%, Cu56 24%, Cu55 7% |
| up | 218 | 1.65 | 0.00 | 7 | Si17 27%, Ce65 21%, S24 11% |
| up | 219 | 2.10 | 0.00 | 9 | Ce63 25%, Ce59 15%, Si17 12% |
| down | 217 | −0.17 | 1.00 | 6.2 | Cu55 30%, Cu54 24%, S34 7% |
| down | 218 | 1.60 | 0.00 | 6.7 | Si17 26%, Ce65 24%, S24 11% |
| down | 219 | 2.15 | 0.00 | 13.2 | Ce63 18%, Si17 11%, Ce59 10% |

The defect, or an ion beside it, has taken one or more electrons from the host, each of which leaves a hole. The orbital that holds the hole, or part of it, spans 7.2 atoms and lies near the valence band's edge, so the hole has gone to the band. From this start the defect doesn't localise that carrier, so this isn't counted as a charge state of its own. The carrier is taken as free, which leaves out any weaker binding.

##### Charge +2

VASP printed this energy after each step of the relaxation, in eV, and then these last iterations.

```
   1 F= -.78621397E+03 E0= -.78621377E+03  d E =-.406750E-03  mag=    -0.0000
   1 F= -.78741956E+03 E0= -.78741923E+03  d E =-.787420E+03  mag=    -0.0000
   2 F= -.78753136E+03 E0= -.78753136E+03  d E =-.787531E+03  mag=    -0.0000
   3 F= -.78777296E+03 E0= -.78777296E+03  d E =-.787773E+03  mag=    -0.0000
   4 F= -.78784369E+03 E0= -.78784369E+03  d E =-.787844E+03  mag=    -0.0000
   5 F= -.78798552E+03 E0= -.78798552E+03  d E =-.787986E+03  mag=     0.0000
   6 F= -.78774406E+03 E0= -.78774406E+03  d E =-.787744E+03  mag=     0.0000
   7 F= -.78817900E+03 E0= -.78817900E+03  d E =-.788179E+03  mag=    -0.0000
   8 F= -.78804480E+03 E0= -.78804480E+03  d E =-.788045E+03  mag=     0.0000
   9 F= -.78823475E+03 E0= -.78823475E+03  d E =-.788235E+03  mag=    -0.0000
  10 F= -.78819879E+03 E0= -.78819879E+03  d E =-.788199E+03  mag=    -0.0000
  11 F= -.78826377E+03 E0= -.78826377E+03  d E =-.788264E+03  mag=    -0.0000
  12 F= -.78830739E+03 E0= -.78830739E+03  d E =-.788307E+03  mag=    -0.0000
  13 F= -.78839982E+03 E0= -.78839982E+03  d E =-.788400E+03  mag=    -0.0000
  14 F= -.78843526E+03 E0= -.78843526E+03  d E =-.788435E+03  mag=    -0.0000
  15 F= -.78856990E+03 E0= -.78856990E+03  d E =-.788570E+03  mag=    -0.0000
  16 F= -.78868482E+03 E0= -.78868482E+03  d E =-.788685E+03  mag=    -0.0000
  17 F= -.78869549E+03 E0= -.78869549E+03  d E =-.788695E+03  mag=    -0.0000
  18 F= -.78856620E+03 E0= -.78856620E+03  d E =-.788566E+03  mag=     0.0000
  19 F= -.78877830E+03 E0= -.78877830E+03  d E =-.788778E+03  mag=     0.0000
  20 F= -.78873561E+03 E0= -.78873561E+03  d E =-.788736E+03  mag=     0.0000
  21 F= -.78884803E+03 E0= -.78884803E+03  d E =-.788848E+03  mag=    -0.0000
  22 F= -.78878227E+03 E0= -.78878227E+03  d E =-.788782E+03  mag=    -0.0000
  23 F= -.78887734E+03 E0= -.78887734E+03  d E =-.788877E+03  mag=    -0.0000
  24 F= -.78882249E+03 E0= -.78882249E+03  d E =-.788822E+03  mag=     0.0000
  25 F= -.78889216E+03 E0= -.78889216E+03  d E =-.788892E+03  mag=     0.0000
  26 F= -.78884518E+03 E0= -.78884518E+03  d E =-.788845E+03  mag=     0.0000
  27 F= -.78889350E+03 E0= -.78889350E+03  d E =-.788893E+03  mag=     0.0000
  28 F= -.78887102E+03 E0= -.78887102E+03  d E =-.788871E+03  mag=    -0.0000
  29 F= -.78889816E+03 E0= -.78889816E+03  d E =-.788898E+03  mag=    -0.0000
  30 F= -.78888364E+03 E0= -.78888364E+03  d E =-.788884E+03  mag=    -0.0000
  31 F= -.78890049E+03 E0= -.78890049E+03  d E =-.788900E+03  mag=    -0.0000
  32 F= -.78889769E+03 E0= -.78889769E+03  d E =-.788898E+03  mag=    -0.0000
  33 F= -.78890196E+03 E0= -.78890196E+03  d E =-.788902E+03  mag=    -0.0000
  34 F= -.78889745E+03 E0= -.78889745E+03  d E =-.788897E+03  mag=    -0.0000
  35 F= -.78890562E+03 E0= -.78890562E+03  d E =-.788906E+03  mag=    -0.0000
  36 F= -.78889402E+03 E0= -.78889402E+03  d E =-.788894E+03  mag=    -0.0000
  37 F= -.78890588E+03 E0= -.78890588E+03  d E =-.788906E+03  mag=    -0.0000
  38 F= -.78889326E+03 E0= -.78889326E+03  d E =-.788893E+03  mag=    -0.0000
   1 F= -.78889448E+03 E0= -.78889448E+03  d E =-.165239E-30  mag=    -0.0000

       N       E                     dE             d eps       ncg     rms          rms(c)
DAV:   1    -0.788894457043E+03   -0.78889E+03   -0.11829E-03   568   0.727E-02    0.392E-02
DAV:   2    -0.788894468082E+03   -0.11039E-04   -0.15223E-04   512   0.597E-02    0.341E-02
DAV:   3    -0.788894476836E+03   -0.87538E-05   -0.86115E-05   512   0.324E-02
   1 F= -.78889448E+03 E0= -.78889448E+03  d E =-.165239E-30  mag=    -0.0000

  free  energy   TOTEN  =      -788.89447684 eV
  energy  without entropy=     -788.89447684  energy(sigma->0) =     -788.89447684
```

It has 2 electrons more than the nominal charges would give. It started from PET-OMat's structure, with the bonds round one or two ions bent to hold the extra charge, slightly shaken. In 40 steps F fell by 2.68 eV, E0 ended at −788.8945 eV, and the largest force ended at 0.157 eV/Å. The cell's moment is 0.00 μB, against 0.00 without the defect. The relaxation and the second sampling of k took 339 min of wall time on 16 CPU cores.

Its atoms are F 1 to 4, Si 5 to 17, S 18 to 53, Cu 54 to 57 and Ce 58 to 65. These are the relaxed atoms nearest to the defect, and any others that moved far, with the moments that VASP found in their spheres.

| Atom | From the defect (Å) | Offset x, y, z (Å) | Moved (Å) | Moment (μB) |
|---|---|---|---|---|
| Si17 (the defect's) | 0.00 | 0.00 0.00 0.00 |  | 0.00 |
| S53 | 2.21 | 1.05 1.91 0.37 | 0.55 | 0.00 |
| S51 | 2.27 | −1.31 0.47 1.79 | 0.46 | 0.00 |
| S24 | 2.51 | −1.20 −0.44 −2.16 | 0.21 | 0.00 |
| Ce65 | 3.15 | 1.03 −1.60 2.51 | 0.70 | −0.99 |
| S40 | 3.18 | −1.23 −2.82 0.83 | 0.30 | 0.01 |
| Si13 | 3.20 | −2.49 −1.30 1.55 | 0.24 | 0.00 |
| S18 | 3.22 | 3.12 −0.78 0.16 | 0.20 | 0.00 |
| Si10 | 3.23 | 2.94 1.28 −0.38 | 0.14 | 0.00 |
| Cu55 | 3.28 | −1.72 −2.43 −1.39 | 0.14 | 0.00 |
| Cu54 | 3.66 | 0.12 3.58 −0.78 | 0.57 | 0.00 |
| F3 | 3.75 | −3.12 2.06 0.20 | 0.14 | 0.00 |
| F2 | 3.95 | 1.30 −3.24 −1.84 | 0.09 | 0.00 |
| S36 | 4.08 | −3.96 −0.97 −0.02 | 0.14 | 0.00 |
| S31 | 4.45 | 1.95 0.93 3.90 | 0.31 | 0.00 |

VASP's levels round the last filled one were these, in eV.

```
 spin component 1
 k-point     1 :       0.2300   -0.2720    0.2500
  band No.  band energies     occupation
    212       3.9793      1.00000
    213       4.0717      1.00000
    214       4.1872      1.00000
    215       4.2509      1.00000
    216       4.2812      1.00000
    217       4.3256      1.00000
    218       5.7476      0.00000
    219       6.2574      0.00000
    220       6.5685      0.00000
    221       6.6604      0.00000
    222       6.7395      0.00000
    223       6.8646      0.00000
 spin component 2
 k-point     1 :       0.2300   -0.2720    0.2500
  band No.  band energies     occupation
    212       3.9801      1.00000
    213       4.0706      1.00000
    214       4.1876      1.00000
    215       4.2515      1.00000
    216       4.2808      1.00000
    217       4.3249      1.00000
    218       5.7032      0.00000
    219       6.2914      0.00000
    220       6.6068      0.00000
    221       6.6869      0.00000
    222       6.7408      0.00000
    223       6.8151      0.00000
```

The mean potential at the atoms differs from the perfect cell's so that −0.111 eV is added to each, and the perfect cell's highest filled level, 4.086 eV, is taken away. The shares are from VASP's projections on the atoms.

| Spin | Band | Level (eV) | Filling | Atoms spanned | Largest shares |
|---|---|---|---|---|---|
| up | 217 | 0.13 | 1.00 | 4 | Cu56 42%, Cu57 26%, S25 4% |
| up | 218 | 1.55 | 0.00 | 7 | Si17 27%, Ce65 21%, S24 11% |
| up | 219 | 2.06 | 0.00 | 9.5 | Ce63 24%, Ce59 16%, Si17 11% |
| down | 217 | 0.13 | 1.00 | 4.1 | Cu56 41%, Cu57 27%, S35 4% |
| down | 218 | 1.51 | 0.00 | 6.7 | Si17 26%, Ce65 24%, S24 11% |
| down | 219 | 2.09 | 0.00 | 13.5 | Ce63 16%, Ce59 13%, Si17 11% |

VASP's potentials at the atoms were these, in eV.

```
       1 -81.0713       2 -80.7353       3 -80.7554       4 -80.6760       5 -88.8472
       6 -88.5583       7 -88.6695       8 -88.4495       9 -89.0471      10 -89.5083
      11 -88.4639      12 -88.7013      13 -88.8408      14 -88.5548      15 -89.0025
      16 -89.0151      17 -88.5257      18 -90.4500      19 -90.3673      20 -90.3988
      21 -90.2241      22 -89.6381      23 -89.3297      24 -90.3621      25 -89.6682
      26 -89.4747      27 -89.1094      28 -89.1452      29 -89.5997      30 -89.2981
      31 -89.4144      32 -89.2284      33 -89.3420      34 -89.3590      35 -89.3463
      36 -90.3540      37 -90.2394      38 -90.3731      39 -90.4463      40 -89.7736
      41 -89.3280      42 -89.4046      43 -89.8132      44 -89.5263      45 -89.4180
      46 -89.1369      47 -89.6307      48 -89.5783      49 -89.3358      50 -89.3033
      51 -90.4816      52 -89.3622      53 -90.5050      54 -71.1797      55 -70.9291
      56 -70.6412      57 -70.6436      58 -85.1719      59 -85.1878      60 -84.9117
      61 -85.1017      62 -84.9346      63 -85.3850      64 -84.9666      65 -85.2536
```

The point-charge model gives +0.733 eV for the images. Beyond 5.02 Å the 43 far atoms' potentials differ from the model's by −0.093 V, with a scatter of 0.088 V. So E_corr = 0.733 − (+2)(−0.093) = +0.920 eV.

E_defect − E_perfect = −788.8945 − (−772.2911) = −16.603 eV.

With the second sampling of k the same atoms gave this.

```
   1 F= -.78891246E+03 E0= -.78891246E+03  d E =-.131372E-14  mag=    -0.0000
```

There the difference is −788.9125 − (−772.1946) = −16.718 eV. The error bar is √(0.114² + 0.176² + 0.017²), which is rounded to 0.21 eV.

Against the pure elements, with E_F = 0, E_f = −16.603 + (0.920) − (−8.703) + (+2)(4.117) = 1.25 ± 0.21 eV. It becomes 1.25 − (−0.18) = 1.43 eV when fixed by the rival phases.

##### Its transition levels

Only charge +2 counts as a state of its own, so no level is found.

#### The Si-on-Ce antisite, on site Ce1

##### Charge +1, from the atoms of charge 0

VASP printed this energy after each step of the relaxation, in eV, and then these last iterations.

```
   1 F= -.74811582E+03 E0= -.74811548E+03  d E =-.671310E-03  mag=    -1.0000
   1 F= -.74806002E+03 E0= -.74806002E+03  d E =-.748060E+03  mag=    -1.0000
   2 F= -.74819385E+03 E0= -.74819384E+03  d E =-.748194E+03  mag=    -1.0000
   3 F= -.74828553E+03 E0= -.74828553E+03  d E =-.748286E+03  mag=    -1.0000
   4 F= -.74828619E+03 E0= -.74828619E+03  d E =-.748286E+03  mag=    -1.0000
   5 F= -.74838237E+03 E0= -.74838237E+03  d E =-.748382E+03  mag=    -1.0000
   6 F= -.74834364E+03 E0= -.74834364E+03  d E =-.748344E+03  mag=    -1.0000
   7 F= -.74842248E+03 E0= -.74842248E+03  d E =-.748422E+03  mag=    -1.0000
   8 F= -.74843674E+03 E0= -.74843674E+03  d E =-.748437E+03  mag=    -1.0000
   9 F= -.74844758E+03 E0= -.74844758E+03  d E =-.748448E+03  mag=    -1.0000
  10 F= -.74846583E+03 E0= -.74846583E+03  d E =-.748466E+03  mag=    -1.0000
  11 F= -.74849984E+03 E0= -.74849984E+03  d E =-.748500E+03  mag=    -1.0000
  12 F= -.74847268E+03 E0= -.74847268E+03  d E =-.748473E+03  mag=    -1.0000
  13 F= -.74853618E+03 E0= -.74853618E+03  d E =-.748536E+03  mag=    -1.0000
  14 F= -.74851987E+03 E0= -.74851987E+03  d E =-.748520E+03  mag=    -1.0000
  15 F= -.74857162E+03 E0= -.74857162E+03  d E =-.748572E+03  mag=    -1.0000
  16 F= -.74855417E+03 E0= -.74855417E+03  d E =-.748554E+03  mag=    -1.0000
  17 F= -.74858711E+03 E0= -.74858711E+03  d E =-.748587E+03  mag=    -1.0000
  18 F= -.74857446E+03 E0= -.74857446E+03  d E =-.748574E+03  mag=    -1.0000
  19 F= -.74859977E+03 E0= -.74859977E+03  d E =-.748600E+03  mag=    -1.0000
  20 F= -.74858389E+03 E0= -.74858389E+03  d E =-.748584E+03  mag=    -1.0000
  21 F= -.74860961E+03 E0= -.74860961E+03  d E =-.748610E+03  mag=    -1.0000
  22 F= -.74859237E+03 E0= -.74859237E+03  d E =-.748592E+03  mag=    -1.0000
  23 F= -.74862321E+03 E0= -.74862321E+03  d E =-.748623E+03  mag=    -1.0000
  24 F= -.74861328E+03 E0= -.74861328E+03  d E =-.748613E+03  mag=    -1.0000
  25 F= -.74863774E+03 E0= -.74863774E+03  d E =-.748638E+03  mag=    -1.0000
  26 F= -.74861139E+03 E0= -.74861139E+03  d E =-.748611E+03  mag=    -1.0000
  27 F= -.74864701E+03 E0= -.74864701E+03  d E =-.748647E+03  mag=    -1.0000
  28 F= -.74865541E+03 E0= -.74865541E+03  d E =-.748655E+03  mag=    -1.0000
  29 F= -.74865659E+03 E0= -.74865659E+03  d E =-.748657E+03  mag=    -1.0000
  30 F= -.74865966E+03 E0= -.74865966E+03  d E =-.748660E+03  mag=    -1.0000
  31 F= -.74866964E+03 E0= -.74866964E+03  d E =-.748670E+03  mag=    -1.0000
  32 F= -.74867281E+03 E0= -.74867281E+03  d E =-.748673E+03  mag=    -1.0000
  33 F= -.74868369E+03 E0= -.74868369E+03  d E =-.748684E+03  mag=    -1.0000
  34 F= -.74868148E+03 E0= -.74868148E+03  d E =-.748681E+03  mag=    -1.0000
  35 F= -.74869780E+03 E0= -.74869780E+03  d E =-.748698E+03  mag=    -1.0000
  36 F= -.74868766E+03 E0= -.74868766E+03  d E =-.748688E+03  mag=    -1.0000
  37 F= -.74870868E+03 E0= -.74870868E+03  d E =-.748709E+03  mag=    -1.0000
  38 F= -.74868314E+03 E0= -.74868314E+03  d E =-.748683E+03  mag=    -1.0000
  39 F= -.74871279E+03 E0= -.74871279E+03  d E =-.748713E+03  mag=    -1.0000
  40 F= -.74872020E+03 E0= -.74872020E+03  d E =-.748720E+03  mag=    -1.0000
  41 F= -.74872700E+03 E0= -.74872700E+03  d E =-.748727E+03  mag=    -1.0000
  42 F= -.74872417E+03 E0= -.74872417E+03  d E =-.748724E+03  mag=    -1.0000
  43 F= -.74873224E+03 E0= -.74873224E+03  d E =-.748732E+03  mag=    -1.0000
  44 F= -.74872889E+03 E0= -.74872889E+03  d E =-.748729E+03  mag=    -1.0000
  45 F= -.74873886E+03 E0= -.74873886E+03  d E =-.748739E+03  mag=    -1.0000
  46 F= -.74873548E+03 E0= -.74873548E+03  d E =-.748735E+03  mag=    -1.0000
  47 F= -.74874293E+03 E0= -.74874293E+03  d E =-.748743E+03  mag=    -1.0000
  48 F= -.74873473E+03 E0= -.74873473E+03  d E =-.748735E+03  mag=    -1.0000
  49 F= -.74874673E+03 E0= -.74874673E+03  d E =-.748747E+03  mag=    -1.0000
  50 F= -.74873070E+03 E0= -.74873070E+03  d E =-.748731E+03  mag=    -1.0000
  51 F= -.74874981E+03 E0= -.74874981E+03  d E =-.748750E+03  mag=    -1.0000
  52 F= -.74871143E+03 E0= -.74871143E+03  d E =-.748711E+03  mag=    -1.0000
  53 F= -.74875055E+03 E0= -.74875055E+03  d E =-.748751E+03  mag=    -1.0000
  54 F= -.74874682E+03 E0= -.74874682E+03  d E =-.748747E+03  mag=    -1.0000
  55 F= -.74875415E+03 E0= -.74875415E+03  d E =-.748754E+03  mag=    -1.0000
  56 F= -.74875073E+03 E0= -.74875073E+03  d E =-.748751E+03  mag=    -1.0000
  57 F= -.74875449E+03 E0= -.74875449E+03  d E =-.748754E+03  mag=    -1.0000
  58 F= -.74875343E+03 E0= -.74875343E+03  d E =-.748753E+03  mag=    -1.0000
   1 F= -.74875538E+03 E0= -.74875538E+03  d E =-.829074E-14  mag=    -1.0000

       N       E                     dE             d eps       ncg     rms          rms(c)
DAV:   1    -0.748755337566E+03   -0.74876E+03   -0.16007E-03   528   0.144E-01    0.420E-02
DAV:   2    -0.748755365571E+03   -0.28005E-04   -0.29383E-04   496   0.798E-02    0.344E-02
DAV:   3    -0.748755377064E+03   -0.11493E-04   -0.12259E-04   496   0.496E-02
   1 F= -.74875538E+03 E0= -.74875538E+03  d E =-.829074E-14  mag=    -1.0000

  free  energy   TOTEN  =      -748.75537706 eV
  energy  without entropy=     -748.75537706  energy(sigma->0) =     -748.75537706
```

At this charge every ion could keep its nominal one. It started from an earlier relaxed structure of charge 0, whose atoms had ended in other places. In 60 steps F fell by 0.64 eV, E0 ended at −748.7554 eV, and the largest force ended at 0.137 eV/Å. The cell's moment is −1.00 μB, against 0.00 without the defect. The relaxation and the second sampling of k took 263 min of wall time on 16 CPU cores.

Its atoms are F 1 to 4, Si 5 to 17, S 18 to 53, Cu 54 to 57 and Ce 58 to 64. These are the relaxed atoms nearest to the defect, and any others that moved far, with the moments that VASP found in their spheres.

| Atom | From the defect (Å) | Offset x, y, z (Å) | Moved (Å) | Moment (μB) |
|---|---|---|---|---|
| Si11 (the defect's) | 0.00 | 0.00 0.00 0.00 | 1.79 | 0.00 |
| S28 | 2.13 | −0.13 −1.89 −0.96 | 1.74 | 0.00 |
| S48 | 2.18 | −1.10 1.03 −1.57 | 0.64 | 0.00 |
| S32 | 2.19 | 2.12 0.33 0.44 | 0.43 | 0.00 |
| S34 | 2.19 | −0.41 0.66 2.05 | 0.09 | 0.00 |
| Si15 | 2.93 | −0.72 −0.79 −2.73 | 0.48 | 0.00 |
| Si6 | 3.34 | 2.71 −1.79 0.77 | 0.18 | 0.00 |
| Si16 | 3.63 | −2.43 0.35 2.68 | 0.22 | 0.00 |
| S25 | 3.80 | 1.40 −3.15 1.59 | 0.21 | 0.00 |
| S29 | 3.90 | 1.77 2.97 −1.80 | 0.16 | 0.00 |
| Cu55 | 3.90 | 0.49 2.54 2.92 | 0.11 | 0.00 |
| S39 | 3.94 | −2.74 −1.66 2.29 | 0.14 | 0.00 |
| Ce59 | 4.03 | 3.30 0.38 −2.29 | 0.68 | −0.99 |
| S45 | 4.09 | −2.06 3.53 −0.04 | 0.09 | 0.00 |
| S19 | 4.13 | 1.10 −0.65 −3.93 | 1.68 | 0.00 |
| S41 | 4.77 | −2.28 −1.26 −4.00 | 0.42 | 0.00 |
| F2 | 5.07 | 3.61 1.18 3.36 | 1.12 | 0.00 |
| Si9 | 5.77 | 4.79 0.11 3.22 | 0.54 | 0.00 |
| S30 | 6.24 | 6.00 0.60 −1.61 | 0.42 | 0.00 |
| S35 | 6.44 | −0.69 −4.58 −4.48 | 0.39 | 0.00 |

VASP's levels round the last filled one were these, in eV.

```
 spin component 1
 k-point     1 :       0.2300   -0.2720    0.2500
  band No.  band energies     occupation
    206       3.7267      1.00000
    207       3.8779      1.00000
    208       3.9140      1.00000
    209       3.9980      1.00000
    210       4.0349      1.00000
    211       4.0624      1.00000
    212       5.9257      0.00000
    213       6.2293      0.00000
    214       6.3082      0.00000
    215       6.3642      0.00000
    216       6.4543      0.00000
    217       6.5418      0.00000
 spin component 2
 k-point     1 :       0.2300   -0.2720    0.2500
  band No.  band energies     occupation
    207       3.7267      1.00000
    208       3.8784      1.00000
    209       3.9148      1.00000
    210       3.9965      1.00000
    211       4.0346      1.00000
    212       4.0624      1.00000
    213       5.8649      0.00000
    214       6.1864      0.00000
    215       6.2554      0.00000
    216       6.3201      0.00000
    217       6.4594      0.00000
    218       6.5017      0.00000
```

The mean potential at the atoms differs from the perfect cell's so that +0.179 eV is added to each, and the perfect cell's highest filled level, 4.086 eV, is taken away. The shares are from VASP's projections on the atoms.

| Spin | Band | Level (eV) | Filling | Atoms spanned | Largest shares |
|---|---|---|---|---|---|
| up | 210 | 0.13 | 1.00 | 4.1 | Cu54 35%, Cu56 33%, S25 5% |
| up | 211 | 0.16 | 1.00 | 4.5 | Cu54 34%, Cu56 32%, S25 4% |
| up | 212 | 2.02 | 0.00 | 9.3 | Ce59 23%, Si11 18%, S34 10% |
| down | 211 | 0.13 | 1.00 | 4.2 | Cu54 34%, Cu56 34%, S25 5% |
| down | 212 | 0.16 | 1.00 | 4.4 | Cu54 35%, Cu56 31%, S25 4% |
| down | 213 | 1.96 | 0.00 | 6.8 | Ce59 33%, Si11 15%, S34 9% |

VASP's potentials at the atoms were these, in eV.

```
       1 -80.7633       2 -81.3473       3 -81.0225       4 -81.2825       5 -88.7943
       6 -89.2333       7 -88.9454       8 -88.8387       9 -89.4822      10 -89.1798
      11 -89.9401      12 -88.7053      13 -88.6270      14 -88.9256      15 -89.3932
      16 -89.6641      17 -89.3111      18 -90.6009      19 -90.8083      20 -90.2414
      21 -90.6848      22 -90.1263      23 -89.7467      24 -89.6793      25 -89.6601
      26 -89.9523      27 -89.3957      28 -90.5736      29 -89.9147      30 -89.8585
      31 -89.7533      32 -90.9114      33 -89.5028      34 -91.0530      35 -89.6058
      36 -90.6452      37 -90.7124      38 -90.5647      39 -90.3031      40 -90.0377
      41 -89.9077      42 -89.6560      43 -89.7748      44 -89.2746      45 -89.4659
      46 -89.5404      47 -89.6932      48 -91.0186      49 -89.4132      50 -89.5449
      51 -89.5785      52 -89.8343      53 -89.6280      54 -70.8740      55 -71.2947
      56 -70.8864      57 -71.0380      58 -85.1963      59 -85.4347      60 -85.2844
      61 -85.6099      62 -85.4101      63 -85.4548      64 -85.3440
```

The point-charge model gives +0.183 eV for the images. Beyond 5.02 Å the 40 far atoms' potentials differ from the model's by +0.131 V, with a scatter of 0.133 V. So E_corr = 0.183 − (+1)(0.131) = +0.053 eV.

E_defect − E_perfect = −748.7554 − (−772.2911) = 23.536 eV.

With the second sampling of k the same atoms gave this.

```
   1 F= -.74872986E+03 E0= -.74872986E+03  d E =-.501322E-20  mag=    -1.0000
```

There the difference is −748.7299 − (−772.1946) = 23.465 eV. The error bar is √(0.071² + 0.133² + 0.006²), which is rounded to 0.15 eV.

Against the pure elements, with E_F = 0, E_f = 23.536 + (0.053) + (−28.335) − (−8.703) + (+1)(4.117) = 8.07 ± 0.15 eV. It becomes 8.07 + (−6.57) − (−0.18) = 1.68 eV when fixed by the rival phases.

##### Charge +1, another start

VASP printed this energy after each step of the relaxation, in eV, and then these last iterations.

```
   1 F= -.74645312E+03 E0= -.74645006E+03  d E =-.611699E-02  mag=    -0.8318
   1 F= -.74698222E+03 E0= -.74698155E+03  d E =-.746982E+03  mag=    -0.9919
   2 F= -.74735255E+03 E0= -.74735215E+03  d E =-.747353E+03  mag=    -0.9998
   3 F= -.74755830E+03 E0= -.74755790E+03  d E =-.747558E+03  mag=    -1.0000
   4 F= -.74777086E+03 E0= -.74777061E+03  d E =-.747771E+03  mag=    -1.0000
   5 F= -.74771611E+03 E0= -.74771610E+03  d E =-.747716E+03  mag=    -1.0000
   6 F= -.74792596E+03 E0= -.74792576E+03  d E =-.747926E+03  mag=    -1.0000
   7 F= -.74792276E+03 E0= -.74792276E+03  d E =-.747923E+03  mag=    -1.0000
   8 F= -.74803568E+03 E0= -.74803568E+03  d E =-.748036E+03  mag=    -1.0000
   9 F= -.74805494E+03 E0= -.74805494E+03  d E =-.748055E+03  mag=    -1.0000
  10 F= -.74818128E+03 E0= -.74818128E+03  d E =-.748181E+03  mag=    -1.0000
  11 F= -.74817469E+03 E0= -.74817469E+03  d E =-.748175E+03  mag=    -1.0000
  12 F= -.74824174E+03 E0= -.74824174E+03  d E =-.748242E+03  mag=    -1.0000
  13 F= -.74820713E+03 E0= -.74820713E+03  d E =-.748207E+03  mag=    -1.0000
  14 F= -.74832016E+03 E0= -.74832016E+03  d E =-.748320E+03  mag=    -1.0000
  15 F= -.74832388E+03 E0= -.74832388E+03  d E =-.748324E+03  mag=    -1.0000
  16 F= -.74834437E+03 E0= -.74834437E+03  d E =-.748344E+03  mag=    -1.0000
  17 F= -.74832674E+03 E0= -.74832674E+03  d E =-.748327E+03  mag=    -1.0000
  18 F= -.74835573E+03 E0= -.74835573E+03  d E =-.748356E+03  mag=    -1.0000
  19 F= -.74834396E+03 E0= -.74834396E+03  d E =-.748344E+03  mag=    -1.0000
  20 F= -.74837689E+03 E0= -.74837689E+03  d E =-.748377E+03  mag=    -1.0000
  21 F= -.74835542E+03 E0= -.74835542E+03  d E =-.748355E+03  mag=    -1.0000
  22 F= -.74839145E+03 E0= -.74839145E+03  d E =-.748391E+03  mag=    -1.0000
  23 F= -.74841259E+03 E0= -.74841259E+03  d E =-.748413E+03  mag=    -1.0000
  24 F= -.74843581E+03 E0= -.74843581E+03  d E =-.748436E+03  mag=    -1.0000
  25 F= -.74839465E+03 E0= -.74839465E+03  d E =-.748395E+03  mag=    -1.0000
  26 F= -.74846195E+03 E0= -.74846195E+03  d E =-.748462E+03  mag=    -1.0000
  27 F= -.74847137E+03 E0= -.74847137E+03  d E =-.748471E+03  mag=    -1.0000
  28 F= -.74849006E+03 E0= -.74849006E+03  d E =-.748490E+03  mag=    -1.0000
  29 F= -.74848952E+03 E0= -.74848952E+03  d E =-.748490E+03  mag=    -1.0000
  30 F= -.74850769E+03 E0= -.74850769E+03  d E =-.748508E+03  mag=    -1.0000
  31 F= -.74850007E+03 E0= -.74850007E+03  d E =-.748500E+03  mag=    -1.0000
  32 F= -.74851792E+03 E0= -.74851792E+03  d E =-.748518E+03  mag=    -1.0000
  33 F= -.74851110E+03 E0= -.74851110E+03  d E =-.748511E+03  mag=    -1.0000
  34 F= -.74852167E+03 E0= -.74852167E+03  d E =-.748522E+03  mag=    -1.0000
  35 F= -.74851798E+03 E0= -.74851798E+03  d E =-.748518E+03  mag=    -1.0000
  36 F= -.74852718E+03 E0= -.74852718E+03  d E =-.748527E+03  mag=    -1.0000
  37 F= -.74852031E+03 E0= -.74852031E+03  d E =-.748520E+03  mag=    -1.0000
  38 F= -.74853168E+03 E0= -.74853168E+03  d E =-.748532E+03  mag=    -1.0000
  39 F= -.74852243E+03 E0= -.74852243E+03  d E =-.748522E+03  mag=    -1.0000
  40 F= -.74853958E+03 E0= -.74853958E+03  d E =-.748540E+03  mag=    -1.0000
  41 F= -.74852986E+03 E0= -.74852986E+03  d E =-.748530E+03  mag=    -1.0000
  42 F= -.74855719E+03 E0= -.74855719E+03  d E =-.748557E+03  mag=    -1.0000
  43 F= -.74856604E+03 E0= -.74856604E+03  d E =-.748566E+03  mag=    -1.0000
  44 F= -.74858835E+03 E0= -.74858835E+03  d E =-.748588E+03  mag=    -1.0000
  45 F= -.74857632E+03 E0= -.74857632E+03  d E =-.748576E+03  mag=    -1.0000
  46 F= -.74862850E+03 E0= -.74862850E+03  d E =-.748629E+03  mag=    -1.0000
  47 F= -.74863423E+03 E0= -.74863423E+03  d E =-.748634E+03  mag=    -1.0000
  48 F= -.74866043E+03 E0= -.74866043E+03  d E =-.748660E+03  mag=    -1.0000
  49 F= -.74865122E+03 E0= -.74865122E+03  d E =-.748651E+03  mag=    -1.0000
  50 F= -.74867299E+03 E0= -.74867299E+03  d E =-.748673E+03  mag=    -1.0000
  51 F= -.74864414E+03 E0= -.74864414E+03  d E =-.748644E+03  mag=    -1.0000
  52 F= -.74867610E+03 E0= -.74867610E+03  d E =-.748676E+03  mag=    -1.0000
  53 F= -.74867667E+03 E0= -.74867667E+03  d E =-.748677E+03  mag=    -1.0000
  54 F= -.74868049E+03 E0= -.74868049E+03  d E =-.748680E+03  mag=    -1.0000
  55 F= -.74867833E+03 E0= -.74867833E+03  d E =-.748678E+03  mag=    -1.0000
  56 F= -.74868196E+03 E0= -.74868196E+03  d E =-.748682E+03  mag=    -1.0000
  57 F= -.74868056E+03 E0= -.74868056E+03  d E =-.748681E+03  mag=    -1.0000
  58 F= -.74868434E+03 E0= -.74868434E+03  d E =-.748684E+03  mag=    -1.0000
  59 F= -.74867994E+03 E0= -.74867994E+03  d E =-.748680E+03  mag=    -1.0000
   1 F= -.74868200E+03 E0= -.74868200E+03  d E =-.301377E-22  mag=    -1.0000

       N       E                     dE             d eps       ncg     rms          rms(c)
DAV:   1    -0.748681960736E+03   -0.74868E+03   -0.18508E-03   536   0.125E-01    0.598E-02
DAV:   2    -0.748681984535E+03   -0.23799E-04   -0.31692E-04   488   0.848E-02    0.466E-02
DAV:   3    -0.748682002243E+03   -0.17709E-04   -0.18518E-04   472   0.441E-02
   1 F= -.74868200E+03 E0= -.74868200E+03  d E =-.301377E-22  mag=    -1.0000

  free  energy   TOTEN  =      -748.68200224 eV
  energy  without entropy=     -748.68200224  energy(sigma->0) =     -748.68200224
```

At this charge every ion could keep its nominal one. It started from the perfect crystal's positions, slightly shaken. In 61 steps F fell by 2.23 eV, E0 ended at −748.6820 eV, and the largest force ended at 0.177 eV/Å. The relaxation hadn't ended, with about 0.08 eV still to gain, so the energy is an upper bound. The cell's moment is −1.00 μB, against 0.00 without the defect. The relaxation and the second sampling of k took 241 min of wall time on 16 CPU cores.

Its atoms are F 1 to 4, Si 5 to 17, S 18 to 53, Cu 54 to 57 and Ce 58 to 64. These are the relaxed atoms nearest to the defect, and any others that moved far, with the moments that VASP found in their spheres.

| Atom | From the defect (Å) | Offset x, y, z (Å) | Moved (Å) | Moment (μB) |
|---|---|---|---|---|
| Si11 (the defect's) | 0.00 | 0.00 0.00 0.00 | 1.30 | 0.00 |
| S48 | 2.19 | −1.54 1.05 −1.14 | 0.51 | 0.00 |
| S32 | 2.20 | 1.95 0.99 0.16 | 0.44 | 0.00 |
| S25 | 2.23 | 0.57 −1.79 1.20 | 1.20 | 0.00 |
| S34 | 2.43 | −0.53 1.24 2.02 | 0.15 | 0.00 |
| S28 | 2.46 | 0.48 −1.20 −2.09 | 0.62 | 0.00 |
| Si6 | 2.79 | 2.49 −1.02 0.72 | 0.29 | 0.00 |
| Si15 | 3.12 | −0.97 0.02 −2.96 | 0.34 | 0.00 |
| Si16 | 3.79 | −2.51 0.99 2.66 | 0.14 | 0.00 |
| S39 | 3.84 | −2.92 −1.03 2.26 | 0.07 | 0.00 |
| Ce59 | 3.87 | 2.75 0.72 −2.63 | 0.21 | −0.99 |
| S26 | 4.12 | 3.51 −1.98 −0.84 | 0.28 | 0.00 |
| Cu55 | 4.21 | 0.41 3.09 2.84 | 0.13 | 0.00 |
| S44 | 4.23 | −3.55 −2.01 −1.09 | 0.19 | 0.00 |
| F2 | 4.53 | 3.20 2.06 2.45 | 0.36 | 0.00 |
| S21 | 4.66 | 3.85 −1.02 2.41 | 0.34 | 0.00 |
| S41 | 4.90 | −2.57 −0.61 −4.13 | 0.37 | 0.00 |
| Cu56 | 5.27 | 2.62 −2.24 3.99 | 0.78 | 0.00 |
| Cu54 | 6.31 | −4.77 −2.21 3.49 | 0.40 | 0.00 |
| S35 | 6.68 | 2.89 −4.37 4.14 | 0.31 | 0.00 |

These pairs are much closer than any of their kind in the perfect crystal: Si–Si at 2.79 Å.

VASP's levels round the last filled one were these, in eV.

```
 spin component 1
 k-point     1 :       0.2300   -0.2720    0.2500
  band No.  band energies     occupation
    206       3.6824      1.00000
    207       3.7392      1.00000
    208       3.8273      1.00000
    209       3.8849      1.00000
    210       3.9334      1.00000
    211       3.9917      1.00000
    212       5.4998      0.00000
    213       6.2178      0.00000
    214       6.2977      0.00000
    215       6.4048      0.00000
    216       6.5211      0.00000
    217       6.5900      0.00000
 spin component 2
 k-point     1 :       0.2300   -0.2720    0.2500
  band No.  band energies     occupation
    207       3.6837      1.00000
    208       3.7373      1.00000
    209       3.8243      1.00000
    210       3.8850      1.00000
    211       3.9349      1.00000
    212       3.9946      1.00000
    213       5.4886      0.00000
    214       6.1886      0.00000
    215       6.2551      0.00000
    216       6.3636      0.00000
    217       6.5241      0.00000
    218       6.5659      0.00000
```

The mean potential at the atoms differs from the perfect cell's so that +0.185 eV is added to each, and the perfect cell's highest filled level, 4.086 eV, is taken away. The shares are from VASP's projections on the atoms.

| Spin | Band | Level (eV) | Filling | Atoms spanned | Largest shares |
|---|---|---|---|---|---|
| up | 211 | 0.09 | 1.00 | 4.6 | Cu54 41%, Cu55 19%, Cu57 6% |
| up | 212 | 1.60 | 0.00 | 7.4 | Si11 30%, S48 14%, S25 11% |
| down | 212 | 0.09 | 1.00 | 4.5 | Cu54 42%, Cu55 18%, Cu57 7% |
| down | 213 | 1.59 | 0.00 | 7.5 | Si11 30%, S48 13%, S25 11% |

VASP's potentials at the atoms were these, in eV.

```
       1 -80.7968       2 -81.3349       3 -81.0810       4 -81.0075       5 -88.7847
       6 -89.5096       7 -88.8822       8 -88.8386       9 -89.6216      10 -89.1748
      11 -89.9960      12 -88.6318      13 -88.6560      14 -89.0062      15 -89.2816
      16 -89.4270      17 -89.3486      18 -90.6189      19 -90.8489      20 -90.2261
      21 -91.2006      22 -89.9823      23 -89.7499      24 -89.6031      25 -90.4304
      26 -90.0258      27 -89.3395      28 -90.1277      29 -89.7689      30 -89.7431
      31 -89.6623      32 -90.8178      33 -89.4796      34 -90.1880      35 -89.8350
      36 -90.6563      37 -90.6341      38 -90.5901      39 -90.3536      40 -90.1012
      41 -90.0132      42 -89.6289      43 -89.7577      44 -89.2509      45 -89.4739
      46 -89.5776      47 -89.8251      48 -90.7786      49 -89.3593      50 -89.5426
      51 -89.6676      52 -89.8863      53 -89.6447      54 -71.0505      55 -71.1015
      56 -71.4938      57 -70.9573      58 -85.1406      59 -85.4552      60 -85.4051
      61 -85.6395      62 -85.5139      63 -85.4712      64 -85.3909
```

The point-charge model gives +0.183 eV for the images. Beyond 5.02 Å the 40 far atoms' potentials differ from the model's by +0.166 V, with a scatter of 0.134 V. So E_corr = 0.183 − (+1)(0.166) = +0.017 eV.

E_defect − E_perfect = −748.6820 − (−772.2911) = 23.609 eV.

With the second sampling of k the same atoms gave this.

```
   1 F= -.74867693E+03 E0= -.74867693E+03  d E =-.226815E-27  mag=    -1.0000
```

There the difference is −748.6769 − (−772.1946) = 23.518 eV. The error bar is √(0.091² + 0.134² + 0.076²), which is rounded to 0.18 eV.

Against the pure elements, with E_F = 0, E_f = 23.609 + (0.017) + (−28.335) − (−8.703) + (+1)(4.117) = 8.11 ± 0.18 eV. It becomes 8.11 + (−6.57) − (−0.18) = 1.72 eV when fixed by the rival phases. The first start shown for this charge has a formation energy lower by 0.038 eV, and that one counts.

##### Charge 0, from the atoms of charge +1

VASP printed this energy after each step of the relaxation, in eV, and then these last iterations.

```
   1 F= -.74318805E+03 E0= -.74318805E+03  d E =-.750394E-12  mag=    -2.0000
   1 F= -.74359418E+03 E0= -.74359418E+03  d E =-.743594E+03  mag=    -2.0000
   2 F= -.74364458E+03 E0= -.74364458E+03  d E =-.743645E+03  mag=    -2.0000
   3 F= -.74376771E+03 E0= -.74376771E+03  d E =-.743768E+03  mag=    -2.0000
   4 F= -.74377316E+03 E0= -.74377316E+03  d E =-.743773E+03  mag=    -2.0000
   5 F= -.74384158E+03 E0= -.74384158E+03  d E =-.743842E+03  mag=    -2.0000
   6 F= -.74381102E+03 E0= -.74381102E+03  d E =-.743811E+03  mag=    -2.0000
   7 F= -.74390362E+03 E0= -.74390362E+03  d E =-.743904E+03  mag=    -2.0000
   8 F= -.74386459E+03 E0= -.74386459E+03  d E =-.743865E+03  mag=    -2.0000
   9 F= -.74392890E+03 E0= -.74392890E+03  d E =-.743929E+03  mag=    -2.0000
  10 F= -.74392373E+03 E0= -.74392373E+03  d E =-.743924E+03  mag=    -2.0000
  11 F= -.74394277E+03 E0= -.74394277E+03  d E =-.743943E+03  mag=    -2.0000
  12 F= -.74394385E+03 E0= -.74394385E+03  d E =-.743944E+03  mag=    -2.0000
  13 F= -.74397281E+03 E0= -.74397281E+03  d E =-.743973E+03  mag=    -2.0000
  14 F= -.74400173E+03 E0= -.74400173E+03  d E =-.744002E+03  mag=    -2.0000
  15 F= -.74397831E+03 E0= -.74397831E+03  d E =-.743978E+03  mag=    -2.0000
  16 F= -.74405378E+03 E0= -.74405378E+03  d E =-.744054E+03  mag=    -2.0000
  17 F= -.74406530E+03 E0= -.74406530E+03  d E =-.744065E+03  mag=    -2.0000
  18 F= -.74409592E+03 E0= -.74409592E+03  d E =-.744096E+03  mag=    -2.0000
  19 F= -.74407537E+03 E0= -.74407537E+03  d E =-.744075E+03  mag=    -2.0000
  20 F= -.74411866E+03 E0= -.74411866E+03  d E =-.744119E+03  mag=    -2.0000
  21 F= -.74410767E+03 E0= -.74410767E+03  d E =-.744108E+03  mag=    -2.0000
  22 F= -.74413196E+03 E0= -.74413196E+03  d E =-.744132E+03  mag=    -2.0000
  23 F= -.74412968E+03 E0= -.74412968E+03  d E =-.744130E+03  mag=    -2.0000
  24 F= -.74414697E+03 E0= -.74414697E+03  d E =-.744147E+03  mag=    -2.0000
  25 F= -.74413508E+03 E0= -.74413508E+03  d E =-.744135E+03  mag=    -2.0000
  26 F= -.74415641E+03 E0= -.74415641E+03  d E =-.744156E+03  mag=    -2.0000
  27 F= -.74414441E+03 E0= -.74414441E+03  d E =-.744144E+03  mag=    -2.0000
  28 F= -.74416230E+03 E0= -.74416230E+03  d E =-.744162E+03  mag=    -2.0000
  29 F= -.74415131E+03 E0= -.74415131E+03  d E =-.744151E+03  mag=    -2.0000
  30 F= -.74416583E+03 E0= -.74416583E+03  d E =-.744166E+03  mag=    -2.0000
  31 F= -.74415528E+03 E0= -.74415528E+03  d E =-.744155E+03  mag=    -2.0000
  32 F= -.74416879E+03 E0= -.74416879E+03  d E =-.744169E+03  mag=    -2.0000
  33 F= -.74416024E+03 E0= -.74416024E+03  d E =-.744160E+03  mag=    -2.0000
  34 F= -.74417067E+03 E0= -.74417067E+03  d E =-.744171E+03  mag=    -2.0000
  35 F= -.74415663E+03 E0= -.74415663E+03  d E =-.744157E+03  mag=    -2.0000
  36 F= -.74417268E+03 E0= -.74417268E+03  d E =-.744173E+03  mag=    -2.0000
  37 F= -.74414467E+03 E0= -.74414467E+03  d E =-.744145E+03  mag=    -2.0000
  38 F= -.74417479E+03 E0= -.74417479E+03  d E =-.744175E+03  mag=    -2.0000
  39 F= -.74417302E+03 E0= -.74417302E+03  d E =-.744173E+03  mag=    -2.0000
   1 F= -.74417384E+03 E0= -.74417384E+03  d E =-.420277E-21  mag=    -2.0000

       N       E                     dE             d eps       ncg     rms          rms(c)
DAV:   1    -0.744173823240E+03   -0.74417E+03   -0.32235E-04   496   0.892E-02    0.253E-02
DAV:   2    -0.744173830318E+03   -0.70788E-05   -0.95352E-05   496   0.406E-02    0.211E-02
DAV:   3    -0.744173835949E+03   -0.56309E-05   -0.54281E-05   472   0.307E-02
   1 F= -.74417384E+03 E0= -.74417384E+03  d E =-.420277E-21  mag=    -2.0000

  free  energy   TOTEN  =      -744.17383595 eV
  energy  without entropy=     -744.17383595  energy(sigma->0) =     -744.17383595
```

It has 1 electron more than the nominal charges would give. It started from an earlier relaxed structure of charge +1, whose atoms had ended in other places. In 41 steps F fell by 0.99 eV, E0 ended at −744.1738 eV, and the largest force ended at 0.132 eV/Å. The cell's moment is −2.00 μB, against 0.00 without the defect. The relaxation and the second sampling of k took 210 min of wall time on 16 CPU cores.

Its atoms are F 1 to 4, Si 5 to 17, S 18 to 53, Cu 54 to 57 and Ce 58 to 64. These are the relaxed atoms nearest to the defect, and any others that moved far, with the moments that VASP found in their spheres.

| Atom | From the defect (Å) | Offset x, y, z (Å) | Moved (Å) | Moment (μB) |
|---|---|---|---|---|
| Si11 (the defect's) | 0.00 | 0.00 0.00 0.00 | 1.13 | −0.22 |
| S48 | 2.25 | −1.25 1.32 −1.33 | 0.22 | −0.04 |
| S32 | 2.26 | 2.07 0.82 0.37 | 0.15 | −0.01 |
| S28 | 2.41 | 0.63 −1.22 −1.98 | 0.51 | −0.07 |
| S34 | 2.54 | −0.33 1.28 2.16 | 0.11 | −0.07 |
| Si15 | 3.08 | −0.70 0.06 −3.00 | 0.12 | 0.00 |
| Si6 | 3.20 | 2.87 −1.14 0.85 | 0.10 | 0.00 |
| S25 | 3.28 | 1.48 −2.48 1.58 | 0.19 | −0.03 |
| S39 | 3.79 | −2.69 −0.97 2.50 | 0.10 | 0.00 |
| Si16 | 3.81 | −2.28 1.06 2.86 | 0.13 | 0.00 |
| S44 | 3.84 | −3.18 −1.94 −0.92 | 0.11 | 0.00 |
| Ce59 | 3.89 | 3.00 0.70 −2.38 | 0.13 | −1.00 |
| Si13 | 4.30 | −4.06 −1.16 0.79 | 0.07 | 0.00 |
| S29 | 4.34 | 1.80 3.59 −1.63 | 0.05 | 0.00 |
| Cu54 | 6.21 | −4.52 −2.16 3.68 | 0.37 | 0.00 |

VASP's levels round the last filled one were these, in eV.

```
 spin component 1
 k-point     1 :       0.2300   -0.2720    0.2500
  band No.  band energies     occupation
    206       3.7877      1.00000
    207       3.8174      1.00000
    208       3.8755      1.00000
    209       3.8901      1.00000
    210       3.9205      1.00000
    211       3.9977      1.00000
    212       4.7600      0.00000
    213       6.2820      0.00000
    214       6.3497      0.00000
    215       6.4048      0.00000
    216       6.5263      0.00000
    217       6.6020      0.00000
 spin component 2
 k-point     1 :       0.2300   -0.2720    0.2500
  band No.  band energies     occupation
    208       3.7790      1.00000
    209       3.8343      1.00000
    210       3.8776      1.00000
    211       3.8804      1.00000
    212       3.9724      1.00000
    213       4.0368      1.00000
    214       6.1673      0.00000
    215       6.2490      0.00000
    216       6.3341      0.00000
    217       6.5106      0.00000
    218       6.5534      0.00000
    219       6.6191      0.00000
```

The mean potential at the atoms differs from the perfect cell's so that +0.168 eV is added to each, and the perfect cell's highest filled level, 4.086 eV, is taken away. The shares are from VASP's projections on the atoms.

| Spin | Band | Level (eV) | Filling | Atoms spanned | Largest shares |
|---|---|---|---|---|---|
| up | 211 | 0.08 | 1.00 | 5.3 | Cu54 38%, Cu56 14%, Cu55 12% |
| up | 212 | 0.84 | 0.00 | 6.6 | Si11 32%, Cu55 11%, S34 10% |
| down | 213 | 0.12 | 1.00 | 7.6 | Cu56 30%, Cu55 13%, Cu54 11% |
| down | 214 | 2.25 | 0.00 | 5.4 | Ce59 41%, Ce63 7%, Ce61 5% |

E_defect − E_perfect = −744.1738 − (−772.2911) = 28.117 eV.

With the second sampling of k the same atoms gave this.

```
   1 F= -.74410936E+03 E0= -.74410936E+03  d E =-.542844E-19  mag=     0.0000
```

There the difference is −744.1094 − (−772.1946) = 28.085 eV. The error bar is √(0.032² + 0.007²), which is rounded to 0.03 eV.

Against the pure elements, with E_F = 0, E_f = 28.117 + (−28.335) − (−8.703) = 8.49 ± 0.03 eV. It becomes 8.49 + (−6.57) − (−0.18) = 2.10 eV when fixed by the rival phases.

##### Charge 0, another start

VASP printed this energy after each step of the relaxation, in eV, and then these last iterations.

```
   1 F= -.74331758E+03 E0= -.74331453E+03  d E =-.610646E-02  mag=    -0.0000
   1 F= -.74352426E+03 E0= -.74352423E+03  d E =-.743524E+03  mag=    -0.0000
   2 F= -.74368599E+03 E0= -.74368599E+03  d E =-.743686E+03  mag=    -0.0000
   3 F= -.74354498E+03 E0= -.74354498E+03  d E =-.743545E+03  mag=     0.0000
   4 F= -.74398418E+03 E0= -.74398418E+03  d E =-.743984E+03  mag=    -0.0000
   5 F= -.74393008E+03 E0= -.74393008E+03  d E =-.743930E+03  mag=    -0.0000
   6 F= -.74406123E+03 E0= -.74406123E+03  d E =-.744061E+03  mag=     0.0000
   7 F= -.74401993E+03 E0= -.74401993E+03  d E =-.744020E+03  mag=     0.0000
   8 F= -.74410008E+03 E0= -.74410008E+03  d E =-.744100E+03  mag=     0.0000
   9 F= -.74403920E+03 E0= -.74403920E+03  d E =-.744039E+03  mag=     0.0000
  10 F= -.74411859E+03 E0= -.74411859E+03  d E =-.744119E+03  mag=     0.0000
  11 F= -.74409471E+03 E0= -.74409471E+03  d E =-.744095E+03  mag=    -0.0000
  12 F= -.74412957E+03 E0= -.74412957E+03  d E =-.744130E+03  mag=     0.0000
  13 F= -.74410703E+03 E0= -.74410703E+03  d E =-.744107E+03  mag=    -0.0000
  14 F= -.74413235E+03 E0= -.74413235E+03  d E =-.744132E+03  mag=    -0.0000
  15 F= -.74411339E+03 E0= -.74411339E+03  d E =-.744113E+03  mag=    -0.0000
  16 F= -.74413485E+03 E0= -.74413485E+03  d E =-.744135E+03  mag=    -0.0000
  17 F= -.74412856E+03 E0= -.74412856E+03  d E =-.744129E+03  mag=    -0.0000
  18 F= -.74413730E+03 E0= -.74413730E+03  d E =-.744137E+03  mag=    -0.0000
  19 F= -.74413322E+03 E0= -.74413322E+03  d E =-.744133E+03  mag=    -0.0000
  20 F= -.74413701E+03 E0= -.74413701E+03  d E =-.744137E+03  mag=    -0.0000
  21 F= -.74413142E+03 E0= -.74413142E+03  d E =-.744131E+03  mag=    -0.0000
   1 F= -.74413452E+03 E0= -.74413452E+03  d E =-.559815E-13  mag=    -0.0000

       N       E                     dE             d eps       ncg     rms          rms(c)
DAV:   1    -0.744134439994E+03   -0.74413E+03   -0.19935E-03   536   0.263E-01    0.387E-02
DAV:   2    -0.744134495842E+03   -0.55848E-04   -0.58266E-04   496   0.108E-01    0.394E-02
DAV:   3    -0.744134521099E+03   -0.25256E-04   -0.25087E-04   496   0.701E-02
   1 F= -.74413452E+03 E0= -.74413452E+03  d E =-.559815E-13  mag=    -0.0000

  free  energy   TOTEN  =      -744.13452110 eV
  energy  without entropy=     -744.13452110  energy(sigma->0) =     -744.13452110
```

It has 1 electron more than the nominal charges would give. It started from PET-OMat's structure, with the bonds round one or two ions bent to hold the extra charge, slightly shaken. In 23 steps F fell by 0.82 eV, E0 ended at −744.1345 eV, and the largest force ended at 0.127 eV/Å. The cell's moment is 0.00 μB, against 0.00 without the defect. The relaxation and the second sampling of k took 200 min of wall time on 16 CPU cores.

Its atoms are F 1 to 4, Si 5 to 17, S 18 to 53, Cu 54 to 57 and Ce 58 to 64. These are the relaxed atoms nearest to the defect, and any others that moved far, with the moments that VASP found in their spheres.

| Atom | From the defect (Å) | Offset x, y, z (Å) | Moved (Å) | Moment (μB) |
|---|---|---|---|---|
| Si11 (the defect's) | 0.00 | 0.00 0.00 0.00 | 1.13 | 0.22 |
| S48 | 2.24 | −1.23 1.33 −1.32 | 0.23 | 0.04 |
| S32 | 2.26 | 2.07 0.82 0.38 | 0.16 | 0.02 |
| S28 | 2.40 | 0.64 −1.21 −1.97 | 0.53 | 0.08 |
| S34 | 2.55 | −0.32 1.29 2.17 | 0.10 | 0.07 |
| Si15 | 3.07 | −0.69 0.07 −2.99 | 0.13 | 0.00 |
| Si6 | 3.21 | 2.88 −1.13 0.85 | 0.10 | 0.00 |
| S25 | 3.29 | 1.48 −2.47 1.58 | 0.20 | 0.02 |
| S39 | 3.79 | −2.68 −0.97 2.49 | 0.10 | 0.00 |
| Si16 | 3.80 | −2.27 1.06 2.85 | 0.13 | 0.00 |
| S44 | 3.84 | −3.17 −1.95 −0.93 | 0.12 | 0.00 |
| Ce59 | 3.90 | 3.02 0.71 −2.36 | 0.14 | −0.99 |
| Si13 | 4.29 | −4.05 −1.17 0.78 | 0.07 | 0.00 |
| S29 | 4.35 | 1.83 3.59 −1.64 | 0.04 | 0.00 |
| Cu54 | 6.21 | −4.51 −2.17 3.68 | 0.37 | 0.01 |

VASP's levels round the last filled one were these, in eV.

```
 spin component 1
 k-point     1 :       0.2300   -0.2720    0.2500
  band No.  band energies     occupation
    207       3.7847      1.00000
    208       3.8426      1.00000
    209       3.8849      1.00000
    210       3.9028      1.00000
    211       3.9790      1.00000
    212       4.0402      1.00000
    213       6.2461      0.00000
    214       6.2962      0.00000
    215       6.3989      0.00000
    216       6.4962      0.00000
    217       6.5702      0.00000
    218       6.6263      0.00000
 spin component 2
 k-point     1 :       0.2300   -0.2720    0.2500
  band No.  band energies     occupation
    207       3.7856      1.00000
    208       3.8227      1.00000
    209       3.8901      1.00000
    210       3.9033      1.00000
    211       3.9253      1.00000
    212       4.0036      1.00000
    213       4.7607      0.00000
    214       6.2203      0.00000
    215       6.2870      0.00000
    216       6.3554      0.00000
    217       6.5281      0.00000
    218       6.5743      0.00000
```

The mean potential at the atoms differs from the perfect cell's so that +0.168 eV is added to each, and the perfect cell's highest filled level, 4.086 eV, is taken away. The shares are from VASP's projections on the atoms.

| Spin | Band | Level (eV) | Filling | Atoms spanned | Largest shares |
|---|---|---|---|---|---|
| up | 212 | 0.12 | 1.00 | 8.3 | Cu56 26%, Cu55 14%, Cu54 13% |
| up | 213 | 2.33 | 0.00 | 8.4 | Ce59 28%, Ce61 17%, Si8 5% |
| down | 212 | 0.09 | 1.00 | 5.2 | Cu54 40%, Cu55 12%, Cu56 11% |
| down | 213 | 0.84 | 0.00 | 6.7 | Si11 32%, Cu55 12%, S34 11% |

E_defect − E_perfect = −744.1345 − (−772.2911) = 28.157 eV.

With the second sampling of k the same atoms gave this.

```
   1 F= -.74410506E+03 E0= -.74410506E+03  d E =-.624419E-21  mag=     0.0000
```

There the difference is −744.1051 − (−772.1946) = 28.089 eV. The error bar is √(0.067² + 0.009²), which is rounded to 0.07 eV.

Against the pure elements, with E_F = 0, E_f = 28.157 + (−28.335) − (−8.703) = 8.52 ± 0.07 eV. It becomes 8.52 + (−6.57) − (−0.18) = 2.14 eV when fixed by the rival phases. The first start shown for this charge has a formation energy lower by 0.039 eV, and that one counts.

##### Charge −1

VASP printed this energy after each step of the relaxation, in eV, and then these last iterations.

```
   1 F= -.73782654E+03 E0= -.73782654E+03  d E =-.233402E-14  mag=    -1.0000
   1 F= -.73908477E+03 E0= -.73908477E+03  d E =-.739085E+03  mag=    -1.0000
   2 F= -.73958954E+03 E0= -.73958954E+03  d E =-.739590E+03  mag=    -1.0000
   3 F= -.73978301E+03 E0= -.73978301E+03  d E =-.739783E+03  mag=    -1.0000
   4 F= -.73967765E+03 E0= -.73967765E+03  d E =-.739678E+03  mag=    -1.0000
   5 F= -.73990302E+03 E0= -.73990302E+03  d E =-.739903E+03  mag=    -1.0000
   6 F= -.73978755E+03 E0= -.73978755E+03  d E =-.739788E+03  mag=    -1.0000
   7 F= -.73993494E+03 E0= -.73993494E+03  d E =-.739935E+03  mag=    -1.0000
   8 F= -.73988331E+03 E0= -.73988331E+03  d E =-.739883E+03  mag=    -1.0000
   9 F= -.73995612E+03 E0= -.73995612E+03  d E =-.739956E+03  mag=    -1.0000
  10 F= -.73994000E+03 E0= -.73994000E+03  d E =-.739940E+03  mag=    -1.0000
  11 F= -.73996784E+03 E0= -.73996784E+03  d E =-.739968E+03  mag=    -1.0000
  12 F= -.73996374E+03 E0= -.73996374E+03  d E =-.739964E+03  mag=    -1.0000
  13 F= -.73997950E+03 E0= -.73997950E+03  d E =-.739980E+03  mag=    -1.0000
  14 F= -.73996909E+03 E0= -.73996909E+03  d E =-.739969E+03  mag=    -1.0000
  15 F= -.73999015E+03 E0= -.73999015E+03  d E =-.739990E+03  mag=    -1.0000
  16 F= -.73997895E+03 E0= -.73997895E+03  d E =-.739979E+03  mag=    -1.0000
  17 F= -.73999480E+03 E0= -.73999480E+03  d E =-.739995E+03  mag=    -1.0000
  18 F= -.73998101E+03 E0= -.73998101E+03  d E =-.739981E+03  mag=    -1.0000
  19 F= -.73999730E+03 E0= -.73999730E+03  d E =-.739997E+03  mag=    -1.0000
  20 F= -.73998120E+03 E0= -.73998120E+03  d E =-.739981E+03  mag=    -1.0000
  21 F= -.74000256E+03 E0= -.74000256E+03  d E =-.740003E+03  mag=    -1.0000
  22 F= -.73998604E+03 E0= -.73998604E+03  d E =-.739986E+03  mag=    -1.0000
  23 F= -.74000467E+03 E0= -.74000467E+03  d E =-.740005E+03  mag=    -1.0000
  24 F= -.73999206E+03 E0= -.73999206E+03  d E =-.739992E+03  mag=    -1.0000
  25 F= -.74000504E+03 E0= -.74000504E+03  d E =-.740005E+03  mag=    -1.0000
  26 F= -.73998059E+03 E0= -.73998059E+03  d E =-.739981E+03  mag=    -1.0000
  27 F= -.74000661E+03 E0= -.74000661E+03  d E =-.740007E+03  mag=    -1.0000
  28 F= -.74000245E+03 E0= -.74000245E+03  d E =-.740002E+03  mag=    -1.0000
   1 F= -.74000393E+03 E0= -.74000393E+03  d E =-.111172E-39  mag=    -1.0000

       N       E                     dE             d eps       ncg     rms          rms(c)
DAV:   1    -0.740003897675E+03   -0.74000E+03   -0.22496E-03   608   0.268E-01    0.733E-02
DAV:   2    -0.740003919491E+03   -0.21816E-04   -0.33299E-04   496   0.854E-02    0.664E-02
DAV:   3    -0.740003929653E+03   -0.10162E-04   -0.15737E-04   496   0.484E-02
   1 F= -.74000393E+03 E0= -.74000393E+03  d E =-.111172E-39  mag=    -1.0000

  free  energy   TOTEN  =      -740.00392965 eV
  energy  without entropy=     -740.00392965  energy(sigma->0) =     -740.00392965
```

It has 2 electrons more than the nominal charges would give. It started from the perfect crystal's positions, with the bonds round one or two ions bent to hold the extra charge, slightly shaken. In 30 steps F fell by 2.18 eV, E0 ended at −740.0039 eV, and the largest force ended at 0.138 eV/Å. The cell's moment is −1.00 μB, against 0.00 without the defect. The relaxation and the second sampling of k took 214 min of wall time on 16 CPU cores.

Its atoms are F 1 to 4, Si 5 to 17, S 18 to 53, Cu 54 to 57 and Ce 58 to 64. These are the relaxed atoms nearest to the defect, and any others that moved far, with the moments that VASP found in their spheres.

| Atom | From the defect (Å) | Offset x, y, z (Å) | Moved (Å) | Moment (μB) |
|---|---|---|---|---|
| Si11 (the defect's) | 0.00 | 0.00 0.00 0.00 | 0.73 | 0.00 |
| S48 | 2.37 | −1.10 1.69 −1.24 | 0.12 | 0.00 |
| S32 | 2.41 | 2.07 1.13 0.51 | 0.15 | 0.00 |
| S28 | 2.45 | 0.82 −0.82 −2.16 | 0.13 | 0.00 |
| Si15 | 3.06 | −0.55 0.56 −2.96 | 0.05 | 0.00 |
| S34 | 3.09 | −0.33 2.01 2.33 | 0.17 | 0.00 |
| Si6 | 3.27 | 3.03 −0.70 1.00 | 0.14 | 0.00 |
| S25 | 3.33 | 1.80 −2.16 1.79 | 0.10 | 0.00 |
| S44 | 3.42 | −3.01 −1.45 −0.74 | 0.12 | 0.00 |
| S39 | 3.73 | −2.54 −0.39 2.70 | 0.07 | 0.00 |
| Ce59 | 3.96 | 3.09 1.19 −2.17 | 0.06 | −0.99 |
| S49 | 4.00 | 0.31 −3.89 −0.88 | 0.14 | 0.00 |
| Si13 | 4.05 | −3.88 −0.63 0.98 | 0.06 | 0.00 |
| Si16 | 4.13 | −2.17 1.68 3.08 | 0.06 | 0.00 |
| Cu55 | 5.05 | 0.48 3.84 3.24 | 0.37 | 0.00 |
| Cu54 | 5.99 | −4.29 −1.60 3.86 | 0.45 | 0.00 |

VASP's levels round the last filled one were these, in eV.

```
 spin component 1
 k-point     1 :       0.2300   -0.2720    0.2500
  band No.  band energies     occupation
    207       3.8166      1.00000
    208       3.8390      1.00000
    209       3.9035      1.00000
    210       3.9249      1.00000
    211       4.0787      1.00000
    212       4.1183      1.00000
    213       6.2515      0.00000
    214       6.3411      0.00000
    215       6.4343      0.00000
    216       6.4486      0.00000
    217       6.5710      0.00000
    218       6.6429      0.00000
 spin component 2
 k-point     1 :       0.2300   -0.2720    0.2500
  band No.  band energies     occupation
    208       3.8167      1.00000
    209       3.8385      1.00000
    210       3.9041      1.00000
    211       3.9247      1.00000
    212       4.0785      1.00000
    213       4.1186      1.00000
    214       6.1986      0.00000
    215       6.2757      0.00000
    216       6.3394      0.00000
    217       6.4854      0.00000
    218       6.5631      0.00000
    219       6.5996      0.00000
```

The mean potential at the atoms differs from the perfect cell's so that +0.155 eV is added to each, and the perfect cell's highest filled level, 4.086 eV, is taken away. The shares are from VASP's projections on the atoms.

| Spin | Band | Level (eV) | Filling | Atoms spanned | Largest shares |
|---|---|---|---|---|---|
| up | 211 | 0.15 | 1.00 | 6.5 | Cu56 30%, Cu55 20%, Cu54 12% |
| up | 212 | 0.19 | 1.00 | 6.3 | Cu55 31%, Cu54 17%, Cu56 14% |
| up | 213 | 2.32 | 0.00 | 15.1 | Ce62 15%, Ce58 11%, Ce64 11% |
| down | 212 | 0.15 | 1.00 | 6.6 | Cu56 30%, Cu55 20%, Cu54 12% |
| down | 213 | 0.19 | 1.00 | 6.4 | Cu55 31%, Cu54 17%, Cu56 14% |
| down | 214 | 2.27 | 0.00 | 11.9 | Ce59 18%, Ce64 13%, Ce60 12% |

VASP's potentials at the atoms were these, in eV.

```
       1 -81.0500       2 -81.2256       3 -81.1534       4 -80.9541       5 -88.8836
       6 -89.0203       7 -89.0566       8 -88.8901       9 -89.4853      10 -89.3434
      11 -88.3894      12 -88.8230      13 -88.7953      14 -89.0848      15 -89.1085
      16 -89.0944      17 -89.4446      18 -90.7155      19 -90.7531      20 -90.3994
      21 -90.7041      22 -90.1281      23 -89.7508      24 -89.7066      25 -89.6650
      26 -89.8634      27 -89.5202      28 -90.0460      29 -89.9232      30 -89.8032
      31 -89.7541      32 -90.1646      33 -89.6965      34 -89.2487      35 -89.7711
      36 -90.8355      37 -90.5793      38 -90.6504      39 -90.3072      40 -90.0930
      41 -89.8630      42 -89.7408      43 -89.8530      44 -89.4663      45 -89.5272
      46 -89.5993      47 -89.9055      48 -90.2063      49 -89.5038      50 -89.6255
      51 -89.7192      52 -89.8724      53 -89.7514      54 -71.0511      55 -71.0069
      56 -70.9829      57 -71.0883      58 -85.3675      59 -85.4458      60 -85.5028
      61 -85.5411      62 -85.3638      63 -85.4842      64 -85.5206
```

The point-charge model gives +0.183 eV for the images. Beyond 5.02 Å the 39 far atoms' potentials differ from the model's by +0.113 V, with a scatter of 0.065 V. So E_corr = 0.183 − (−1)(0.113) = +0.296 eV.

E_defect − E_perfect = −740.0039 − (−772.2911) = 32.287 eV.

With the second sampling of k the same atoms gave this.

```
   1 F= -.73985647E+03 E0= -.73985647E+03  d E =-.655972E-40  mag=    -1.0000
```

There the difference is −739.8565 − (−772.1946) = 32.338 eV. The error bar is √(0.051² + 0.065² + 0.009²), which is rounded to 0.08 eV.

Against the pure elements, with E_F = 0, E_f = 32.287 + (0.296) + (−28.335) − (−8.703) + (−1)(4.117) = 8.83 ± 0.08 eV. It becomes 8.83 + (−6.57) − (−0.18) = 2.44 eV when fixed by the rival phases.

##### Its transition levels

Its lowest states cross where E_F = (8.83 − (8.07))/2 = 0.38 eV, from +1 to −1.

#### The Si-on-Cu antisite, on site Cu1

##### Charge +3

VASP printed this energy after each step of the relaxation, in eV, and then these last iterations.

```
   1 F= -.78138196E+03 E0= -.78138189E+03  d E =-.129212E-03  mag=     0.0000
   1 F= -.78219256E+03 E0= -.78219256E+03  d E =-.782193E+03  mag=     0.0000
   2 F= -.78281357E+03 E0= -.78281357E+03  d E =-.782814E+03  mag=     0.0000
   3 F= -.78325307E+03 E0= -.78325307E+03  d E =-.783253E+03  mag=     0.0000
   4 F= -.78346257E+03 E0= -.78346257E+03  d E =-.783463E+03  mag=    -0.0000
   5 F= -.78292191E+03 E0= -.78292191E+03  d E =-.782922E+03  mag=     0.0000
   6 F= -.78366559E+03 E0= -.78366559E+03  d E =-.783666E+03  mag=     0.0000
   7 F= -.78354750E+03 E0= -.78354750E+03  d E =-.783547E+03  mag=     0.0000
   8 F= -.78372428E+03 E0= -.78372428E+03  d E =-.783724E+03  mag=     0.0000
   9 F= -.78372652E+03 E0= -.78372652E+03  d E =-.783727E+03  mag=     0.0000
  10 F= -.78373707E+03 E0= -.78373707E+03  d E =-.783737E+03  mag=    -0.0000
  11 F= -.78374034E+03 E0= -.78374034E+03  d E =-.783740E+03  mag=    -0.0000
  12 F= -.78375326E+03 E0= -.78375326E+03  d E =-.783753E+03  mag=     0.0000
  13 F= -.78375310E+03 E0= -.78375310E+03  d E =-.783753E+03  mag=    -0.0000
  14 F= -.78376298E+03 E0= -.78376298E+03  d E =-.783763E+03  mag=    -0.0000
  15 F= -.78376032E+03 E0= -.78376032E+03  d E =-.783760E+03  mag=    -0.0000
  16 F= -.78377215E+03 E0= -.78377215E+03  d E =-.783772E+03  mag=     0.0000
  17 F= -.78376435E+03 E0= -.78376435E+03  d E =-.783764E+03  mag=    -0.0000
  18 F= -.78377109E+03 E0= -.78377109E+03  d E =-.783771E+03  mag=    -0.0000
  19 F= -.78376327E+03 E0= -.78376327E+03  d E =-.783763E+03  mag=    -0.0000
  20 F= -.78377399E+03 E0= -.78377399E+03  d E =-.783774E+03  mag=    -0.0000
  21 F= -.78376529E+03 E0= -.78376529E+03  d E =-.783765E+03  mag=     0.0000
  22 F= -.78377431E+03 E0= -.78377431E+03  d E =-.783774E+03  mag=    -0.0000
  23 F= -.78375877E+03 E0= -.78375877E+03  d E =-.783759E+03  mag=    -0.0000
   1 F= -.78376090E+03 E0= -.78376090E+03  d E =-.121104E-14  mag=    -0.0000

       N       E                     dE             d eps       ncg     rms          rms(c)
DAV:   1    -0.783760851909E+03   -0.78376E+03   -0.16112E-03   576   0.181E-01    0.321E-02
DAV:   2    -0.783760886513E+03   -0.34604E-04   -0.35197E-04   496   0.802E-02    0.343E-02
DAV:   3    -0.783760901393E+03   -0.14880E-04   -0.14726E-04   496   0.566E-02
   1 F= -.78376090E+03 E0= -.78376090E+03  d E =-.121104E-14  mag=    -0.0000

  free  energy   TOTEN  =      -783.76090139 eV
  energy  without entropy=     -783.76090139  energy(sigma->0) =     -783.76090139
```

At this charge every ion could keep its nominal one. It started from the perfect crystal's positions, slightly shaken. In 25 steps F fell by 2.38 eV, E0 ended at −783.7609 eV, and the largest force ended at 0.179 eV/Å. The cell's moment is 0.00 μB, against 0.00 without the defect. The relaxation and the second sampling of k took 176 min of wall time on 16 CPU cores.

Its atoms are F 1 to 4, Si 5 to 17, S 18 to 53, Cu 54 to 56 and Ce 57 to 64. These are the relaxed atoms nearest to the defect, and any others that moved far, with the moments that VASP found in their spheres.

| Atom | From the defect (Å) | Offset x, y, z (Å) | Moved (Å) | Moment (μB) |
|---|---|---|---|---|
| Si11 (the defect's) | 0.00 | 0.00 0.00 0.00 | 0.69 | 0.00 |
| S53 | 2.09 | 0.62 −1.71 1.04 | 0.50 | 0.00 |
| S23 | 2.11 | −0.92 1.47 1.20 | 0.14 | 0.00 |
| S43 | 2.16 | −1.08 −0.55 −1.79 | 0.19 | 0.00 |
| S39 | 2.21 | 1.63 1.07 −1.03 | 0.06 | 0.00 |
| Si13 | 2.99 | 0.22 0.88 −2.85 | 0.14 | 0.00 |
| Si8 | 3.37 | 0.71 2.09 2.54 | 0.13 | 0.00 |
| Si10 | 3.38 | 2.50 −2.26 0.22 | 0.16 | 0.00 |
| S20 | 3.73 | 2.51 −1.99 −1.90 | 0.03 | 0.00 |
| S46 | 3.81 | 2.05 0.65 3.15 | 0.06 | 0.00 |
| F3 | 3.82 | −3.47 −1.35 0.86 | 0.12 | 0.00 |
| Si16 | 3.85 | 1.98 3.25 −0.58 | 0.15 | 0.00 |
| F1 | 3.95 | 3.65 −1.31 0.73 | 0.17 | 0.00 |
| S50 | 4.22 | −0.73 2.65 −3.20 | 0.04 | 0.00 |
| S18 | 5.06 | 2.53 −4.30 0.85 | 0.33 | 0.00 |
| Ce57 | 5.31 | 3.95 0.69 −3.48 | 0.35 | 0.99 |
| Ce64 | 5.97 | 0.48 −4.99 3.25 | 0.59 | −0.99 |

VASP's levels round the last filled one were these, in eV.

```
 spin component 1
 k-point     1 :       0.2300   -0.2720    0.2500
  band No.  band energies     occupation
    206       4.0738      1.00000
    207       4.1634      1.00000
    208       4.2193      1.00000
    209       4.2359      1.00000
    210       4.2572      1.00000
    211       4.3071      1.00000
    212       5.8708      0.00000
    213       6.1471      0.00000
    214       6.3786      0.00000
    215       6.5237      0.00000
    216       6.5936      0.00000
    217       6.6609      0.00000
 spin component 2
 k-point     1 :       0.2300   -0.2720    0.2500
  band No.  band energies     occupation
    206       4.0734      1.00000
    207       4.1631      1.00000
    208       4.2197      1.00000
    209       4.2360      1.00000
    210       4.2581      1.00000
    211       4.3071      1.00000
    212       5.9097      0.00000
    213       6.2167      0.00000
    214       6.3443      0.00000
    215       6.4899      0.00000
    216       6.6011      0.00000
    217       6.6388      0.00000
```

The mean potential at the atoms differs from the perfect cell's so that −0.005 eV is added to each, and the perfect cell's highest filled level, 4.086 eV, is taken away. The shares are from VASP's projections on the atoms.

| Spin | Band | Level (eV) | Filling | Atoms spanned | Largest shares |
|---|---|---|---|---|---|
| up | 208 | 0.13 | 1.00 | 3.7 | Cu55 48%, Cu56 14%, Cu54 11% |
| up | 209 | 0.15 | 1.00 | 3.4 | Cu56 51%, Cu55 13%, Cu54 9% |
| up | 210 | 0.17 | 1.00 | 3.3 | Cu54 52%, Cu55 13%, Cu56 9% |
| up | 211 | 0.22 | 1.00 | 4.1 | Cu55 43%, Cu56 20%, Cu54 7% |
| up | 212 | 1.78 | 0.00 | 10.4 | Si11 18%, Ce61 18%, Si13 13% |
| up | 213 | 2.06 | 0.00 | 8.7 | Ce57 27%, Ce61 15%, Si11 10% |
| down | 208 | 0.13 | 1.00 | 3.6 | Cu55 49%, Cu56 12%, Cu54 11% |
| down | 209 | 0.15 | 1.00 | 3.3 | Cu56 52%, Cu55 14%, Cu54 7% |
| down | 210 | 0.17 | 1.00 | 3.1 | Cu54 54%, Cu55 12%, Cu56 8% |
| down | 211 | 0.22 | 1.00 | 4.2 | Cu55 43%, Cu56 21%, Cu54 8% |
| down | 212 | 1.82 | 0.00 | 11.2 | Si11 19%, Si13 14%, Ce61 11% |
| down | 213 | 2.13 | 0.00 | 12.4 | Ce57 19%, Ce61 12%, Si11 11% |

VASP's potentials at the atoms were these, in eV.

```
       1 -81.0777       2 -80.6974       3 -80.6794       4 -81.1015       5 -88.4494
       6 -88.6275       7 -88.7117       8 -89.1092       9 -89.0633      10 -89.6177
      11 -90.0122      12 -88.5257      13 -89.3605      14 -88.5536      15 -88.6253
      16 -89.4736      17 -88.9511      18 -90.4621      19 -90.3528      20 -90.5121
      21 -90.3330      22 -89.6993      23 -90.9098      24 -89.3414      25 -89.6883
      26 -89.5137      27 -89.1764      28 -89.3655      29 -89.6429      30 -89.7217
      31 -89.2815      32 -89.4309      33 -89.2951      34 -89.6025      35 -89.3128
      36 -90.2288      37 -90.7472      38 -90.1855      39 -91.6917      40 -89.6471
      41 -89.3953      42 -89.3427      43 -91.0715      44 -89.9595      45 -89.2067
      46 -89.5726      47 -89.4658      48 -89.6611      49 -89.4419      50 -89.7452
      51 -89.2789      52 -89.4861      53 -90.5945      54 -70.6226      55 -70.6399
      56 -70.6600      57 -85.4266      58 -85.1718      59 -85.3015      60 -85.1280
      61 -85.4631      62 -85.0740      63 -85.1670      64 -85.2385
```

The point-charge model gives +1.650 eV for the images. Beyond 5.02 Å the 42 far atoms' potentials differ from the model's by +0.010 V, with a scatter of 0.122 V. So E_corr = 1.650 − (+3)(0.010) = +1.620 eV.

E_defect − E_perfect = −783.7609 − (−772.2911) = −11.470 eV.

With the second sampling of k the same atoms gave this.

```
   1 F= -.78369242E+03 E0= -.78369242E+03  d E =-.768519E-17  mag=     0.0000
```

There the difference is −783.6924 − (−772.1946) = −11.498 eV. The error bar is √(0.028² + 0.366² + 0.019²), which is rounded to 0.37 eV.

Against the pure elements, with E_F = 0, E_f = −11.470 + (1.620) + (−10.534) − (−8.703) + (+3)(4.117) = 0.67 ± 0.37 eV. It becomes 0.67 + (0.03) − (−0.18) = 0.87 eV when fixed by the rival phases.

##### Charge +3, another start, from the atoms of charge +2

VASP printed this energy after each step of the relaxation, in eV, and then these last iterations.

```
   1 F= -.78258621E+03 E0= -.78258057E+03  d E =-.112838E-01  mag=     1.0000
   1 F= -.78243619E+03 E0= -.78243054E+03  d E =-.782436E+03  mag=     1.0000
   2 F= -.78263065E+03 E0= -.78262500E+03  d E =-.782631E+03  mag=     1.0000
   3 F= -.78255855E+03 E0= -.78255291E+03  d E =-.782559E+03  mag=     1.0000
   4 F= -.78263075E+03 E0= -.78262510E+03  d E =-.782631E+03  mag=     1.0000
   5 F= -.78257525E+03 E0= -.78256961E+03  d E =-.782575E+03  mag=     1.0000
   6 F= -.78263666E+03 E0= -.78263102E+03  d E =-.782637E+03  mag=     1.0000
   7 F= -.78261058E+03 E0= -.78260494E+03  d E =-.782611E+03  mag=     1.0000
   8 F= -.78264048E+03 E0= -.78263484E+03  d E =-.782640E+03  mag=     1.0000
   9 F= -.78262639E+03 E0= -.78262075E+03  d E =-.782626E+03  mag=     1.0000
  10 F= -.78263190E+03 E0= -.78262626E+03  d E =-.782632E+03  mag=     1.0000
  11 F= -.78261461E+03 E0= -.78260897E+03  d E =-.782615E+03  mag=     1.0000
  12 F= -.78260285E+03 E0= -.78259721E+03  d E =-.782603E+03  mag=     1.0000
  13 F= -.78261621E+03 E0= -.78261056E+03  d E =-.782616E+03  mag=     1.0000
   1 F= -.78262196E+03 E0= -.78261632E+03  d E =-.112838E-01  mag=     1.0000
   1 F= -.78264628E+03 E0= -.78264064E+03  d E =-.112838E-01  mag=     1.0000

       N       E                     dE             d eps       ncg     rms          rms(c)
DAV:   1    -0.782646341835E+03   -0.78265E+03   -0.37698E-03   600   0.212E-01    0.287E-01
DAV:   2    -0.782646291921E+03    0.49914E-04   -0.52914E-04   496   0.140E-01    0.218E-01
DAV:   3    -0.782646283834E+03    0.80868E-05   -0.38602E-04   472   0.710E-02
   1 F= -.78264628E+03 E0= -.78264064E+03  d E =-.112838E-01  mag=     1.0000

  free  energy   TOTEN  =      -782.64628383 eV
  energy  without entropy=     -782.63500004  energy(sigma->0) =     -782.64064194
```

At this charge every ion could keep its nominal one. It started from an earlier relaxed structure of charge +2, whose atoms had ended in other places. In 16 steps F fell by 0.06 eV, E0 ended at −782.6406 eV, and the largest force ended at 0.149 eV/Å. The cell's moment is 1.00 μB, against 0.00 without the defect. The relaxation and the second sampling of k took 237 min of wall time on 16 CPU cores.

Its atoms are F 1 to 4, Si 5 to 17, S 18 to 53, Cu 54 to 56 and Ce 57 to 64. These are the relaxed atoms nearest to the defect, and any others that moved far, with the moments that VASP found in their spheres.

| Atom | From the defect (Å) | Offset x, y, z (Å) | Moved (Å) | Moment (μB) |
|---|---|---|---|---|
| Si11 (the defect's) | 0.00 | 0.00 0.00 0.00 | 0.43 | 0.28 |
| S53 | 2.13 | 1.52 −1.29 0.74 | 0.36 | 0.03 |
| S23 | 2.17 | −0.03 2.05 0.71 | 0.23 | 0.05 |
| S43 | 2.19 | −0.19 0.00 −2.18 | 0.19 | 0.03 |
| F3 | 2.98 | −2.84 −0.70 0.56 | 0.23 | 0.01 |
| S39 | 3.45 | 2.61 1.70 −1.50 | 0.12 | 0.00 |
| S51 | 3.50 | −0.96 −2.30 2.46 | 0.16 | 0.01 |
| Si13 | 3.61 | 1.14 1.51 −3.07 | 0.13 | 0.01 |
| Si8 | 3.70 | 1.60 2.62 2.06 | 0.14 | 0.01 |
| Si10 | 3.76 | 3.39 −1.63 −0.20 | 0.20 | 0.01 |
| S24 | 3.93 | −0.74 −3.34 −1.95 | 0.19 | −0.02 |
| S46 | 4.17 | 2.93 1.19 2.71 | 0.07 | 0.00 |
| Si17 | 4.24 | −3.88 −1.71 −0.11 | 0.09 | 0.00 |
| S20 | 4.30 | 3.37 −1.34 −2.30 | 0.03 | 0.00 |
| Ce64 | 5.20 | 1.38 −4.19 2.75 | 0.39 | −0.99 |
| Cu54 | 5.56 | −1.21 −5.31 −1.10 | 0.13 | −0.24 |

VASP's levels round the last filled one were these, in eV.

```
 spin component 1
 k-point     1 :       0.2300   -0.2720    0.2500
  band No.  band energies     occupation
    207       3.7172      1.00000
    208       3.7398      1.00000
    209       3.8084      1.00000
    210       3.8493      1.00000
    211       3.8993      1.00000
    212       4.0599      0.50000
    213       6.2115      0.00000
    214       6.4897      0.00000
    215       6.5338      0.00000
    216       6.6182      0.00000
    217       6.7097      0.00000
    218       6.8223      0.00000
 spin component 2
 k-point     1 :       0.2300   -0.2720    0.2500
  band No.  band energies     occupation
    205       3.3671      1.00000
    206       3.5161      1.00000
    207       3.5443      1.00000
    208       3.7838      1.00000
    209       3.8798      1.00000
    210       4.0624      1.00000
    211       4.1605      0.50000
    212       5.4018      0.00000
    213       6.3008      0.00000
    214       6.4802      0.00000
    215       6.5523      0.00000
    216       6.6193      0.00000
```

The mean potential at the atoms differs from the perfect cell's so that 0.000 eV is added to each, and the perfect cell's highest filled level, 4.086 eV, is taken away. The shares are from VASP's projections on the atoms.

| Spin | Band | Level (eV) | Filling | Atoms spanned | Largest shares |
|---|---|---|---|---|---|
| up | 212 | −0.03 | 0.50 | 2.6 | Cu54 60%, S34 10%, S40 8% |
| up | 213 | 2.13 | 0.00 | 5.5 | Ce61 40%, Si11 11%, Ce59 5% |
| down | 210 | −0.02 | 1.00 | 4.1 | Cu55 38%, Cu56 30%, S52 4% |
| down | 211 | 0.07 | 0.50 | 4.3 | Cu56 37%, Cu55 30%, S52 6% |
| down | 212 | 1.32 | 0.00 | 4.7 | Si11 43%, S23 9%, S43 7% |

But the nominal charges don't describe this state. The lowest empty orbital is led by Cu54, where an electron's potential energy has changed by −0.7 eV, so that ion has been oxidised.

Some of these orbitals are only partly filled, so a further distortion or another spin state could lower the energy.

VASP's potentials at the atoms were these, in eV.

```
       1 -81.0748       2 -80.7949       3 -80.8474       4 -80.8013       5 -88.6033
       6 -88.6827       7 -88.7640       8 -88.9573       9 -89.0981      10 -89.5613
      11 -89.2210      12 -88.5741      13 -88.9240      14 -88.6524      15 -88.5962
      16 -89.1417      17 -89.0461      18 -90.4612      19 -90.3504      20 -90.4905
      21 -90.3233      22 -89.8098      23 -90.6207      24 -89.5686      25 -89.7899
      26 -89.5918      27 -89.2524      28 -89.2447      29 -89.6537      30 -89.6031
      31 -89.4509      32 -89.4163      33 -89.3781      34 -89.5908      35 -89.4652
      36 -90.2881      37 -90.4778      38 -90.3367      39 -90.4636      40 -89.8164
      41 -89.4717      42 -89.4693      43 -90.7331      44 -89.6520      45 -89.2872
      46 -89.4486      47 -89.5054      48 -89.5532      49 -89.4147      50 -89.4793
      51 -89.4083      52 -89.5454      53 -90.4067      54 -71.6291      55 -71.2079
      56 -71.2235      57 -85.3196      58 -85.1457      59 -85.3041      60 -85.2139
      61 -85.5037      62 -85.1645      63 -85.1333      64 -85.4128
```

The point-charge model gives +1.650 eV for the images. Beyond 5.02 Å the 40 far atoms' potentials differ from the model's by +0.112 V, with a scatter of 0.179 V. So E_corr = 1.650 − (+3)(0.112) = +1.312 eV.

E_defect − E_perfect = −782.6406 − (−772.2911) = −10.350 eV.

With the second sampling of k the same atoms gave this.

```
   1 F= -.78243627E+03 E0= -.78243063E+03  d E =-.112838E-01  mag=     1.0000
```

There the difference is −782.4306 − (−772.1946) = −10.236 eV. The error bar is √(0.114² + 0.536² + 0.006²), which is rounded to 0.55 eV.

Against the pure elements, with E_F = 0, E_f = −10.350 + (1.312) + (−10.534) − (−8.703) + (+3)(4.117) = 1.48 ± 0.55 eV. It becomes 1.48 + (0.03) − (−0.18) = 1.69 eV when fixed by the rival phases. The first start shown for this charge has a formation energy lower by 0.812 eV, and that one counts.

##### Charge +2

VASP printed this energy after each step of the relaxation, in eV, and then these last iterations.

```
   1 F= -.77679729E+03 E0= -.77679729E+03  d E =-.143827E-06  mag=     1.0000
   1 F= -.77756726E+03 E0= -.77756726E+03  d E =-.777567E+03  mag=     1.0000
   2 F= -.77765202E+03 E0= -.77765202E+03  d E =-.777652E+03  mag=     1.0000
   3 F= -.77804905E+03 E0= -.77804905E+03  d E =-.778049E+03  mag=     1.0000
   4 F= -.77804823E+03 E0= -.77804823E+03  d E =-.778048E+03  mag=     1.0000
   5 F= -.77822591E+03 E0= -.77822591E+03  d E =-.778226E+03  mag=     1.0000
   6 F= -.77803484E+03 E0= -.77803484E+03  d E =-.778035E+03  mag=     1.0000
   7 F= -.77840115E+03 E0= -.77840115E+03  d E =-.778401E+03  mag=     1.0000
   8 F= -.77828962E+03 E0= -.77828962E+03  d E =-.778290E+03  mag=     1.0000
   9 F= -.77844564E+03 E0= -.77844564E+03  d E =-.778446E+03  mag=     1.0000
  10 F= -.77834725E+03 E0= -.77834725E+03  d E =-.778347E+03  mag=     1.0000
  11 F= -.77845342E+03 E0= -.77845342E+03  d E =-.778453E+03  mag=     1.0000
  12 F= -.77844013E+03 E0= -.77844013E+03  d E =-.778440E+03  mag=     1.0000
  13 F= -.77846632E+03 E0= -.77846632E+03  d E =-.778466E+03  mag=     1.0000
  14 F= -.77845654E+03 E0= -.77845654E+03  d E =-.778457E+03  mag=     1.0000
  15 F= -.77847462E+03 E0= -.77847462E+03  d E =-.778475E+03  mag=     1.0000
  16 F= -.77845402E+03 E0= -.77845402E+03  d E =-.778454E+03  mag=     1.0000
  17 F= -.77847948E+03 E0= -.77847948E+03  d E =-.778479E+03  mag=     1.0000
  18 F= -.77847313E+03 E0= -.77847313E+03  d E =-.778473E+03  mag=     1.0000
  19 F= -.77847767E+03 E0= -.77847767E+03  d E =-.778478E+03  mag=     1.0000
  20 F= -.77847379E+03 E0= -.77847379E+03  d E =-.778474E+03  mag=     1.0000
  21 F= -.77847795E+03 E0= -.77847795E+03  d E =-.778478E+03  mag=     1.0000
  22 F= -.77847387E+03 E0= -.77847387E+03  d E =-.778474E+03  mag=     1.0000
   1 F= -.77847550E+03 E0= -.77847550E+03  d E =-.167995E-31  mag=     1.0000

       N       E                     dE             d eps       ncg     rms          rms(c)
DAV:   1    -0.778475479718E+03   -0.77848E+03   -0.11008E-03   520   0.850E-02    0.388E-02
DAV:   2    -0.778475497037E+03   -0.17319E-04   -0.19069E-04   496   0.709E-02    0.367E-02
DAV:   3    -0.778475504018E+03   -0.69812E-05   -0.82029E-05   496   0.353E-02
   1 F= -.77847550E+03 E0= -.77847550E+03  d E =-.167995E-31  mag=     1.0000

  free  energy   TOTEN  =      -778.47550402 eV
  energy  without entropy=     -778.47550402  energy(sigma->0) =     -778.47550402
```

It has 1 electron more than the nominal charges would give. It started from the perfect crystal's positions, with the bonds round one or two ions bent to hold the extra charge, slightly shaken. In 24 steps F fell by 1.68 eV, E0 ended at −778.4755 eV, and the largest force ended at 0.154 eV/Å. The cell's moment is 1.00 μB, against 0.00 without the defect. The relaxation and the second sampling of k took 245 min of wall time on 16 CPU cores.

Its atoms are F 1 to 4, Si 5 to 17, S 18 to 53, Cu 54 to 56 and Ce 57 to 64. These are the relaxed atoms nearest to the defect, and any others that moved far, with the moments that VASP found in their spheres.

| Atom | From the defect (Å) | Offset x, y, z (Å) | Moved (Å) | Moment (μB) |
|---|---|---|---|---|
| Si11 (the defect's) | 0.00 | 0.00 0.00 0.00 | 0.44 | 0.29 |
| S53 | 2.13 | 1.51 −1.30 0.73 | 0.33 | 0.03 |
| S23 | 2.18 | −0.02 2.06 0.72 | 0.23 | 0.06 |
| S43 | 2.19 | −0.19 0.01 −2.19 | 0.18 | 0.03 |
| F3 | 2.98 | −2.83 −0.74 0.55 | 0.21 | 0.01 |
| S39 | 3.45 | 2.61 1.69 −1.48 | 0.11 | 0.00 |
| S51 | 3.51 | −0.96 −2.32 2.45 | 0.14 | 0.01 |
| Si13 | 3.61 | 1.16 1.51 −3.07 | 0.13 | 0.01 |
| Si8 | 3.71 | 1.63 2.61 2.07 | 0.15 | 0.00 |
| Si10 | 3.77 | 3.37 −1.66 −0.21 | 0.16 | 0.01 |
| S24 | 3.98 | −0.76 −3.37 −1.98 | 0.13 | 0.00 |
| S46 | 4.22 | 2.95 1.20 2.76 | 0.08 | 0.00 |
| Si17 | 4.26 | −3.89 −1.74 −0.12 | 0.08 | 0.00 |
| S20 | 4.29 | 3.35 −1.37 −2.31 | 0.04 | 0.00 |
| Ce64 | 5.21 | 1.37 −4.20 2.75 | 0.39 | −0.99 |

VASP's levels round the last filled one were these, in eV.

```
 spin component 1
 k-point     1 :       0.2300   -0.2720    0.2500
  band No.  band energies     occupation
    207       4.0673      1.00000
    208       4.1110      1.00000
    209       4.1614      1.00000
    210       4.1811      1.00000
    211       4.2275      1.00000
    212       4.2600      1.00000
    213       6.1650      0.00000
    214       6.4641      0.00000
    215       6.5045      0.00000
    216       6.5997      0.00000
    217       6.6906      0.00000
    218       6.8052      0.00000
 spin component 2
 k-point     1 :       0.2300   -0.2720    0.2500
  band No.  band energies     occupation
    206       4.0643      1.00000
    207       4.1129      1.00000
    208       4.1597      1.00000
    209       4.1772      1.00000
    210       4.2267      1.00000
    211       4.2588      1.00000
    212       5.3337      0.00000
    213       6.2628      0.00000
    214       6.4653      0.00000
    215       6.5341      0.00000
    216       6.6127      0.00000
    217       6.7218      0.00000
```

The mean potential at the atoms differs from the perfect cell's so that −0.034 eV is added to each, and the perfect cell's highest filled level, 4.086 eV, is taken away. The shares are from VASP's projections on the atoms.

| Spin | Band | Level (eV) | Filling | Atoms spanned | Largest shares |
|---|---|---|---|---|---|
| up | 211 | 0.11 | 1.00 | 4.3 | Cu54 42%, Cu55 20%, Cu56 10% |
| up | 212 | 0.14 | 1.00 | 4.7 | Cu55 38%, Cu54 24%, Cu56 8% |
| up | 213 | 2.05 | 0.00 | 5.7 | Ce61 39%, Si11 12%, Ce59 5% |
| down | 210 | 0.11 | 1.00 | 3.3 | Cu54 52%, Cu55 15%, Cu56 8% |
| down | 211 | 0.14 | 1.00 | 4.6 | Cu55 40%, Cu54 20%, Cu56 11% |
| down | 212 | 1.21 | 0.00 | 4.7 | Si11 43%, S23 10%, S43 7% |
| down | 213 | 2.14 | 0.00 | 10.6 | Ce61 21%, Ce59 16%, Si11 11% |

VASP's potentials at the atoms were these, in eV.

```
       1 -81.1149       2 -80.8055       3 -80.8683       4 -80.7951       5 -88.5744
       6 -88.6967       7 -88.7936       8 -88.9936       9 -89.1066      10 -89.6085
      11 -89.2840      12 -88.5514      13 -88.9588      14 -88.6503      15 -88.6118
      16 -89.0906      17 -89.0364      18 -90.5206      19 -90.3820      20 -90.4975
      21 -90.3784      22 -89.7986      23 -90.6832      24 -89.4707      25 -89.7477
      26 -89.5808      27 -89.2312      28 -89.2811      29 -89.6853      30 -89.5851
      31 -89.4161      32 -89.4280      33 -89.4024      34 -89.4257      35 -89.4013
      36 -90.3038      37 -90.4730      38 -90.3306      39 -90.4744      40 -89.6977
      41 -89.4143      42 -89.4022      43 -90.7886      44 -89.6760      45 -89.2856
      46 -89.4657      47 -89.4957      48 -89.5950      49 -89.3551      50 -89.5181
      51 -89.4233      52 -89.5145      53 -90.4809      54 -70.6924      55 -70.6927
      56 -70.7227      57 -85.2389      58 -85.1712      59 -85.3164      60 -85.1800
      61 -85.4556      62 -85.1422      63 -85.1562      64 -85.3924
```

The point-charge model gives +0.733 eV for the images. Beyond 5.02 Å the 39 far atoms' potentials differ from the model's by −0.004 V, with a scatter of 0.078 V. So E_corr = 0.733 − (+2)(−0.004) = +0.741 eV.

E_defect − E_perfect = −778.4755 − (−772.2911) = −6.184 eV.

With the second sampling of k the same atoms gave this.

```
   1 F= -.77839806E+03 E0= -.77839806E+03  d E =-.640235E-33  mag=     1.0000
```

There the difference is −778.3981 − (−772.1946) = −6.204 eV. The error bar is √(0.019² + 0.156² + 0.010²), which is rounded to 0.16 eV.

Against the pure elements, with E_F = 0, E_f = −6.184 + (0.741) + (−10.534) − (−8.703) + (+2)(4.117) = 0.96 ± 0.16 eV. It becomes 0.96 + (0.03) − (−0.18) = 1.16 eV when fixed by the rival phases.

##### Charge +2, another start, from the atoms of charge +3

VASP printed this energy after each step of the relaxation, in eV, and then these last iterations.

```
   1 F= -.77786200E+03 E0= -.77786200E+03  d E =-.801291E-12  mag=     1.0000
   1 F= -.77765140E+03 E0= -.77765140E+03  d E =-.777651E+03  mag=     1.0000
   2 F= -.77803656E+03 E0= -.77803656E+03  d E =-.778037E+03  mag=     1.0000
   3 F= -.77798073E+03 E0= -.77798073E+03  d E =-.777981E+03  mag=     1.0000
   4 F= -.77808345E+03 E0= -.77808345E+03  d E =-.778083E+03  mag=     1.0000
   5 F= -.77807623E+03 E0= -.77807623E+03  d E =-.778076E+03  mag=     1.0000
   6 F= -.77811917E+03 E0= -.77811917E+03  d E =-.778119E+03  mag=     1.0000
   7 F= -.77815892E+03 E0= -.77815892E+03  d E =-.778159E+03  mag=     1.0000
   8 F= -.77823840E+03 E0= -.77823840E+03  d E =-.778238E+03  mag=     1.0000
   9 F= -.77826631E+03 E0= -.77826631E+03  d E =-.778266E+03  mag=     1.0000
  10 F= -.77827749E+03 E0= -.77827749E+03  d E =-.778277E+03  mag=     1.0000
  11 F= -.77830090E+03 E0= -.77830090E+03  d E =-.778301E+03  mag=     1.0000
  12 F= -.77829038E+03 E0= -.77829038E+03  d E =-.778290E+03  mag=     1.0000
  13 F= -.77831089E+03 E0= -.77831089E+03  d E =-.778311E+03  mag=     1.0000
  14 F= -.77829346E+03 E0= -.77829346E+03  d E =-.778293E+03  mag=     1.0000
  15 F= -.77832514E+03 E0= -.77832514E+03  d E =-.778325E+03  mag=     1.0000
  16 F= -.77830570E+03 E0= -.77830570E+03  d E =-.778306E+03  mag=     1.0000
  17 F= -.77833112E+03 E0= -.77833112E+03  d E =-.778331E+03  mag=     1.0000
  18 F= -.77832113E+03 E0= -.77832113E+03  d E =-.778321E+03  mag=     1.0000
  19 F= -.77833231E+03 E0= -.77833231E+03  d E =-.778332E+03  mag=     1.0000
  20 F= -.77831828E+03 E0= -.77831828E+03  d E =-.778318E+03  mag=     1.0000
  21 F= -.77833388E+03 E0= -.77833388E+03  d E =-.778334E+03  mag=     1.0000
  22 F= -.77832244E+03 E0= -.77832244E+03  d E =-.778322E+03  mag=     1.0000
  23 F= -.77833667E+03 E0= -.77833667E+03  d E =-.778337E+03  mag=     1.0000
  24 F= -.77832560E+03 E0= -.77832560E+03  d E =-.778326E+03  mag=     1.0000
   1 F= -.77832695E+03 E0= -.77832695E+03  d E =-.113021E-13  mag=     1.0000

       N       E                     dE             d eps       ncg     rms          rms(c)
DAV:   1    -0.778326914239E+03   -0.77833E+03   -0.38083E-04   504   0.112E-01    0.198E-02
DAV:   2    -0.778326935884E+03   -0.21645E-04   -0.22242E-04   496   0.655E-02    0.179E-02
DAV:   3    -0.778326945446E+03   -0.95619E-05   -0.10063E-04   496   0.411E-02
   1 F= -.77832695E+03 E0= -.77832695E+03  d E =-.113021E-13  mag=     1.0000

  free  energy   TOTEN  =      -778.32694545 eV
  energy  without entropy=     -778.32694545  energy(sigma->0) =     -778.32694545
```

It has 1 electron more than the nominal charges would give. It started from an earlier relaxed structure of charge +3, whose atoms had ended in other places. In 26 steps F fell by 0.46 eV, E0 ended at −778.3270 eV, and the largest force ended at 0.169 eV/Å. The cell's moment is 1.00 μB, against 0.00 without the defect. The relaxation and the second sampling of k took 157 min of wall time on 16 CPU cores.

Its atoms are F 1 to 4, Si 5 to 17, S 18 to 53, Cu 54 to 56 and Ce 57 to 64. These are the relaxed atoms nearest to the defect, and any others that moved far, with the moments that VASP found in their spheres.

| Atom | From the defect (Å) | Offset x, y, z (Å) | Moved (Å) | Moment (μB) |
|---|---|---|---|---|
| Si11 (the defect's) | 0.00 | 0.00 0.00 0.00 | 0.61 | 0.23 |
| S53 | 2.14 | 0.33 −1.91 0.89 | 0.11 | 0.07 |
| S23 | 2.15 | −1.02 1.54 1.10 | 0.19 | 0.03 |
| S43 | 2.20 | −1.10 −0.31 −1.87 | 0.22 | 0.01 |
| S39 | 2.59 | 1.67 1.44 −1.37 | 0.23 | 0.07 |
| Si10 | 3.14 | 2.30 −2.13 0.12 | 0.03 | 0.01 |
| Si13 | 3.15 | 0.17 1.14 −2.94 | 0.11 | 0.01 |
| Si8 | 3.31 | 0.63 2.27 2.33 | 0.09 | 0.00 |
| S20 | 3.55 | 2.38 −1.74 −1.97 | 0.08 | 0.00 |
| F1 | 3.61 | 3.35 −1.11 0.72 | 0.11 | 0.00 |
| S46 | 3.63 | 1.97 0.82 2.94 | 0.09 | 0.00 |
| F3 | 3.80 | −3.56 −1.09 0.75 | 0.10 | 0.00 |
| Si16 | 4.12 | 1.98 3.52 −0.84 | 0.16 | 0.00 |
| S51 | 4.33 | −1.93 −2.68 2.80 | 0.15 | 0.00 |
| Ce64 | 5.51 | 0.42 −4.57 3.04 | 0.41 | −0.98 |

VASP's levels round the last filled one were these, in eV.

```
 spin component 1
 k-point     1 :       0.2300   -0.2720    0.2500
  band No.  band energies     occupation
    207       4.1015      1.00000
    208       4.1450      1.00000
    209       4.1792      1.00000
    210       4.1846      1.00000
    211       4.2384      1.00000
    212       4.6191      1.00000
    213       6.1898      0.00000
    214       6.4177      0.00000
    215       6.5624      0.00000
    216       6.6198      0.00000
    217       6.6887      0.00000
    218       6.7596      0.00000
 spin component 2
 k-point     1 :       0.2300   -0.2720    0.2500
  band No.  band energies     occupation
    206       4.0688      1.00000
    207       4.1162      1.00000
    208       4.1571      1.00000
    209       4.1859      1.00000
    210       4.2159      1.00000
    211       4.2487      1.00000
    212       5.5722      0.00000
    213       6.3151      0.00000
    214       6.4193      0.00000
    215       6.5346      0.00000
    216       6.6521      0.00000
    217       6.7437      0.00000
```

The mean potential at the atoms differs from the perfect cell's so that −0.023 eV is added to each, and the perfect cell's highest filled level, 4.086 eV, is taken away. The shares are from VASP's projections on the atoms.

| Spin | Band | Level (eV) | Filling | Atoms spanned | Largest shares |
|---|---|---|---|---|---|
| up | 211 | 0.13 | 1.00 | 4.1 | Cu56 35%, Cu55 33%, S35 4% |
| up | 212 | 0.51 | 1.00 | 7.7 | Si11 27%, Cu54 14%, S39 13% |
| up | 213 | 2.08 | 0.00 | 4.5 | Ce61 45%, Si11 9%, Si8 4% |
| down | 210 | 0.11 | 1.00 | 3.1 | Cu54 55%, Cu56 14%, S34 5% |
| down | 211 | 0.14 | 1.00 | 5.1 | Cu55 34%, Cu56 24%, Cu54 12% |
| down | 212 | 1.46 | 0.00 | 7.3 | Si11 32%, S53 10%, S39 9% |

VASP's potentials at the atoms were these, in eV.

```
       1 -81.0442       2 -80.7930       3 -80.7837       4 -80.9311       5 -88.5544
       6 -88.7005       7 -88.7743       8 -88.9705       9 -89.0975      10 -89.5004
      11 -89.1709      12 -88.5560      13 -88.9896      14 -88.6375      15 -88.6205
      16 -89.2349      17 -89.0706      18 -90.4871      19 -90.3765      20 -90.4685
      21 -90.3695      22 -89.7680      23 -90.6372      24 -89.4090      25 -89.7318
      26 -89.6149      27 -89.2163      28 -89.3150      29 -89.6616      30 -89.6317
      31 -89.4251      32 -89.4534      33 -89.3976      34 -89.4621      35 -89.4555
      36 -90.3068      37 -90.5301      38 -90.3436      39 -90.9564      40 -89.7496
      41 -89.4621      42 -89.4240      43 -90.7239      44 -89.7307      45 -89.2972
      46 -89.4342      47 -89.5011      48 -89.5632      49 -89.3603      50 -89.5575
      51 -89.3559      52 -89.4865      53 -90.4808      54 -70.6959      55 -70.7218
      56 -70.7091      57 -85.2610      58 -85.1558      59 -85.3076      60 -85.2606
      61 -85.5034      62 -85.1523      63 -85.1848      64 -85.3381
```

The point-charge model gives +0.733 eV for the images. Beyond 5.02 Å the 41 far atoms' potentials differ from the model's by −0.004 V, with a scatter of 0.074 V. So E_corr = 0.733 − (+2)(−0.004) = +0.741 eV.

E_defect − E_perfect = −778.3270 − (−772.2911) = −6.036 eV.

With the second sampling of k the same atoms gave this.

```
   1 F= -.77819930E+03 E0= -.77819930E+03  d E =-.386534E-36  mag=     1.0000
```

There the difference is −778.1993 − (−772.1946) = −6.005 eV. The error bar is √(0.031² + 0.148² + 0.016²), which is rounded to 0.15 eV.

Against the pure elements, with E_F = 0, E_f = −6.036 + (0.741) + (−10.534) − (−8.703) + (+2)(4.117) = 1.11 ± 0.15 eV. It becomes 1.11 + (0.03) − (−0.18) = 1.31 eV when fixed by the rival phases. The first start shown for this charge has a formation energy lower by 0.149 eV, and that one counts.

##### Charge +1

VASP printed this energy after each step of the relaxation, in eV, and then these last iterations.

```
   1 F= -.77173732E+03 E0= -.77173732E+03  d E =-.229170E-35  mag=     2.0000
   1 F= -.77228727E+03 E0= -.77228727E+03  d E =-.772287E+03  mag=     2.0000
   2 F= -.77247334E+03 E0= -.77247334E+03  d E =-.772473E+03  mag=     2.0000
   3 F= -.77248067E+03 E0= -.77248067E+03  d E =-.772481E+03  mag=     2.0000
   4 F= -.77260511E+03 E0= -.77260511E+03  d E =-.772605E+03  mag=     2.0000
   5 F= -.77261081E+03 E0= -.77261081E+03  d E =-.772611E+03  mag=     2.0000
   6 F= -.77264482E+03 E0= -.77264482E+03  d E =-.772645E+03  mag=     2.0000
   7 F= -.77267506E+03 E0= -.77267506E+03  d E =-.772675E+03  mag=     2.0000
   8 F= -.77269348E+03 E0= -.77269348E+03  d E =-.772693E+03  mag=     2.0000
   9 F= -.77271821E+03 E0= -.77271821E+03  d E =-.772718E+03  mag=     2.0000
  10 F= -.77273786E+03 E0= -.77273786E+03  d E =-.772738E+03  mag=     2.0000
  11 F= -.77275742E+03 E0= -.77275742E+03  d E =-.772757E+03  mag=     2.0000
  12 F= -.77276508E+03 E0= -.77276508E+03  d E =-.772765E+03  mag=     2.0000
  13 F= -.77277980E+03 E0= -.77277980E+03  d E =-.772780E+03  mag=     2.0000
  14 F= -.77278396E+03 E0= -.77278396E+03  d E =-.772784E+03  mag=     2.0000
  15 F= -.77278814E+03 E0= -.77278814E+03  d E =-.772788E+03  mag=     2.0000
  16 F= -.77279182E+03 E0= -.77279182E+03  d E =-.772792E+03  mag=     2.0000
  17 F= -.77279443E+03 E0= -.77279443E+03  d E =-.772794E+03  mag=     2.0000
  18 F= -.77279625E+03 E0= -.77279625E+03  d E =-.772796E+03  mag=     2.0000
  19 F= -.77279826E+03 E0= -.77279826E+03  d E =-.772798E+03  mag=     2.0000
  20 F= -.77279730E+03 E0= -.77279730E+03  d E =-.772797E+03  mag=     2.0000
  21 F= -.77279935E+03 E0= -.77279935E+03  d E =-.772799E+03  mag=     2.0000
  22 F= -.77279883E+03 E0= -.77279883E+03  d E =-.772799E+03  mag=     2.0000
  23 F= -.77280028E+03 E0= -.77280028E+03  d E =-.772800E+03  mag=     2.0000
  24 F= -.77279810E+03 E0= -.77279810E+03  d E =-.772798E+03  mag=     2.0000
   1 F= -.77280006E+03 E0= -.77280006E+03  d E =-.101999E-50  mag=     2.0000

       N       E                     dE             d eps       ncg     rms          rms(c)
DAV:   1    -0.772800038063E+03   -0.77280E+03   -0.59872E-04   544   0.537E-02    0.373E-02
DAV:   2    -0.772800053514E+03   -0.15451E-04   -0.17529E-04   496   0.689E-02    0.273E-02
DAV:   3    -0.772800061467E+03   -0.79530E-05   -0.87848E-05   496   0.307E-02
   1 F= -.77280006E+03 E0= -.77280006E+03  d E =-.101999E-50  mag=     2.0000

  free  energy   TOTEN  =      -772.80006147 eV
  energy  without entropy=     -772.80006147  energy(sigma->0) =     -772.80006147
```

It has 2 electrons more than the nominal charges would give. It started from the perfect crystal's positions, with the bonds round one or two ions bent to hold the extra charge, slightly shaken. In 26 steps F fell by 1.06 eV, E0 ended at −772.8001 eV, and the largest force ended at 0.143 eV/Å. The cell's moment is 2.00 μB, against 0.00 without the defect. The relaxation and the second sampling of k took 190 min of wall time on 16 CPU cores.

Its atoms are F 1 to 4, Si 5 to 17, S 18 to 53, Cu 54 to 56 and Ce 57 to 64. These are the relaxed atoms nearest to the defect, and any others that moved far, with the moments that VASP found in their spheres.

| Atom | From the defect (Å) | Offset x, y, z (Å) | Moved (Å) | Moment (μB) |
|---|---|---|---|---|
| Si11 (the defect's) | 0.00 | 0.00 0.00 0.00 | 0.18 | 0.47 |
| S53 | 2.20 | 1.16 −1.65 0.89 | 0.19 | 0.09 |
| S23 | 2.24 | −0.40 1.97 1.00 | 0.07 | 0.08 |
| S43 | 2.34 | −0.55 0.00 −2.27 | 0.06 | 0.08 |
| S39 | 3.12 | 2.22 1.67 −1.42 | 0.06 | 0.01 |
| F3 | 3.25 | −3.09 −0.77 0.62 | 0.15 | 0.01 |
| Si13 | 3.49 | 0.81 1.46 −3.07 | 0.09 | 0.02 |
| Si10 | 3.52 | 3.02 −1.80 −0.04 | 0.07 | 0.01 |
| Si8 | 3.64 | 1.27 2.61 2.19 | 0.09 | 0.01 |
| S51 | 3.72 | −1.32 −2.34 2.58 | 0.09 | 0.00 |
| S20 | 3.96 | 3.02 −1.41 −2.14 | 0.06 | 0.00 |
| S46 | 4.03 | 2.62 1.18 2.82 | 0.05 | 0.00 |
| S24 | 4.06 | −1.06 −3.42 −1.93 | 0.08 | 0.00 |
| F1 | 4.23 | 4.13 −0.78 0.49 | 0.06 | 0.00 |

VASP's levels round the last filled one were these, in eV.

```
 spin component 1
 k-point     1 :       0.2300   -0.2720    0.2500
  band No.  band energies     occupation
    208       4.0968      1.00000
    209       4.1211      1.00000
    210       4.1449      1.00000
    211       4.1897      1.00000
    212       4.4961      1.00000
    213       5.0923      1.00000
    214       6.4057      0.00000
    215       6.5132      0.00000
    216       6.5981      0.00000
    217       6.6608      0.00000
    218       6.7290      0.00000
    219       6.8233      0.00000
 spin component 2
 k-point     1 :       0.2300   -0.2720    0.2500
  band No.  band energies     occupation
    206       4.0122      1.00000
    207       4.0589      1.00000
    208       4.1099      1.00000
    209       4.1319      1.00000
    210       4.1593      1.00000
    211       4.1955      1.00000
    212       5.8510      0.00000
    213       6.3215      0.00000
    214       6.4645      0.00000
    215       6.5506      0.00000
    216       6.6645      0.00000
    217       6.7306      0.00000
```

The mean potential at the atoms differs from the perfect cell's so that −0.037 eV is added to each, and the perfect cell's highest filled level, 4.086 eV, is taken away. The shares are from VASP's projections on the atoms.

| Spin | Band | Level (eV) | Filling | Atoms spanned | Largest shares |
|---|---|---|---|---|---|
| up | 212 | 0.37 | 1.00 | 7 | Si11 33%, S43 11%, S23 10% |
| up | 213 | 0.97 | 1.00 | 5.7 | Si11 38%, S53 10%, S43 8% |
| up | 214 | 2.28 | 0.00 | 12.7 | Ce61 21%, Ce59 13%, Ce58 7% |
| down | 211 | 0.07 | 1.00 | 3.8 | Cu55 48%, Cu56 15%, Cu54 7% |
| down | 212 | 1.73 | 0.00 | 7.3 | Si11 30%, S53 11%, S43 11% |

VASP's potentials at the atoms were these, in eV.

```
       1 -81.0670       2 -80.8439       3 -80.8142       4 -80.8528       5 -88.6208
       6 -88.7566       7 -88.8094       8 -88.8691       9 -89.1424      10 -89.4550
      11 -88.2381      12 -88.5991      13 -88.8288      14 -88.7005      15 -88.6350
      16 -89.1406      17 -89.0835      18 -90.5021      19 -90.3991      20 -90.4706
      21 -90.3916      22 -89.8284      23 -90.3040      24 -89.5253      25 -89.7973
      26 -89.6514      27 -89.2611      28 -89.3121      29 -89.6813      30 -89.5836
      31 -89.4245      32 -89.4901      33 -89.4469      34 -89.4993      35 -89.4722
      36 -90.3434      37 -90.4465      38 -90.3599      39 -90.4802      40 -89.7640
      41 -89.4654      42 -89.4742      43 -90.4136      44 -89.6505      45 -89.3176
      46 -89.4086      47 -89.5667      48 -89.5761      49 -89.3978      50 -89.5006
      51 -89.4268      52 -89.5315      53 -90.2865      54 -70.7631      55 -70.7522
      56 -70.7755      57 -85.2363      58 -85.1787      59 -85.2804      60 -85.2373
      61 -85.3125      62 -85.2037      63 -85.1527      64 -85.2974
```

The point-charge model gives +0.183 eV for the images. Beyond 5.02 Å the 40 far atoms' potentials differ from the model's by −0.034 V, with a scatter of 0.055 V. So E_corr = 0.183 − (+1)(−0.034) = +0.217 eV.

E_defect − E_perfect = −772.8001 − (−772.2911) = −0.509 eV.

With the second sampling of k the same atoms gave this.

```
   1 F= -.77269090E+03 E0= -.77269090E+03  d E =-.156081E-20  mag=     2.0000
```

There the difference is −772.6909 − (−772.1946) = −0.496 eV. The error bar is √(0.013² + 0.055² + 0.006²), which is rounded to 0.06 eV.

Against the pure elements, with E_F = 0, E_f = −0.509 + (0.217) + (−10.534) − (−8.703) + (+1)(4.117) = 1.99 ± 0.06 eV. It becomes 1.99 + (0.03) − (−0.18) = 2.20 eV when fixed by the rival phases.

##### Charge 0

VASP printed this energy after each step of the relaxation, in eV, and then these last iterations.

```
   1 F= -.76609378E+03 E0= -.76609378E+03  d E =-.257765E-11  mag=     1.0000
   1 F= -.76715013E+03 E0= -.76715013E+03  d E =-.767150E+03  mag=     1.0000
   2 F= -.76732806E+03 E0= -.76732806E+03  d E =-.767328E+03  mag=     1.0000
   3 F= -.76736220E+03 E0= -.76736220E+03  d E =-.767362E+03  mag=     1.0000
   4 F= -.76753374E+03 E0= -.76753374E+03  d E =-.767534E+03  mag=     1.0000
   5 F= -.76759400E+03 E0= -.76759400E+03  d E =-.767594E+03  mag=     1.0000
   6 F= -.76758016E+03 E0= -.76758016E+03  d E =-.767580E+03  mag=     1.0000
   7 F= -.76758944E+03 E0= -.76758944E+03  d E =-.767589E+03  mag=     1.0000
   8 F= -.76763058E+03 E0= -.76763058E+03  d E =-.767631E+03  mag=     1.0000
   9 F= -.76766739E+03 E0= -.76766739E+03  d E =-.767667E+03  mag=     1.0000
  10 F= -.76766620E+03 E0= -.76766620E+03  d E =-.767666E+03  mag=     1.0000
  11 F= -.76770954E+03 E0= -.76770954E+03  d E =-.767710E+03  mag=     1.0000
  12 F= -.76770669E+03 E0= -.76770669E+03  d E =-.767707E+03  mag=     1.0000
  13 F= -.76769749E+03 E0= -.76769749E+03  d E =-.767697E+03  mag=     1.0000
  14 F= -.76773695E+03 E0= -.76773695E+03  d E =-.767737E+03  mag=     1.0000
  15 F= -.76774959E+03 E0= -.76774959E+03  d E =-.767750E+03  mag=     1.0000
  16 F= -.76778258E+03 E0= -.76778258E+03  d E =-.767783E+03  mag=     1.0000
  17 F= -.76778665E+03 E0= -.76778665E+03  d E =-.767787E+03  mag=     1.0000
  18 F= -.76779308E+03 E0= -.76779308E+03  d E =-.767793E+03  mag=     1.0000
  19 F= -.76778357E+03 E0= -.76778357E+03  d E =-.767784E+03  mag=     1.0000
  20 F= -.76779915E+03 E0= -.76779915E+03  d E =-.767799E+03  mag=     1.0000
  21 F= -.76777893E+03 E0= -.76777893E+03  d E =-.767779E+03  mag=     1.0000
  22 F= -.76781548E+03 E0= -.76781548E+03  d E =-.767815E+03  mag=     1.0000
  23 F= -.76780332E+03 E0= -.76780332E+03  d E =-.767803E+03  mag=     1.0000
  24 F= -.76781764E+03 E0= -.76781764E+03  d E =-.767818E+03  mag=     1.0000
  25 F= -.76781158E+03 E0= -.76781158E+03  d E =-.767812E+03  mag=     1.0000
  26 F= -.76781853E+03 E0= -.76781853E+03  d E =-.767819E+03  mag=     1.0000
  27 F= -.76781074E+03 E0= -.76781074E+03  d E =-.767811E+03  mag=     1.0000
  28 F= -.76781800E+03 E0= -.76781800E+03  d E =-.767818E+03  mag=     1.0000
  29 F= -.76780828E+03 E0= -.76780828E+03  d E =-.767808E+03  mag=     1.0000
   1 F= -.76781134E+03 E0= -.76781134E+03  d E =-.656490E-21  mag=     1.0000

       N       E                     dE             d eps       ncg     rms          rms(c)
DAV:   1    -0.767811317791E+03   -0.76781E+03   -0.34724E-04   496   0.601E-02    0.207E-02
DAV:   2    -0.767811330557E+03   -0.12767E-04   -0.13468E-04   496   0.550E-02    0.108E-02
DAV:   3    -0.767811339211E+03   -0.86541E-05   -0.86880E-05   496   0.348E-02
   1 F= -.76781134E+03 E0= -.76781134E+03  d E =-.656490E-21  mag=     1.0000

  free  energy   TOTEN  =      -767.81133921 eV
  energy  without entropy=     -767.81133921  energy(sigma->0) =     -767.81133921
```

It has 3 electrons more than the nominal charges would give. It started from PET-OMat's structure, with the bonds round one or two ions bent to hold the extra charge, slightly shaken. In 31 steps F fell by 1.72 eV, E0 ended at −767.8113 eV, and the largest force ended at 0.166 eV/Å. The cell's moment is 1.00 μB, against 0.00 without the defect. The relaxation and the second sampling of k took 212 min of wall time on 16 CPU cores.

Its atoms are F 1 to 4, Si 5 to 17, S 18 to 53, Cu 54 to 56 and Ce 57 to 64. These are the relaxed atoms nearest to the defect, and any others that moved far, with the moments that VASP found in their spheres.

| Atom | From the defect (Å) | Offset x, y, z (Å) | Moved (Å) | Moment (μB) |
|---|---|---|---|---|
| Si11 (the defect's) | 0.00 | 0.00 0.00 0.00 | 0.87 | 0.08 |
| S53 | 2.28 | 1.85 −1.13 0.71 | 0.35 | 0.00 |
| S23 | 2.34 | 0.33 2.22 0.66 | 0.20 | 0.01 |
| S43 | 2.44 | 0.16 0.28 −2.42 | 0.12 | −0.02 |
| F3 | 2.96 | −2.84 −0.55 0.59 | 0.59 | 0.00 |
| S51 | 3.21 | −0.74 −2.06 2.35 | 0.09 | 0.00 |
| S24 | 3.80 | −0.45 −3.12 −2.13 | 0.13 | 0.00 |
| S39 | 3.88 | 2.91 1.96 −1.66 | 0.10 | 0.00 |
| Si8 | 3.94 | 1.96 2.84 1.90 | 0.16 | 0.01 |
| Si10 | 3.94 | 3.64 −1.47 −0.29 | 0.08 | 0.01 |
| Si13 | 3.98 | 1.42 1.72 −3.29 | 0.06 | 0.02 |
| Si17 | 4.05 | −3.72 −1.60 −0.22 | 0.25 | 0.00 |
| S38 | 4.21 | −3.36 −1.08 −2.28 | 0.13 | 0.00 |
| S26 | 4.33 | −0.50 0.82 4.22 | 0.06 | 0.00 |
| S35 | 5.92 | −5.69 −1.62 0.31 | 0.47 | 0.00 |

VASP's levels round the last filled one were these, in eV.

```
 spin component 1
 k-point     1 :       0.2300   -0.2720    0.2500
  band No.  band energies     occupation
    208       4.0309      1.00000
    209       4.0506      1.00000
    210       4.1099      1.00000
    211       4.1368      1.00000
    212       4.2016      1.00000
    213       6.0298      1.00000
    214       6.4308      0.00000
    215       6.5207      0.00000
    216       6.5999      0.00000
    217       6.6608      0.00000
    218       6.7538      0.00000
    219       6.8425      0.00000
 spin component 2
 k-point     1 :       0.2300   -0.2720    0.2500
  band No.  band energies     occupation
    207       3.9666      1.00000
    208       4.0356      1.00000
    209       4.0570      1.00000
    210       4.1173      1.00000
    211       4.1528      1.00000
    212       4.2024      1.00000
    213       6.3793      0.00000
    214       6.4464      0.00000
    215       6.5248      0.00000
    216       6.6216      0.00000
    217       6.7339      0.00000
    218       6.7933      0.00000
```

The mean potential at the atoms differs from the perfect cell's so that −0.055 eV is added to each, and the perfect cell's highest filled level, 4.086 eV, is taken away. The shares are from VASP's projections on the atoms.

| Spin | Band | Level (eV) | Filling | Atoms spanned | Largest shares |
|---|---|---|---|---|---|
| up | 213 | 1.89 | 1.00 | 5 | Ce61 41%, Si11 15%, Ce58 4% |
| up | 214 | 2.29 | 0.00 | 13.7 | Ce62 15%, Ce64 14%, Ce58 13% |
| down | 212 | 0.06 | 1.00 | 3.8 | Cu55 46%, Cu56 22%, S25 5% |
| down | 213 | 2.24 | 0.00 | 10.3 | Ce64 24%, Ce59 13%, Ce60 10% |

E_defect − E_perfect = −767.8113 − (−772.2911) = 4.480 eV.

With the second sampling of k the same atoms gave this.

```
   1 F= -.76773461E+03 E0= -.76773461E+03  d E =-.365933E-18  mag=     1.0000
```

There the difference is −767.7346 − (−772.1946) = 4.460 eV. The error bar is √(0.020² + 0.013²), which is rounded to 0.03 eV.

Against the pure elements, with E_F = 0, E_f = 4.480 + (−10.534) − (−8.703) = 2.65 ± 0.03 eV. It becomes 2.65 + (0.03) − (−0.18) = 2.85 eV when fixed by the rival phases.

##### Charge −1

VASP printed this energy after each step of the relaxation, in eV, and then these last iterations.

```
   1 F= -.75942592E+03 E0= -.75942592E+03  d E =-.543137E-13  mag=     0.0000
   1 F= -.76049917E+03 E0= -.76049917E+03  d E =-.760499E+03  mag=    -0.0000
   2 F= -.76085454E+03 E0= -.76085454E+03  d E =-.760855E+03  mag=    -0.0000
   3 F= -.76085338E+03 E0= -.76085338E+03  d E =-.760853E+03  mag=    -0.0000
   4 F= -.76112834E+03 E0= -.76112834E+03  d E =-.761128E+03  mag=    -0.0000
   5 F= -.76111632E+03 E0= -.76111632E+03  d E =-.761116E+03  mag=    -0.0000
   6 F= -.76120424E+03 E0= -.76120424E+03  d E =-.761204E+03  mag=     0.0000
   7 F= -.76113071E+03 E0= -.76113070E+03  d E =-.761131E+03  mag=    -0.0006
   8 F= -.76134866E+03 E0= -.76134866E+03  d E =-.761349E+03  mag=    -0.0000
   9 F= -.76132918E+03 E0= -.76132917E+03  d E =-.761329E+03  mag=    -0.0003
  10 F= -.76137667E+03 E0= -.76137667E+03  d E =-.761377E+03  mag=    -0.0000
  11 F= -.76136770E+03 E0= -.76136770E+03  d E =-.761368E+03  mag=    -0.0001
  12 F= -.76140460E+03 E0= -.76140460E+03  d E =-.761405E+03  mag=    -0.0000
  13 F= -.76136247E+03 E0= -.76136246E+03  d E =-.761362E+03  mag=    -0.0001
  14 F= -.76142288E+03 E0= -.76142288E+03  d E =-.761423E+03  mag=    -0.0000
  15 F= -.76142490E+03 E0= -.76142490E+03  d E =-.761425E+03  mag=    -0.0001
  16 F= -.76142863E+03 E0= -.76142863E+03  d E =-.761429E+03  mag=    -0.0002
  17 F= -.76142335E+03 E0= -.76142334E+03  d E =-.761423E+03  mag=    -0.0001
  18 F= -.76142940E+03 E0= -.76142940E+03  d E =-.761429E+03  mag=    -0.0001
  19 F= -.76143140E+03 E0= -.76143140E+03  d E =-.761431E+03  mag=    -0.0002
  20 F= -.76143225E+03 E0= -.76143225E+03  d E =-.761432E+03  mag=    -0.0001
  21 F= -.76143383E+03 E0= -.76143383E+03  d E =-.761434E+03  mag=    -0.0001
  22 F= -.76143636E+03 E0= -.76143635E+03  d E =-.761436E+03  mag=    -0.0001
  23 F= -.76143349E+03 E0= -.76143348E+03  d E =-.761433E+03  mag=    -0.0004
  24 F= -.76143403E+03 E0= -.76143402E+03  d E =-.761434E+03  mag=    -0.0001
  25 F= -.76143644E+03 E0= -.76143643E+03  d E =-.761436E+03  mag=    -0.0002
  26 F= -.76142828E+03 E0= -.76142827E+03  d E =-.761428E+03  mag=    -0.0002
   1 F= -.76142981E+03 E0= -.76142981E+03  d E =-.111971E-04  mag=    -0.0002

       N       E                     dE             d eps       ncg     rms          rms(c)
DAV:   1    -0.761429795283E+03   -0.76143E+03   -0.37432E-04   528   0.125E-01    0.253E-02
DAV:   2    -0.761429807332E+03   -0.12049E-04   -0.14418E-04   528   0.461E-02    0.213E-02
DAV:   3    -0.761429814584E+03   -0.72526E-05   -0.71342E-05   480   0.373E-02
   1 F= -.76142981E+03 E0= -.76142981E+03  d E =-.111971E-04  mag=    -0.0002

  free  energy   TOTEN  =      -761.42981458 eV
  energy  without entropy=     -761.42980339  energy(sigma->0) =     -761.42980899
```

It started from the perfect crystal's positions, with the bonds round one or two ions bent to hold the extra charge, slightly shaken. In 28 steps F fell by 2.00 eV, E0 ended at −761.4298 eV, and the largest force ended at 0.138 eV/Å. The cell's moment is 0.00 μB, against 0.00 without the defect. The relaxation and the second sampling of k took 227 min of wall time on 16 CPU cores.

Its atoms are F 1 to 4, Si 5 to 17, S 18 to 53, Cu 54 to 56 and Ce 57 to 64. These are the relaxed atoms nearest to the defect, and any others that moved far, with the moments that VASP found in their spheres.

| Atom | From the defect (Å) | Offset x, y, z (Å) | Moved (Å) | Moment (μB) |
|---|---|---|---|---|
| Si11 (the defect's) | 0.00 | 0.00 0.00 0.00 | 0.70 | −0.16 |
| S53 | 2.25 | 1.70 −1.12 0.97 | 0.53 | 0.00 |
| S23 | 2.37 | 0.04 2.21 0.85 | 0.19 | 0.00 |
| S43 | 2.72 | −0.21 0.39 −2.68 | 0.28 | −0.01 |
| F3 | 3.07 | −2.98 −0.44 0.60 | 0.45 | 0.00 |
| S51 | 3.29 | −0.97 −2.02 2.41 | 0.10 | −0.01 |
| S39 | 3.62 | 2.58 1.98 −1.59 | 0.03 | 0.00 |
| Si10 | 3.70 | 3.39 −1.46 −0.18 | 0.09 | 0.00 |
| S24 | 3.76 | −0.73 −3.06 −2.06 | 0.12 | 0.00 |
| Si8 | 3.91 | 1.67 2.91 2.00 | 0.13 | 0.00 |
| Si13 | 3.95 | 1.17 1.82 −3.30 | 0.14 | 0.01 |
| S20 | 4.14 | 3.27 −1.10 −2.30 | 0.19 | 0.00 |
| Si17 | 4.19 | −3.91 −1.48 −0.15 | 0.17 | 0.00 |
| S46 | 4.37 | 3.06 1.54 2.71 | 0.13 | 0.00 |
| S35 | 6.06 | −5.86 −1.46 0.45 | 0.31 | 0.00 |

VASP's levels round the last filled one were these, in eV.

```
 spin component 1
 k-point     1 :       0.2300   -0.2720    0.2500
  band No.  band energies     occupation
    208       3.9981      1.00000
    209       4.0402      1.00000
    210       4.0494      1.00000
    211       4.1359      1.00000
    212       4.3082      1.00000
    213       6.2981      0.99990
    214       6.4914      0.00000
    215       6.5130      0.00000
    216       6.5983      0.00000
    217       6.6570      0.00000
    218       6.7764      0.00000
    219       6.8567      0.00000
 spin component 2
 k-point     1 :       0.2300   -0.2720    0.2500
  band No.  band energies     occupation
    208       3.9879      1.00000
    209       4.0397      1.00000
    210       4.0469      1.00000
    211       4.1308      1.00000
    212       4.2132      1.00000
    213       5.9254      1.00000
    214       6.4033      0.00010
    215       6.4757      0.00000
    216       6.5962      0.00000
    217       6.6821      0.00000
    218       6.7950      0.00000
    219       6.8682      0.00000
```

The mean potential at the atoms differs from the perfect cell's so that −0.061 eV is added to each, and the perfect cell's highest filled level, 4.086 eV, is taken away. The shares are from VASP's projections on the atoms.

| Spin | Band | Level (eV) | Filling | Atoms spanned | Largest shares |
|---|---|---|---|---|---|
| up | 212 | 0.16 | 1.00 | 8.5 | Si11 27%, Cu54 12%, S43 11% |
| up | 213 | 2.15 | 1.00 | 16.6 | Ce58 15%, Ce61 11%, Ce62 10% |
| up | 214 | 2.34 | 0.00 | 10.3 | Ce57 22%, Ce58 16%, Ce64 10% |
| down | 213 | 1.78 | 1.00 | 5.9 | Si11 38%, Ce61 8%, Ce59 8% |
| down | 214 | 2.26 | 0.00 | 11.6 | Ce64 18%, Ce60 14%, Ce59 13% |

The orbital that holds the electron, or part of it, spans 16.6 atoms and lies near the conduction band's edge, so the electron has gone to the band. From this start the defect doesn't localise that carrier, so this isn't counted as a charge state of its own. The carrier is taken as free, which leaves out any weaker binding.

##### Its transition levels

Its lowest states cross where E_F = (0.96 − (0.67))/1 = 0.29 eV, from +3 to +2 and E_F = (2.65 − (0.96))/2 = 0.84 eV, from +2 to 0.

#### The S vacancy, on site S9

##### Charge +2

VASP printed this energy after each step of the relaxation, in eV, and then these last iterations.

```
   1 F= -.76914637E+03 E0= -.76914631E+03  d E =-.126834E-03  mag=     0.0000
   1 F= -.76955794E+03 E0= -.76955786E+03  d E =-.769558E+03  mag=     0.0000
   2 F= -.76964972E+03 E0= -.76964959E+03  d E =-.769650E+03  mag=    -0.0000
   3 F= -.76979334E+03 E0= -.76979320E+03  d E =-.769793E+03  mag=     0.0000
   4 F= -.76984092E+03 E0= -.76984061E+03  d E =-.769841E+03  mag=    -0.0000
   5 F= -.76990104E+03 E0= -.76990063E+03  d E =-.769901E+03  mag=    -0.0000
   6 F= -.76987163E+03 E0= -.76987140E+03  d E =-.769872E+03  mag=     0.0000
   7 F= -.76999464E+03 E0= -.76999422E+03  d E =-.769995E+03  mag=    -0.0000
   8 F= -.76994397E+03 E0= -.76994363E+03  d E =-.769944E+03  mag=    -0.0000
   9 F= -.77002556E+03 E0= -.77002513E+03  d E =-.770026E+03  mag=     0.0000
  10 F= -.77003608E+03 E0= -.77003570E+03  d E =-.770036E+03  mag=     0.0000
  11 F= -.77003259E+03 E0= -.77003224E+03  d E =-.770033E+03  mag=     0.0000
  12 F= -.77002874E+03 E0= -.77002854E+03  d E =-.770029E+03  mag=     0.0000
  13 F= -.77014583E+03 E0= -.77014565E+03  d E =-.770146E+03  mag=     0.0000
  14 F= -.77018545E+03 E0= -.77018525E+03  d E =-.770185E+03  mag=     0.0000
  15 F= -.77007591E+03 E0= -.77007549E+03  d E =-.770076E+03  mag=    -0.0000
  16 F= -.77032725E+03 E0= -.77032703E+03  d E =-.770327E+03  mag=     0.0000
  17 F= -.77029829E+03 E0= -.77029781E+03  d E =-.770298E+03  mag=    -0.0000
  18 F= -.77041837E+03 E0= -.77041794E+03  d E =-.770418E+03  mag=    -0.0000
  19 F= -.77034844E+03 E0= -.77034773E+03  d E =-.770348E+03  mag=     0.0000
  20 F= -.77047054E+03 E0= -.77046967E+03  d E =-.770471E+03  mag=    -0.0000
  21 F= -.77049720E+03 E0= -.77049656E+03  d E =-.770497E+03  mag=     0.0000
  22 F= -.77049572E+03 E0= -.77049526E+03  d E =-.770496E+03  mag=     0.0000
  23 F= -.77051378E+03 E0= -.77051329E+03  d E =-.770514E+03  mag=     0.0000
  24 F= -.77049888E+03 E0= -.77049833E+03  d E =-.770499E+03  mag=     0.0000
  25 F= -.77052026E+03 E0= -.77051976E+03  d E =-.770520E+03  mag=    -0.0000
  26 F= -.77050504E+03 E0= -.77050464E+03  d E =-.770505E+03  mag=    -0.0000
  27 F= -.77053073E+03 E0= -.77053032E+03  d E =-.770531E+03  mag=    -0.0000
  28 F= -.77050942E+03 E0= -.77050907E+03  d E =-.770509E+03  mag=     0.0000
  29 F= -.77053457E+03 E0= -.77053414E+03  d E =-.770535E+03  mag=    -0.0000
  30 F= -.77048236E+03 E0= -.77048199E+03  d E =-.770482E+03  mag=     0.0000
  31 F= -.77054054E+03 E0= -.77054017E+03  d E =-.770541E+03  mag=    -0.0000
  32 F= -.77052487E+03 E0= -.77052468E+03  d E =-.770525E+03  mag=     0.0000
  33 F= -.77052549E+03 E0= -.77052533E+03  d E =-.770525E+03  mag=    -0.0000
  34 F= -.77053121E+03 E0= -.77053098E+03  d E =-.770531E+03  mag=    -0.0000
  35 F= -.77053988E+03 E0= -.77053970E+03  d E =-.770540E+03  mag=    -0.0000
  36 F= -.77053254E+03 E0= -.77053241E+03  d E =-.770533E+03  mag=    -0.0000
   1 F= -.77053828E+03 E0= -.77053815E+03  d E =-.264546E-03  mag=    -0.0000

       N       E                     dE             d eps       ncg     rms          rms(c)
DAV:   1    -0.770538314677E+03   -0.77054E+03   -0.52485E-03   664   0.120E-01    0.261E-01
DAV:   2    -0.770538281981E+03    0.32696E-04   -0.63234E-04   504   0.122E-01    0.205E-01
DAV:   3    -0.770538278148E+03    0.38338E-05   -0.27381E-04   496   0.729E-02
   1 F= -.77053828E+03 E0= -.77053815E+03  d E =-.264546E-03  mag=    -0.0000

  free  energy   TOTEN  =      -770.53827815 eV
  energy  without entropy=     -770.53801360  energy(sigma->0) =     -770.53814587
```

It started from the perfect crystal's positions, slightly shaken. In 38 steps F fell by 1.39 eV, E0 ended at −770.5381 eV, and the largest force ended at 0.198 eV/Å. The cell's moment is 0.00 μB, against 0.00 without the defect. The relaxation and the second sampling of k took 250 min of wall time on 16 CPU cores.

Its atoms are F 1 to 4, Si 5 to 16, S 17 to 51, Cu 52 to 55 and Ce 56 to 63. These are the relaxed atoms nearest to the defect, and any others that moved far, with the moments that VASP found in their spheres.

| Atom | From the defect (Å) | Offset x, y, z (Å) | Moved (Å) | Moment (μB) |
|---|---|---|---|---|
| Si15 | 1.82 | −1.65 0.32 0.70 | 0.55 | −0.04 |
| Cu53 | 1.89 | 0.16 1.76 0.68 | 0.87 | −0.22 |
| S37 | 2.56 | −1.81 −1.81 0.07 | 0.66 | −0.02 |
| S31 | 2.83 | 2.11 −0.82 −1.69 | 0.39 | 0.00 |
| F4 | 3.18 | −3.01 1.03 0.19 | 0.21 | −0.01 |
| S35 | 3.56 | −2.04 0.28 2.90 | 0.06 | −0.01 |
| Ce56 | 3.58 | −0.02 −2.83 −2.20 | 0.59 | 0.99 |
| S38 | 3.59 | 1.56 1.54 2.85 | 0.15 | 0.00 |
| S23 | 3.70 | 1.43 3.40 −0.32 | 0.27 | −0.02 |
| S46 | 3.73 | −0.98 −0.31 −3.59 | 0.17 | −0.01 |
| S43 | 3.84 | −1.51 2.78 −2.18 | 0.07 | 0.00 |
| S39 | 3.85 | 2.09 −1.86 2.65 | 0.11 | −0.02 |
| S34 | 4.06 | −1.17 3.27 2.09 | 0.05 | −0.05 |
| F2 | 4.20 | 4.12 0.81 0.06 | 0.15 | 0.00 |
| Cu52 | 6.01 | −4.39 −3.67 1.84 | 0.20 | 0.26 |

These pairs are much closer than any of their kind in the perfect crystal: Cu–Si at 2.31 Å.

VASP's levels round the last filled one were these, in eV.

```
 spin component 1
 k-point     1 :       0.2300   -0.2720    0.2500
  band No.  band energies     occupation
    207       3.1663      1.00000
    208       3.2209      1.00000
    209       3.3011      1.00000
    210       3.3606      1.00000
    211       3.4429      1.00000
    212       3.6834      1.00000
    213       3.9362      0.00000
    214       6.2144      0.00000
    215       6.3418      0.00000
    216       6.3867      0.00000
    217       6.4420      0.00000
    218       6.5447      0.00000
 spin component 2
 k-point     1 :       0.2300   -0.2720    0.2500
  band No.  band energies     occupation
    207       3.2075      1.00000
    208       3.2695      1.00000
    209       3.3224      1.00000
    210       3.4401      1.00000
    211       3.4849      1.00000
    212       3.7135      0.99693
    213       3.7910      0.00307
    214       6.2387      0.00000
    215       6.3060      0.00000
    216       6.3597      0.00000
    217       6.4528      0.00000
    218       6.5582      0.00000
```

The mean potential at the atoms differs from the perfect cell's so that +0.191 eV is added to each, and the perfect cell's highest filled level, 4.086 eV, is taken away. The shares are from VASP's projections on the atoms.

| Spin | Band | Level (eV) | Filling | Atoms spanned | Largest shares |
|---|---|---|---|---|---|
| up | 212 | −0.21 | 1.00 | 4.8 | Cu54 36%, Cu53 26%, S24 5% |
| up | 213 | 0.04 | 0.00 | 5.3 | Cu53 30%, Cu54 29%, S34 6% |
| down | 212 | −0.18 | 1.00 | 4.8 | Cu55 36%, Cu52 27%, S41 5% |
| down | 213 | −0.10 | 0.00 | 5.2 | Cu52 32%, Cu55 28%, S41 6% |

The defect, or an ion beside it, has taken one or more electrons from the host, each of which leaves a hole. The orbital that holds the hole, or part of it, spans 5.2 atoms and lies near the valence band's edge, so the hole has gone to the band. From this start the defect doesn't localise that carrier, so this isn't counted as a charge state of its own. The carrier is taken as free, which leaves out any weaker binding.

##### Charge +1

VASP printed this energy after each step of the relaxation, in eV, and then these last iterations.

```
   1 F= -.76477864E+03 E0= -.76477864E+03  d E =-.665620E-12  mag=    -1.0000
   1 F= -.76561672E+03 E0= -.76561672E+03  d E =-.765617E+03  mag=    -1.0000
   2 F= -.76590771E+03 E0= -.76590771E+03  d E =-.765908E+03  mag=    -1.0000
   3 F= -.76581559E+03 E0= -.76581559E+03  d E =-.765816E+03  mag=    -1.0000
   4 F= -.76605077E+03 E0= -.76605077E+03  d E =-.766051E+03  mag=    -1.0000
   5 F= -.76607916E+03 E0= -.76607916E+03  d E =-.766079E+03  mag=    -1.0000
   6 F= -.76607560E+03 E0= -.76607560E+03  d E =-.766076E+03  mag=    -1.0000
   7 F= -.76609839E+03 E0= -.76609839E+03  d E =-.766098E+03  mag=    -1.0000
   8 F= -.76614404E+03 E0= -.76614404E+03  d E =-.766144E+03  mag=    -1.0000
   9 F= -.76621544E+03 E0= -.76621544E+03  d E =-.766215E+03  mag=    -1.0000
  10 F= -.76639325E+03 E0= -.76639325E+03  d E =-.766393E+03  mag=    -1.0000
  11 F= -.76647676E+03 E0= -.76647669E+03  d E =-.766477E+03  mag=    -1.0000
  12 F= -.76663489E+03 E0= -.76663486E+03  d E =-.766635E+03  mag=    -1.0000
  13 F= -.76660443E+03 E0= -.76660441E+03  d E =-.766604E+03  mag=    -1.0000
  14 F= -.76669234E+03 E0= -.76669228E+03  d E =-.766692E+03  mag=    -1.0000
  15 F= -.76674109E+03 E0= -.76674104E+03  d E =-.766741E+03  mag=    -1.0000
  16 F= -.76672931E+03 E0= -.76672928E+03  d E =-.766729E+03  mag=    -1.0000
  17 F= -.76675536E+03 E0= -.76675530E+03  d E =-.766755E+03  mag=    -1.0000
  18 F= -.76672968E+03 E0= -.76672962E+03  d E =-.766730E+03  mag=    -1.0000
  19 F= -.76677409E+03 E0= -.76677405E+03  d E =-.766774E+03  mag=    -1.0000
  20 F= -.76676253E+03 E0= -.76676251E+03  d E =-.766763E+03  mag=    -1.0000
  21 F= -.76677567E+03 E0= -.76677564E+03  d E =-.766776E+03  mag=    -1.0000
  22 F= -.76674116E+03 E0= -.76674115E+03  d E =-.766741E+03  mag=    -1.0000
  23 F= -.76677736E+03 E0= -.76677733E+03  d E =-.766777E+03  mag=    -1.0000
  24 F= -.76676405E+03 E0= -.76676403E+03  d E =-.766764E+03  mag=    -1.0000
  25 F= -.76676550E+03 E0= -.76676548E+03  d E =-.766765E+03  mag=    -1.0000
  26 F= -.76663833E+03 E0= -.76663831E+03  d E =-.766638E+03  mag=    -1.0000
   1 F= -.76677072E+03 E0= -.76677071E+03  d E =-.250813E-04  mag=    -1.0000

       N       E                     dE             d eps       ncg     rms          rms(c)
DAV:   1    -0.766770957564E+03   -0.76677E+03   -0.72163E-03   584   0.185E-01    0.455E-01
DAV:   2    -0.766770799573E+03    0.15799E-03   -0.10305E-03   496   0.152E-01    0.370E-01
DAV:   3    -0.766770721260E+03    0.78314E-04   -0.43049E-04   472   0.106E-01
   1 F= -.76677072E+03 E0= -.76677071E+03  d E =-.250813E-04  mag=    -1.0000

  free  energy   TOTEN  =      -766.77072126 eV
  energy  without entropy=     -766.77069618  energy(sigma->0) =     -766.77070872
```

It started from the perfect crystal's positions, with the bonds round one or two ions bent to hold the extra charge, slightly shaken. In 28 steps F fell by 1.99 eV, E0 ended at −766.7707 eV, and the largest force ended at 0.155 eV/Å. The cell's moment is −1.00 μB, against 0.00 without the defect. The relaxation and the second sampling of k took 228 min of wall time on 16 CPU cores.

Its atoms are F 1 to 4, Si 5 to 16, S 17 to 51, Cu 52 to 55 and Ce 56 to 63. These are the relaxed atoms nearest to the defect, and any others that moved far, with the moments that VASP found in their spheres.

| Atom | From the defect (Å) | Offset x, y, z (Å) | Moved (Å) | Moment (μB) |
|---|---|---|---|---|
| Si15 | 1.75 | −1.58 0.28 0.70 | 0.55 | −0.02 |
| Cu53 | 1.82 | 0.26 1.66 0.69 | 0.78 | −0.15 |
| S37 | 2.60 | −1.82 −1.86 0.06 | 0.63 | −0.01 |
| S31 | 2.86 | 2.14 −0.80 −1.72 | 0.35 | 0.00 |
| F4 | 3.11 | −2.94 0.99 0.20 | 0.18 | 0.00 |
| S35 | 3.55 | −2.01 0.25 2.91 | 0.03 | 0.00 |
| Ce56 | 3.58 | −0.02 −2.81 −2.22 | 0.59 | 0.99 |
| S38 | 3.62 | 1.56 1.56 2.87 | 0.12 | 0.00 |
| S23 | 3.70 | 1.44 3.40 −0.30 | 0.27 | −0.01 |
| S46 | 3.72 | −0.99 −0.29 −3.58 | 0.15 | 0.00 |
| S43 | 3.84 | −1.51 2.77 −2.18 | 0.08 | 0.00 |
| S39 | 3.85 | 2.11 −1.84 2.65 | 0.09 | −0.01 |
| S34 | 4.05 | −1.16 3.25 2.11 | 0.04 | −0.03 |
| F2 | 4.16 | 4.08 0.82 0.09 | 0.11 | 0.00 |

These pairs are much closer than any of their kind in the perfect crystal: Cu–Si at 2.29 Å.

VASP's levels round the last filled one were these, in eV.

```
 spin component 1
 k-point     1 :       0.2300   -0.2720    0.2500
  band No.  band energies     occupation
    207       3.4708      1.00000
    208       3.5326      1.00000
    209       3.6639      1.00000
    210       3.7443      1.00000
    211       3.8423      1.00000
    212       3.8572      0.99977
    213       3.9561      0.00024
    214       6.2005      0.00000
    215       6.3333      0.00000
    216       6.3913      0.00000
    217       6.4408      0.00000
    218       6.5438      0.00000
 spin component 2
 k-point     1 :       0.2300   -0.2720    0.2500
  band No.  band energies     occupation
    208       3.4310      1.00000
    209       3.4980      1.00000
    210       3.5387      1.00000
    211       3.6127      1.00000
    212       3.6930      1.00000
    213       3.7231      1.00000
    214       6.2250      0.00000
    215       6.2859      0.00000
    216       6.3508      0.00000
    217       6.4401      0.00000
    218       6.5513      0.00000
    219       6.6115      0.00000
```

The mean potential at the atoms differs from the perfect cell's so that +0.151 eV is added to each, and the perfect cell's highest filled level, 4.086 eV, is taken away. The shares are from VASP's projections on the atoms.

| Spin | Band | Level (eV) | Filling | Atoms spanned | Largest shares |
|---|---|---|---|---|---|
| up | 212 | −0.08 | 1.00 | 5.8 | Cu55 37%, Cu54 13%, Cu52 12% |
| up | 213 | 0.02 | 0.00 | 8.3 | Cu54 21%, Cu53 20%, Cu52 15% |
| down | 213 | −0.21 | 1.00 | 3.2 | Cu55 55%, S50 8%, S40 6% |
| down | 214 | 2.29 | 0.00 | 16.2 | Ce63 14%, Ce59 11%, Ce62 10% |

The defect, or an ion beside it, has taken one or more electrons from the host, each of which leaves a hole. The orbital that holds the hole, or part of it, spans 8.3 atoms and lies near the valence band's edge, so the hole has gone to the band. From this start the defect doesn't localise that carrier, so this isn't counted as a charge state of its own. The carrier is taken as free, which leaves out any weaker binding.

##### Charge 0

VASP printed this energy after each step of the relaxation, in eV, and then these last iterations.

```
   1 F= -.76143075E+03 E0= -.76143075E+03  d E =-.491441E-27  mag=    -0.0000
   1 F= -.76240209E+03 E0= -.76240209E+03  d E =-.762402E+03  mag=    -0.0000
   2 F= -.76226573E+03 E0= -.76226573E+03  d E =-.762266E+03  mag=     0.0000
   3 F= -.76270592E+03 E0= -.76270592E+03  d E =-.762706E+03  mag=    -0.0000
   4 F= -.76248467E+03 E0= -.76248467E+03  d E =-.762485E+03  mag=     0.0000
   5 F= -.76278662E+03 E0= -.76278662E+03  d E =-.762787E+03  mag=     0.0000
   6 F= -.76259792E+03 E0= -.76259792E+03  d E =-.762598E+03  mag=    -0.0000
   7 F= -.76278065E+03 E0= -.76278065E+03  d E =-.762781E+03  mag=    -0.0000
   8 F= -.76274376E+03 E0= -.76274376E+03  d E =-.762744E+03  mag=     0.0000
   9 F= -.76279105E+03 E0= -.76279105E+03  d E =-.762791E+03  mag=     0.0000
  10 F= -.76277668E+03 E0= -.76277668E+03  d E =-.762777E+03  mag=     0.0000
  11 F= -.76280946E+03 E0= -.76280946E+03  d E =-.762809E+03  mag=    -0.0000
  12 F= -.76279237E+03 E0= -.76279237E+03  d E =-.762792E+03  mag=     0.0000
  13 F= -.76281920E+03 E0= -.76281920E+03  d E =-.762819E+03  mag=    -0.0000
  14 F= -.76277701E+03 E0= -.76277701E+03  d E =-.762777E+03  mag=     0.0000
  15 F= -.76282496E+03 E0= -.76282496E+03  d E =-.762825E+03  mag=    -0.0000
  16 F= -.76280861E+03 E0= -.76280861E+03  d E =-.762809E+03  mag=     0.0000
  17 F= -.76282582E+03 E0= -.76282582E+03  d E =-.762826E+03  mag=     0.0000
  18 F= -.76281025E+03 E0= -.76281025E+03  d E =-.762810E+03  mag=    -0.0000
  19 F= -.76282757E+03 E0= -.76282757E+03  d E =-.762828E+03  mag=     0.0000
  20 F= -.76281976E+03 E0= -.76281976E+03  d E =-.762820E+03  mag=     0.0000
  21 F= -.76282925E+03 E0= -.76282925E+03  d E =-.762829E+03  mag=    -0.0000
  22 F= -.76281626E+03 E0= -.76281626E+03  d E =-.762816E+03  mag=     0.0000
   1 F= -.76281752E+03 E0= -.76281752E+03  d E =-.112789E-17  mag=     0.0000

       N       E                     dE             d eps       ncg     rms          rms(c)
DAV:   1    -0.762817499311E+03   -0.76282E+03   -0.42618E-04   528   0.526E-02    0.256E-02
DAV:   2    -0.762817510623E+03   -0.11312E-04   -0.13083E-04   528   0.566E-02    0.214E-02
DAV:   3    -0.762817517601E+03   -0.69784E-05   -0.72973E-05   480   0.301E-02
   1 F= -.76281752E+03 E0= -.76281752E+03  d E =-.112789E-17  mag=     0.0000

  free  energy   TOTEN  =      -762.81751760 eV
  energy  without entropy=     -762.81751760  energy(sigma->0) =     -762.81751760
```

It has 2 electrons more than the nominal charges would give. It started from PET-OMat's structure, with the bonds round one or two ions bent to hold the extra charge, slightly shaken. In 24 steps F fell by 1.39 eV, E0 ended at −762.8175 eV, and the largest force ended at 0.171 eV/Å. The cell's moment is 0.00 μB, against 0.00 without the defect. The relaxation and the second sampling of k took 130 min of wall time on 16 CPU cores.

Its atoms are F 1 to 4, Si 5 to 16, S 17 to 51, Cu 52 to 55 and Ce 56 to 63. These are the relaxed atoms nearest to the defect, and any others that moved far, with the moments that VASP found in their spheres.

| Atom | From the defect (Å) | Offset x, y, z (Å) | Moved (Å) | Moment (μB) |
|---|---|---|---|---|
| Si15 | 1.67 | −1.51 0.28 0.65 | 0.60 | 0.00 |
| Cu53 | 1.72 | 0.37 1.53 0.69 | 0.70 | 0.00 |
| S37 | 2.62 | −1.82 −1.88 0.01 | 0.64 | 0.00 |
| S31 | 2.88 | 2.14 −0.81 −1.75 | 0.33 | 0.00 |
| F4 | 3.05 | −2.88 0.98 0.17 | 0.20 | 0.00 |
| S35 | 3.52 | −2.02 0.22 2.87 | 0.01 | 0.00 |
| Ce56 | 3.60 | −0.02 −2.82 −2.23 | 0.60 | 0.99 |
| S38 | 3.62 | 1.57 1.56 2.87 | 0.10 | 0.01 |
| S23 | 3.63 | 1.40 3.33 −0.34 | 0.34 | 0.00 |
| S46 | 3.75 | −1.00 −0.30 −3.61 | 0.15 | 0.00 |
| S39 | 3.82 | 2.13 −1.82 2.60 | 0.10 | 0.00 |
| S43 | 3.89 | −1.57 2.77 −2.23 | 0.12 | 0.00 |
| S34 | 4.06 | −1.18 3.26 2.11 | 0.05 | 0.00 |
| F2 | 4.14 | 4.07 0.78 0.09 | 0.10 | 0.00 |

These pairs are much closer than any of their kind in the perfect crystal: Cu–Si at 2.26 Å.

VASP's levels round the last filled one were these, in eV.

```
 spin component 1
 k-point     1 :       0.2300   -0.2720    0.2500
  band No.  band energies     occupation
    208       3.7851      1.00000
    209       3.8283      1.00000
    210       3.8700      1.00000
    211       3.9153      1.00000
    212       3.9362      1.00000
    213       4.0044      1.00000
    214       6.1788      0.00000
    215       6.3048      0.00000
    216       6.3735      0.00000
    217       6.4222      0.00000
    218       6.5186      0.00000
    219       6.5808      0.00000
 spin component 2
 k-point     1 :       0.2300   -0.2720    0.2500
  band No.  band energies     occupation
    208       3.7858      1.00000
    209       3.8277      1.00000
    210       3.8696      1.00000
    211       3.9155      1.00000
    212       3.9356      1.00000
    213       4.0047      1.00000
    214       6.2080      0.00000
    215       6.2694      0.00000
    216       6.3411      0.00000
    217       6.4373      0.00000
    218       6.5197      0.00000
    219       6.6019      0.00000
```

The mean potential at the atoms differs from the perfect cell's so that +0.113 eV is added to each, and the perfect cell's highest filled level, 4.086 eV, is taken away. The shares are from VASP's projections on the atoms.

| Spin | Band | Level (eV) | Filling | Atoms spanned | Largest shares |
|---|---|---|---|---|---|
| up | 213 | 0.03 | 1.00 | 4.3 | Cu54 45%, Cu55 9%, Cu52 8% |
| up | 214 | 2.21 | 0.00 | 12.2 | Ce56 17%, Ce61 15%, Ce57 13% |
| down | 213 | 0.03 | 1.00 | 4.4 | Cu54 44%, Cu55 10%, Cu52 8% |
| down | 214 | 2.24 | 0.00 | 16.2 | Ce63 14%, Ce59 12%, Ce62 7% |

E_defect − E_perfect = −762.8175 − (−772.2911) = 9.474 eV.

With the second sampling of k the same atoms gave this.

```
   1 F= -.76267703E+03 E0= -.76267703E+03  d E =-.743979E-28  mag=     0.0000
```

There the difference is −762.6770 − (−772.1946) = 9.518 eV. The error bar is √(0.044² + 0.018²), which is rounded to 0.05 eV.

Against the pure elements, with E_F = 0, E_f = 9.474 + (−7.878) = 1.60 ± 0.05 eV. It becomes 1.60 + (−0.91) = 0.69 eV when fixed by the rival phases.

##### Charge −1

VASP printed this energy after each step of the relaxation, in eV, and then these last iterations.

```
   1 F= -.75347313E+03 E0= -.75347295E+03  d E =-.356931E-03  mag=     0.9912
   1 F= -.75526447E+03 E0= -.75526446E+03  d E =-.755264E+03  mag=     1.0000
   2 F= -.75584706E+03 E0= -.75584706E+03  d E =-.755847E+03  mag=     1.0000
   3 F= -.75621532E+03 E0= -.75621532E+03  d E =-.756215E+03  mag=     1.0000
   4 F= -.75591785E+03 E0= -.75591785E+03  d E =-.755918E+03  mag=     1.0000
   5 F= -.75641236E+03 E0= -.75641236E+03  d E =-.756412E+03  mag=     1.0000
   6 F= -.75651509E+03 E0= -.75651509E+03  d E =-.756515E+03  mag=     1.0000
   7 F= -.75655092E+03 E0= -.75655092E+03  d E =-.756551E+03  mag=     1.0000
   8 F= -.75657667E+03 E0= -.75657667E+03  d E =-.756577E+03  mag=     1.0000
   9 F= -.75658915E+03 E0= -.75658915E+03  d E =-.756589E+03  mag=     1.0000
  10 F= -.75657521E+03 E0= -.75657521E+03  d E =-.756575E+03  mag=     1.0000
  11 F= -.75660430E+03 E0= -.75660430E+03  d E =-.756604E+03  mag=     1.0000
  12 F= -.75659661E+03 E0= -.75659661E+03  d E =-.756597E+03  mag=     1.0000
  13 F= -.75663385E+03 E0= -.75663385E+03  d E =-.756634E+03  mag=     1.0000
  14 F= -.75659867E+03 E0= -.75659867E+03  d E =-.756599E+03  mag=     1.0000
  15 F= -.75666005E+03 E0= -.75666005E+03  d E =-.756660E+03  mag=     1.0000
  16 F= -.75665791E+03 E0= -.75665791E+03  d E =-.756658E+03  mag=     1.0000
  17 F= -.75666361E+03 E0= -.75666361E+03  d E =-.756664E+03  mag=     1.0000
  18 F= -.75665985E+03 E0= -.75665985E+03  d E =-.756660E+03  mag=     1.0000
  19 F= -.75666574E+03 E0= -.75666574E+03  d E =-.756666E+03  mag=     1.0000
  20 F= -.75665715E+03 E0= -.75665715E+03  d E =-.756657E+03  mag=     1.0000
  21 F= -.75666534E+03 E0= -.75666534E+03  d E =-.756665E+03  mag=     1.0000
  22 F= -.75664627E+03 E0= -.75664627E+03  d E =-.756646E+03  mag=     1.0000
   1 F= -.75664806E+03 E0= -.75664806E+03  d E =-.129351E-07  mag=     1.0000
   1 F= -.75666795E+03 E0= -.75666795E+03  d E =-.782005E-08  mag=     1.0000

       N       E                     dE             d eps       ncg     rms          rms(c)
DAV:   1    -0.756667905123E+03   -0.75667E+03   -0.13523E-03   544   0.149E-01    0.520E-02
DAV:   2    -0.756667930592E+03   -0.25470E-04   -0.34841E-04   504   0.921E-02    0.405E-02
DAV:   3    -0.756667948137E+03   -0.17544E-04   -0.19502E-04   480   0.583E-02
   1 F= -.75666795E+03 E0= -.75666795E+03  d E =-.782005E-08  mag=     1.0000

  free  energy   TOTEN  =      -756.66794814 eV
  energy  without entropy=     -756.66794813  energy(sigma->0) =     -756.66794813
```

It started from the perfect crystal's positions, with the bonds round one or two ions bent to hold the extra charge, slightly shaken. In 25 steps F fell by 3.19 eV, E0 ended at −756.6680 eV, and the largest force ended at 0.109 eV/Å. The cell's moment is 1.00 μB, against 0.00 without the defect. The relaxation and the second sampling of k took 258 min of wall time on 16 CPU cores.

Its atoms are F 1 to 4, Si 5 to 16, S 17 to 51, Cu 52 to 55 and Ce 56 to 63. These are the relaxed atoms nearest to the defect, and any others that moved far, with the moments that VASP found in their spheres.

| Atom | From the defect (Å) | Offset x, y, z (Å) | Moved (Å) | Moment (μB) |
|---|---|---|---|---|
| Si15 | 1.64 | −1.47 0.26 0.67 | 0.60 | 0.00 |
| Cu53 | 1.72 | 0.40 1.52 0.69 | 0.68 | 0.00 |
| S37 | 2.59 | −1.78 −1.88 0.03 | 0.66 | 0.00 |
| S31 | 2.88 | 2.16 −0.79 −1.73 | 0.32 | 0.00 |
| F4 | 3.00 | −2.84 0.98 0.18 | 0.22 | 0.00 |
| S35 | 3.52 | −1.99 0.22 2.90 | 0.04 | 0.00 |
| Ce56 | 3.58 | 0.00 −2.82 −2.22 | 0.61 | 1.08 |
| S38 | 3.64 | 1.58 1.57 2.88 | 0.11 | 0.01 |
| S23 | 3.65 | 1.41 3.35 −0.32 | 0.33 | 0.00 |
| S46 | 3.74 | −0.99 −0.28 −3.60 | 0.16 | 0.00 |
| S39 | 3.84 | 2.11 −1.83 2.64 | 0.10 | 0.01 |
| S43 | 3.88 | −1.57 2.78 −2.22 | 0.13 | 0.00 |
| S34 | 4.07 | −1.20 3.26 2.13 | 0.07 | 0.00 |
| F2 | 4.16 | 4.08 0.79 0.11 | 0.10 | 0.00 |

These pairs are much closer than any of their kind in the perfect crystal: Cu–Si at 2.26 Å.

VASP's levels round the last filled one were these, in eV.

```
 spin component 1
 k-point     1 :       0.2300   -0.2720    0.2500
  band No.  band energies     occupation
    209       3.8151      1.00000
    210       3.8417      1.00000
    211       3.8789      1.00000
    212       3.9095      1.00000
    213       3.9814      1.00000
    214       6.0805      1.00000
    215       6.2663      0.00000
    216       6.3257      0.00000
    217       6.4014      0.00000
    218       6.4627      0.00000
    219       6.5533      0.00000
    220       6.6519      0.00000
 spin component 2
 k-point     1 :       0.2300   -0.2720    0.2500
  band No.  band energies     occupation
    208       3.7673      1.00000
    209       3.8198      1.00000
    210       3.8458      1.00000
    211       3.8818      1.00000
    212       3.9132      1.00000
    213       3.9882      1.00000
    214       6.2311      0.00000
    215       6.2839      0.00000
    216       6.3567      0.00000
    217       6.4777      0.00000
    218       6.5700      0.00000
    219       6.6440      0.00000
```

The mean potential at the atoms differs from the perfect cell's so that +0.103 eV is added to each, and the perfect cell's highest filled level, 4.086 eV, is taken away. The shares are from VASP's projections on the atoms.

| Spin | Band | Level (eV) | Filling | Atoms spanned | Largest shares |
|---|---|---|---|---|---|
| up | 214 | 2.10 | 1.00 | 12.7 | Ce56 17%, Ce61 15%, Ce57 11% |
| up | 215 | 2.28 | 0.00 | 13.3 | Ce63 16%, Ce56 14%, Ce57 12% |
| down | 213 | 0.01 | 1.00 | 3.9 | Cu54 48%, Cu53 9%, Cu52 6% |
| down | 214 | 2.25 | 0.00 | 14.2 | Ce59 19%, Ce58 10%, Ce63 9% |

The orbital that holds the electron, or part of it, spans 12.7 atoms and lies near the conduction band's edge, so the electron has gone to the band. From this start the defect doesn't localise that carrier, so this isn't counted as a charge state of its own. The carrier is taken as free, which leaves out any weaker binding.

##### Its transition levels

Only charge 0 counts as a state of its own, so no level is found.

#### The S interstitial, from void 8

##### Charge +1

VASP printed this energy after each step of the relaxation, in eV, and then these last iterations.

```
   1 F= -.78260168E+03 E0= -.78260120E+03  d E =-.960052E-03  mag=    -1.0000
   1 F= -.78272328E+03 E0= -.78272320E+03  d E =-.782723E+03  mag=    -1.0000
   2 F= -.78323320E+03 E0= -.78323316E+03  d E =-.783233E+03  mag=    -1.0000
   3 F= -.78303443E+03 E0= -.78303415E+03  d E =-.783034E+03  mag=    -1.0000
   4 F= -.78344255E+03 E0= -.78344250E+03  d E =-.783443E+03  mag=    -1.0000
   5 F= -.78327775E+03 E0= -.78327759E+03  d E =-.783278E+03  mag=    -1.0000
   6 F= -.78346252E+03 E0= -.78346242E+03  d E =-.783463E+03  mag=    -1.0000
   7 F= -.78329019E+03 E0= -.78328979E+03  d E =-.783290E+03  mag=    -1.0000
   8 F= -.78346839E+03 E0= -.78346822E+03  d E =-.783468E+03  mag=    -1.0000
   9 F= -.78337588E+03 E0= -.78337554E+03  d E =-.783376E+03  mag=    -1.0000
  10 F= -.78348666E+03 E0= -.78348649E+03  d E =-.783487E+03  mag=    -1.0000
  11 F= -.78345724E+03 E0= -.78345699E+03  d E =-.783457E+03  mag=    -1.0000
  12 F= -.78349595E+03 E0= -.78349564E+03  d E =-.783496E+03  mag=    -1.0000
  13 F= -.78348454E+03 E0= -.78348422E+03  d E =-.783485E+03  mag=    -1.0000
  14 F= -.78349332E+03 E0= -.78349312E+03  d E =-.783493E+03  mag=    -1.0000
  15 F= -.78343742E+03 E0= -.78343720E+03  d E =-.783437E+03  mag=    -1.0000
  16 F= -.78350277E+03 E0= -.78350262E+03  d E =-.783503E+03  mag=    -1.0000
  17 F= -.78348677E+03 E0= -.78348662E+03  d E =-.783487E+03  mag=    -1.0000
  18 F= -.78350385E+03 E0= -.78350367E+03  d E =-.783504E+03  mag=    -1.0000
  19 F= -.78348489E+03 E0= -.78348482E+03  d E =-.783485E+03  mag=    -1.0000
  20 F= -.78350639E+03 E0= -.78350622E+03  d E =-.783506E+03  mag=    -1.0000
  21 F= -.78349018E+03 E0= -.78348999E+03  d E =-.783490E+03  mag=    -1.0000
  22 F= -.78351654E+03 E0= -.78351640E+03  d E =-.783517E+03  mag=    -1.0000
  23 F= -.78349562E+03 E0= -.78349547E+03  d E =-.783496E+03  mag=    -1.0000
  24 F= -.78352134E+03 E0= -.78352117E+03  d E =-.783521E+03  mag=    -1.0000
  25 F= -.78349584E+03 E0= -.78349569E+03  d E =-.783496E+03  mag=    -1.0000
  26 F= -.78352230E+03 E0= -.78352209E+03  d E =-.783522E+03  mag=    -1.0000
  27 F= -.78350876E+03 E0= -.78350861E+03  d E =-.783509E+03  mag=    -1.0000
  28 F= -.78342024E+03 E0= -.78341994E+03  d E =-.783420E+03  mag=    -1.0000
  29 F= -.78351101E+03 E0= -.78351085E+03  d E =-.783511E+03  mag=    -1.0000
   1 F= -.78351669E+03 E0= -.78351659E+03  d E =-.199499E-03  mag=    -1.0000

       N       E                     dE             d eps       ncg     rms          rms(c)
DAV:   1    -0.783517637161E+03   -0.78352E+03   -0.17751E-02   656   0.443E-01    0.877E-01
DAV:   2    -0.783516942662E+03    0.69450E-03   -0.21827E-03   528   0.188E-01    0.652E-01
DAV:   3    -0.783516687562E+03    0.25510E-03   -0.91603E-04   512   0.131E-01
   1 F= -.78351669E+03 E0= -.78351659E+03  d E =-.199499E-03  mag=    -1.0000

  free  energy   TOTEN  =      -783.51668756 eV
  energy  without entropy=     -783.51648806  energy(sigma->0) =     -783.51658781
```

It started from PET-OMat's structure, with the bonds round one or two ions bent to hold the extra charge, slightly shaken. In 31 steps F fell by 0.91 eV, E0 ended at −783.5166 eV, and the largest force ended at 0.154 eV/Å. The cell's moment is −1.00 μB, against 0.00 without the defect. The relaxation and the second sampling of k took 208 min of wall time on 16 CPU cores.

Its atoms are F 1 to 4, Si 5 to 16, S 17 to 53, Cu 54 to 57 and Ce 58 to 65. These are the relaxed atoms nearest to the defect, and any others that moved far, with the moments that VASP found in their spheres.

| Atom | From the defect (Å) | Offset x, y, z (Å) | Moved (Å) | Moment (μB) |
|---|---|---|---|---|
| S53 (the defect's) | 0.00 | 0.00 0.00 0.00 |  | −0.07 |
| S23 | 2.04 | −1.36 1.48 0.33 | 0.72 | −0.03 |
| Cu55 | 2.22 | −1.22 −1.49 1.12 | 0.68 | −0.18 |
| F2 | 2.66 | 1.83 −1.91 0.25 | 0.36 | 0.00 |
| Ce59 | 2.86 | 0.74 2.01 −1.90 | 0.13 | 0.98 |
| Si5 | 3.50 | −2.85 1.61 −1.25 | 0.19 | 0.00 |
| S26 | 3.58 | 3.06 0.08 −1.86 | 0.08 | 0.00 |
| S28 | 3.59 | −0.35 −0.51 −3.53 | 0.05 | 0.00 |
| S39 | 3.60 | −0.95 −1.12 3.29 | 0.10 | −0.01 |
| S31 | 3.70 | −0.11 −3.37 −1.53 | 0.05 | 0.00 |
| S33 | 3.76 | −2.72 −2.59 0.02 | 0.29 | −0.04 |
| S52 | 4.11 | 1.15 2.90 2.68 | 0.09 | −0.01 |
| S17 | 4.12 | 3.37 0.57 2.31 | 0.02 | 0.00 |
| Si9 | 4.17 | 2.81 −2.92 0.99 | 0.18 | 0.00 |
| S51 | 5.57 | 4.76 −2.86 0.38 | 0.33 | −0.02 |

These pairs are much closer than any of their kind in the perfect crystal: S–S at 2.04 Å.

VASP's levels round the last filled one were these, in eV.

```
 spin component 1
 k-point     1 :       0.2300   -0.2720    0.2500
  band No.  band energies     occupation
    213       3.8251      1.00000
    214       3.9255      1.00000
    215       3.9499      1.00000
    216       4.0518      1.00000
    217       4.1273      0.99963
    218       4.1340      0.99817
    219       4.2153      0.00220
    220       6.4974      0.00000
    221       6.5817      0.00000
    222       6.6227      0.00000
    223       6.7404      0.00000
    224       6.8300      0.00000
 spin component 2
 k-point     1 :       0.2300   -0.2720    0.2500
  band No.  band energies     occupation
    214       3.8007      1.00000
    215       3.8469      1.00000
    216       3.8886      1.00000
    217       3.9349      1.00000
    218       3.9627      1.00000
    219       4.0104      1.00000
    220       6.5231      0.00000
    221       6.6075      0.00000
    222       6.6627      0.00000
    223       6.7543      0.00000
    224       6.8612      0.00000
    225       6.9239      0.00000
```

The mean potential at the atoms differs from the perfect cell's so that −0.093 eV is added to each, and the perfect cell's highest filled level, 4.086 eV, is taken away. The shares are from VASP's projections on the atoms.

| Spin | Band | Level (eV) | Filling | Atoms spanned | Largest shares |
|---|---|---|---|---|---|
| up | 218 | −0.04 | 1.00 | 4.9 | Cu56 40%, Cu57 19%, Cu54 6% |
| up | 219 | 0.04 | 0.00 | 8.9 | Cu55 23%, Cu57 17%, Cu54 13% |
| down | 219 | −0.17 | 1.00 | 4.2 | Cu56 46%, Cu57 9%, S34 7% |
| down | 220 | 2.34 | 0.00 | 16.2 | Ce64 13%, Ce65 13%, Ce58 8% |

The orbital that holds the hole, or part of it, spans 8.9 atoms and lies near the valence band's edge, so the hole has gone to the band. From this start the defect doesn't localise that carrier, so this isn't counted as a charge state of its own. The carrier is taken as free, which leaves out any weaker binding.

##### Charge 0

VASP printed this energy after each step of the relaxation, in eV, and then these last iterations.

```
   1 F= -.77923194E+03 E0= -.77923194E+03  d E =-.173310E-18  mag=     0.0000
   1 F= -.77918068E+03 E0= -.77918068E+03  d E =-.779181E+03  mag=     0.0000
   2 F= -.77932599E+03 E0= -.77932599E+03  d E =-.779326E+03  mag=    -0.0000
   3 F= -.77931953E+03 E0= -.77931953E+03  d E =-.779320E+03  mag=    -0.0000
   4 F= -.77934899E+03 E0= -.77934899E+03  d E =-.779349E+03  mag=     0.0000
   5 F= -.77934466E+03 E0= -.77934466E+03  d E =-.779345E+03  mag=    -0.0000
   6 F= -.77936769E+03 E0= -.77936769E+03  d E =-.779368E+03  mag=     0.0000
   7 F= -.77935503E+03 E0= -.77935503E+03  d E =-.779355E+03  mag=     0.0000
   8 F= -.77937725E+03 E0= -.77937725E+03  d E =-.779377E+03  mag=    -0.0000
   9 F= -.77936417E+03 E0= -.77936417E+03  d E =-.779364E+03  mag=     0.0000
  10 F= -.77938911E+03 E0= -.77938911E+03  d E =-.779389E+03  mag=    -0.0000
  11 F= -.77936723E+03 E0= -.77936723E+03  d E =-.779367E+03  mag=    -0.0000
  12 F= -.77939876E+03 E0= -.77939876E+03  d E =-.779399E+03  mag=    -0.0000
  13 F= -.77939167E+03 E0= -.77939167E+03  d E =-.779392E+03  mag=     0.0000
  14 F= -.77940034E+03 E0= -.77940034E+03  d E =-.779400E+03  mag=    -0.0000
  15 F= -.77939734E+03 E0= -.77939734E+03  d E =-.779397E+03  mag=    -0.0000
  16 F= -.77940312E+03 E0= -.77940312E+03  d E =-.779403E+03  mag=    -0.0000
  17 F= -.77939710E+03 E0= -.77939710E+03  d E =-.779397E+03  mag=    -0.0000
  18 F= -.77940355E+03 E0= -.77940355E+03  d E =-.779404E+03  mag=    -0.0000
  19 F= -.77939613E+03 E0= -.77939613E+03  d E =-.779396E+03  mag=    -0.0000
   1 F= -.77939904E+03 E0= -.77939904E+03  d E =-.404056E-11  mag=    -0.0000

       N       E                     dE             d eps       ncg     rms          rms(c)
DAV:   1    -0.779399008341E+03   -0.77940E+03   -0.64315E-04   576   0.113E-01    0.312E-02
DAV:   2    -0.779399025523E+03   -0.17181E-04   -0.19219E-04   512   0.626E-02    0.249E-02
DAV:   3    -0.779399035976E+03   -0.10453E-04   -0.10299E-04   512   0.398E-02
   1 F= -.77939904E+03 E0= -.77939904E+03  d E =-.404056E-11  mag=    -0.0000

  free  energy   TOTEN  =      -779.39903598 eV
  energy  without entropy=     -779.39903598  energy(sigma->0) =     -779.39903598
```

It has 2 holes more than the nominal charges would give. It started from PET-OMat's structure, slightly shaken. In 21 steps F fell by 0.17 eV, E0 ended at −779.3990 eV, and the largest force ended at 0.171 eV/Å. The cell's moment is 0.00 μB, against 0.00 without the defect. The relaxation and the second sampling of k took 227 min of wall time on 16 CPU cores.

Its atoms are F 1 to 4, Si 5 to 16, S 17 to 53, Cu 54 to 57 and Ce 58 to 65. These are the relaxed atoms nearest to the defect, and any others that moved far, with the moments that VASP found in their spheres.

| Atom | From the defect (Å) | Offset x, y, z (Å) | Moved (Å) | Moment (μB) |
|---|---|---|---|---|
| S53 (the defect's) | 0.00 | 0.00 0.00 0.00 |  | −0.01 |
| S23 | 2.06 | −1.45 1.42 0.35 | 0.69 | 0.00 |
| Cu55 | 2.22 | −1.23 −1.44 1.15 | 0.65 | 0.00 |
| F2 | 2.67 | 1.74 −2.01 0.31 | 0.36 | 0.00 |
| Ce59 | 2.78 | 0.62 1.99 −1.84 | 0.14 | 0.99 |
| S26 | 3.49 | 2.97 0.05 −1.84 | 0.05 | 0.00 |
| Si5 | 3.54 | −2.94 1.55 −1.23 | 0.19 | 0.00 |
| S28 | 3.56 | −0.45 −0.54 −3.49 | 0.07 | 0.00 |
| S39 | 3.70 | −1.07 −1.17 3.34 | 0.12 | 0.01 |
| S31 | 3.73 | −0.16 −3.42 −1.49 | 0.05 | 0.00 |
| S33 | 3.79 | −2.74 −2.62 0.12 | 0.23 | 0.00 |
| S52 | 4.07 | 1.06 2.83 2.72 | 0.06 | 0.00 |
| S17 | 4.08 | 3.28 0.54 2.36 | 0.03 | 0.00 |
| Si9 | 4.19 | 2.74 −3.00 1.04 | 0.21 | 0.00 |
| S51 | 5.50 | 4.67 −2.88 0.40 | 0.30 | 0.00 |

These pairs are much closer than any of their kind in the perfect crystal: S–S at 2.06 Å.

VASP's levels round the last filled one were these, in eV.

```
 spin component 1
 k-point     1 :       0.2300   -0.2720    0.2500
  band No.  band energies     occupation
    214       4.0945      1.00000
    215       4.1199      1.00000
    216       4.1675      1.00000
    217       4.1848      1.00000
    218       4.2135      1.00000
    219       4.2789      1.00000
    220       6.4883      0.00000
    221       6.5598      0.00000
    222       6.6360      0.00000
    223       6.7424      0.00000
    224       6.8376      0.00000
    225       6.9254      0.00000
 spin component 2
 k-point     1 :       0.2300   -0.2720    0.2500
  band No.  band energies     occupation
    214       4.0939      1.00000
    215       4.1199      1.00000
    216       4.1674      1.00000
    217       4.1847      1.00000
    218       4.2122      1.00000
    219       4.2767      1.00000
    220       6.4928      0.00000
    221       6.5755      0.00000
    222       6.6310      0.00000
    223       6.7481      0.00000
    224       6.8428      0.00000
    225       6.9006      0.00000
```

The mean potential at the atoms differs from the perfect cell's so that −0.122 eV is added to each, and the perfect cell's highest filled level, 4.086 eV, is taken away. The shares are from VASP's projections on the atoms.

| Spin | Band | Level (eV) | Filling | Atoms spanned | Largest shares |
|---|---|---|---|---|---|
| up | 219 | 0.07 | 1.00 | 5.2 | Cu55 39%, Cu54 14%, S53 9% |
| up | 220 | 2.28 | 0.00 | 12.7 | Ce58 18%, Ce63 16%, Ce62 8% |
| down | 219 | 0.07 | 1.00 | 5.4 | Cu55 38%, Cu54 14%, Cu57 10% |
| down | 220 | 2.28 | 0.00 | 15.8 | Ce65 13%, Ce64 12%, Ce61 10% |

E_defect − E_perfect = −779.3990 − (−772.2911) = −7.108 eV.

With the second sampling of k the same atoms gave this.

```
   1 F= -.77933036E+03 E0= -.77933036E+03  d E =-.228715E-11  mag=    -0.0000
```

There the difference is −779.3304 − (−772.1946) = −7.136 eV. The error bar is √(0.028² + 0.011²), which is rounded to 0.03 eV.

Against the pure elements, with E_F = 0, E_f = −7.108 − (−7.878) = 0.77 ± 0.03 eV. It becomes 0.77 − (−0.91) = 1.68 eV when fixed by the rival phases.

##### Charge −1

VASP printed this energy after each step of the relaxation, in eV, and then these last iterations.

```
   1 F= -.77257759E+03 E0= -.77257753E+03  d E =-.123812E-03  mag=     0.9999
   1 F= -.77256441E+03 E0= -.77256441E+03  d E =-.772564E+03  mag=     1.0000
   2 F= -.77278823E+03 E0= -.77278823E+03  d E =-.772788E+03  mag=     1.0000
   3 F= -.77266671E+03 E0= -.77266670E+03  d E =-.772667E+03  mag=     0.9997
   4 F= -.77290500E+03 E0= -.77290500E+03  d E =-.772905E+03  mag=     1.0000
   5 F= -.77284826E+03 E0= -.77284825E+03  d E =-.772848E+03  mag=     0.9998
   6 F= -.77294509E+03 E0= -.77294509E+03  d E =-.772945E+03  mag=     1.0000
   7 F= -.77288006E+03 E0= -.77288006E+03  d E =-.772880E+03  mag=     0.9999
   8 F= -.77296157E+03 E0= -.77296157E+03  d E =-.772962E+03  mag=     1.0000
   9 F= -.77292162E+03 E0= -.77292162E+03  d E =-.772922E+03  mag=     1.0000
  10 F= -.77297355E+03 E0= -.77297355E+03  d E =-.772974E+03  mag=     1.0000
  11 F= -.77296557E+03 E0= -.77296557E+03  d E =-.772966E+03  mag=     1.0000
  12 F= -.77297693E+03 E0= -.77297693E+03  d E =-.772977E+03  mag=     1.0000
  13 F= -.77296823E+03 E0= -.77296823E+03  d E =-.772968E+03  mag=     0.9999
  14 F= -.77298372E+03 E0= -.77298372E+03  d E =-.772984E+03  mag=     1.0000
  15 F= -.77297494E+03 E0= -.77297494E+03  d E =-.772975E+03  mag=     1.0000
  16 F= -.77298346E+03 E0= -.77298346E+03  d E =-.772983E+03  mag=     1.0000
  17 F= -.77296325E+03 E0= -.77296325E+03  d E =-.772963E+03  mag=     1.0000
  18 F= -.77298669E+03 E0= -.77298669E+03  d E =-.772987E+03  mag=     1.0000
  19 F= -.77297923E+03 E0= -.77297923E+03  d E =-.772979E+03  mag=     1.0000
  20 F= -.77298637E+03 E0= -.77298637E+03  d E =-.772986E+03  mag=     1.0000
  21 F= -.77298182E+03 E0= -.77298182E+03  d E =-.772982E+03  mag=     1.0000
   1 F= -.77298354E+03 E0= -.77298354E+03  d E =-.700778E-06  mag=     1.0000

       N       E                     dE             d eps       ncg     rms          rms(c)
DAV:   1    -0.772983522916E+03   -0.77298E+03   -0.53112E-04   528   0.822E-02    0.316E-02
DAV:   2    -0.772983533655E+03   -0.10739E-04   -0.13160E-04   512   0.494E-02    0.245E-02
DAV:   3    -0.772983539067E+03   -0.54116E-05   -0.57742E-05   512   0.334E-02
   1 F= -.77298354E+03 E0= -.77298354E+03  d E =-.700778E-06  mag=     1.0000

  free  energy   TOTEN  =      -772.98353907 eV
  energy  without entropy=     -772.98353837  energy(sigma->0) =     -772.98353872
```

It started from PET-OMat's structure, with the bonds round one or two ions bent to hold the extra charge, slightly shaken. In 23 steps F fell by 0.41 eV, E0 ended at −772.9835 eV, and the largest force ended at 0.155 eV/Å. The cell's moment is 1.00 μB, against 0.00 without the defect. The relaxation and the second sampling of k took 195 min of wall time on 16 CPU cores.

Its atoms are F 1 to 4, Si 5 to 16, S 17 to 53, Cu 54 to 57 and Ce 58 to 65. These are the relaxed atoms nearest to the defect, and any others that moved far, with the moments that VASP found in their spheres.

| Atom | From the defect (Å) | Offset x, y, z (Å) | Moved (Å) | Moment (μB) |
|---|---|---|---|---|
| S53 (the defect's) | 0.00 | 0.00 0.00 0.00 |  | −0.01 |
| S23 | 2.06 | −1.44 1.43 0.34 | 0.71 | 0.00 |
| Cu55 | 2.22 | −1.23 −1.46 1.14 | 0.66 | 0.00 |
| F2 | 2.68 | 1.76 −2.00 0.28 | 0.36 | 0.00 |
| Ce59 | 2.78 | 0.66 1.99 −1.83 | 0.17 | 1.01 |
| S26 | 3.51 | 2.99 0.07 −1.85 | 0.03 | 0.00 |
| Si5 | 3.54 | −2.93 1.55 −1.23 | 0.21 | 0.00 |
| S28 | 3.56 | −0.43 −0.53 −3.50 | 0.08 | 0.00 |
| S39 | 3.68 | −1.05 −1.16 3.33 | 0.13 | 0.01 |
| S31 | 3.74 | −0.13 −3.41 −1.53 | 0.03 | 0.00 |
| S33 | 3.77 | −2.73 −2.60 0.07 | 0.27 | 0.00 |
| S52 | 4.10 | 1.07 2.86 2.73 | 0.09 | 0.00 |
| S17 | 4.10 | 3.30 0.56 2.36 | 0.05 | 0.00 |
| Si9 | 4.19 | 2.77 −2.98 1.03 | 0.20 | 0.00 |

These pairs are much closer than any of their kind in the perfect crystal: S–S at 2.06 Å.

VASP's levels round the last filled one were these, in eV.

```
 spin component 1
 k-point     1 :       0.2300   -0.2720    0.2500
  band No.  band energies     occupation
    215       4.0975      1.00000
    216       4.1456      1.00000
    217       4.1652      1.00000
    218       4.1801      1.00000
    219       4.2593      1.00000
    220       6.3926      0.99999
    221       6.5409      0.00000
    222       6.5812      0.00000
    223       6.7201      0.00000
    224       6.8215      0.00000
    225       6.8980      0.00000
    226       6.9512      0.00000
 spin component 2
 k-point     1 :       0.2300   -0.2720    0.2500
  band No.  band energies     occupation
    214       4.0711      1.00000
    215       4.1032      1.00000
    216       4.1518      1.00000
    217       4.1702      1.00000
    218       4.1860      1.00000
    219       4.2701      1.00000
    220       6.5171      0.00001
    221       6.5884      0.00000
    222       6.6536      0.00000
    223       6.8065      0.00000
    224       6.8794      0.00000
    225       6.9158      0.00000
```

The mean potential at the atoms differs from the perfect cell's so that −0.133 eV is added to each, and the perfect cell's highest filled level, 4.086 eV, is taken away. The shares are from VASP's projections on the atoms.

| Spin | Band | Level (eV) | Filling | Atoms spanned | Largest shares |
|---|---|---|---|---|---|
| up | 220 | 2.17 | 1.00 | 11.9 | Ce58 20%, Ce63 16%, Ce62 6% |
| up | 221 | 2.32 | 0.00 | 9.2 | Ce62 27%, Ce63 14%, Ce60 8% |
| down | 219 | 0.05 | 1.00 | 4.7 | Cu55 42%, Cu54 12%, S53 9% |
| down | 220 | 2.30 | 0.00 | 14.6 | Ce61 15%, Ce65 12%, Ce60 11% |

The defect, or an ion beside it, has given up one or more of the electrons that its nominal charge would keep. The orbital that holds the electron, or part of it, spans 11.9 atoms and lies near the conduction band's edge, so the electron has gone to the band. From this start the defect doesn't localise that carrier, so this isn't counted as a charge state of its own. The carrier is taken as free, which leaves out any weaker binding.

##### Charge −2, started in void 1, away from the host's anions

VASP printed this energy after each step of the relaxation, in eV, and then these last iterations.

```
   1 F= -.76620454E+03 E0= -.76620454E+03  d E =-.188914E-32  mag=    -0.0000
   1 F= -.76783050E+03 E0= -.76783050E+03  d E =-.767830E+03  mag=     0.0000
   2 F= -.76842524E+03 E0= -.76842524E+03  d E =-.768425E+03  mag=    -0.0000
   3 F= -.76800844E+03 E0= -.76800844E+03  d E =-.768008E+03  mag=     0.0000
   4 F= -.76869546E+03 E0= -.76869546E+03  d E =-.768695E+03  mag=    -0.0000
   5 F= -.76883234E+03 E0= -.76883234E+03  d E =-.768832E+03  mag=     0.0000
   6 F= -.76888210E+03 E0= -.76888210E+03  d E =-.768882E+03  mag=     0.0000
   7 F= -.76897238E+03 E0= -.76897238E+03  d E =-.768972E+03  mag=     0.0000
   8 F= -.76899813E+03 E0= -.76899813E+03  d E =-.768998E+03  mag=    -0.0000
   9 F= -.76906642E+03 E0= -.76906642E+03  d E =-.769066E+03  mag=     0.0000
  10 F= -.76903377E+03 E0= -.76903377E+03  d E =-.769034E+03  mag=    -0.0000
  11 F= -.76913628E+03 E0= -.76913628E+03  d E =-.769136E+03  mag=     0.0000
  12 F= -.76916284E+03 E0= -.76916284E+03  d E =-.769163E+03  mag=    -0.0000
  13 F= -.76916996E+03 E0= -.76916996E+03  d E =-.769170E+03  mag=    -0.0000
  14 F= -.76916837E+03 E0= -.76916837E+03  d E =-.769168E+03  mag=     0.0000
  15 F= -.76918236E+03 E0= -.76918236E+03  d E =-.769182E+03  mag=     0.0000
  16 F= -.76918254E+03 E0= -.76918254E+03  d E =-.769183E+03  mag=    -0.0000
  17 F= -.76920136E+03 E0= -.76920136E+03  d E =-.769201E+03  mag=     0.0000
  18 F= -.76919701E+03 E0= -.76919701E+03  d E =-.769197E+03  mag=    -0.0000
  19 F= -.76920886E+03 E0= -.76920886E+03  d E =-.769209E+03  mag=     0.0000
  20 F= -.76919289E+03 E0= -.76919289E+03  d E =-.769193E+03  mag=     0.0000
  21 F= -.76921362E+03 E0= -.76921362E+03  d E =-.769214E+03  mag=    -0.0000
  22 F= -.76919199E+03 E0= -.76919199E+03  d E =-.769192E+03  mag=     0.0000
  23 F= -.76922095E+03 E0= -.76922095E+03  d E =-.769221E+03  mag=    -0.0000
  24 F= -.76921207E+03 E0= -.76921207E+03  d E =-.769212E+03  mag=     0.0000
  25 F= -.76922093E+03 E0= -.76922093E+03  d E =-.769221E+03  mag=    -0.0000
  26 F= -.76921531E+03 E0= -.76921531E+03  d E =-.769215E+03  mag=    -0.0000
  27 F= -.76922286E+03 E0= -.76922286E+03  d E =-.769223E+03  mag=     0.0000
  28 F= -.76921731E+03 E0= -.76921731E+03  d E =-.769217E+03  mag=     0.0000
  29 F= -.76922137E+03 E0= -.76922137E+03  d E =-.769221E+03  mag=    -0.0000
  30 F= -.76921747E+03 E0= -.76921747E+03  d E =-.769217E+03  mag=     0.0000
   1 F= -.76921890E+03 E0= -.76921890E+03  d E =-.279534E-22  mag=     0.0000

       N       E                     dE             d eps       ncg     rms          rms(c)
DAV:   1    -0.769218879999E+03   -0.76922E+03   -0.45123E-04   512   0.110E-01    0.291E-02
DAV:   2    -0.769218889667E+03   -0.96682E-05   -0.13195E-04   512   0.495E-02    0.245E-02
DAV:   3    -0.769218898069E+03   -0.84020E-05   -0.79296E-05   512   0.366E-02
   1 F= -.76921890E+03 E0= -.76921890E+03  d E =-.279534E-22  mag=     0.0000

  free  energy   TOTEN  =      -769.21889807 eV
  energy  without entropy=     -769.21889807  energy(sigma->0) =     -769.21889807
```

At this charge every ion could keep its nominal one. It started from the perfect crystal's positions, slightly shaken. In 32 steps F fell by 3.01 eV, E0 ended at −769.2189 eV, and the largest force ended at 0.113 eV/Å. The cell's moment is 0.00 μB, against 0.00 without the defect. The relaxation and the second sampling of k took 75 min of wall time on 16 CPU cores.

Its atoms are F 1 to 4, Si 5 to 16, S 17 to 53, Cu 54 to 57 and Ce 58 to 65. These are the relaxed atoms nearest to the defect, and any others that moved far, with the moments that VASP found in their spheres.

| Atom | From the defect (Å) | Offset x, y, z (Å) | Moved (Å) | Moment (μB) |
|---|---|---|---|---|
| S53 (the defect's) | 0.00 | 0.00 0.00 0.00 |  | 0.00 |
| Si10 | 2.21 | 1.64 1.32 0.67 | 0.28 | 0.00 |
| S17 | 2.82 | 2.32 −0.65 1.47 | 0.30 | 0.00 |
| Ce59 | 2.83 | −0.60 0.78 −2.66 | 0.36 | 0.99 |
| S23 | 2.95 | −2.73 −0.28 −1.09 | 0.37 | 0.00 |
| Ce65 | 3.14 | −0.08 −0.39 3.11 | 0.50 | −1.00 |
| S19 | 3.16 | 1.92 2.06 −1.45 | 0.29 | −0.01 |
| F2 | 3.17 | 0.13 −3.11 −0.62 | 0.14 | 0.00 |
| S52 | 3.18 | 0.51 2.30 2.13 | 1.05 | 0.01 |
| Cu55 | 3.57 | −2.85 −2.15 0.04 | 0.12 | 0.00 |
| S26 | 3.60 | 1.85 −1.04 −2.91 | 0.17 | 0.00 |
| Cu54 | 3.66 | −1.02 3.38 0.96 | 0.22 | 0.00 |
| F1 | 3.84 | 3.11 2.03 0.98 | 0.71 | 0.00 |
| S39 | 3.88 | −2.25 −2.25 2.22 | 0.00 | 0.01 |
| Cu57 | 4.36 | 3.98 −1.79 0.13 | 0.36 | 0.00 |
| S44 | 6.15 | −1.41 −1.01 5.90 | 0.41 | 0.00 |

VASP's levels round the last filled one were these, in eV.

```
 spin component 1
 k-point     1 :       0.2300   -0.2720    0.2500
  band No.  band energies     occupation
    215       4.0593      1.00000
    216       4.0758      1.00000
    217       4.1186      1.00000
    218       4.2026      1.00000
    219       4.3238      1.00000
    220       4.5884      1.00000
    221       6.4093      0.00000
    222       6.5128      0.00000
    223       6.6238      0.00000
    224       6.7342      0.00000
    225       6.8508      0.00000
    226       6.9106      0.00000
 spin component 2
 k-point     1 :       0.2300   -0.2720    0.2500
  band No.  band energies     occupation
    215       4.0583      1.00000
    216       4.0768      1.00000
    217       4.1184      1.00000
    218       4.2026      1.00000
    219       4.3253      1.00000
    220       4.5905      1.00000
    221       6.4391      0.00000
    222       6.5327      0.00000
    223       6.6627      0.00000
    224       6.7288      0.00000
    225       6.8195      0.00000
    226       6.8902      0.00000
```

The mean potential at the atoms differs from the perfect cell's so that −0.151 eV is added to each, and the perfect cell's highest filled level, 4.086 eV, is taken away. The shares are from VASP's projections on the atoms.

| Spin | Band | Level (eV) | Filling | Atoms spanned | Largest shares |
|---|---|---|---|---|---|
| up | 220 | 0.35 | 1.00 | 5.4 | Cu54 25%, S53 25%, S52 24% |
| up | 221 | 2.17 | 0.00 | 4.3 | Ce62 47%, Ce60 8%, Si8 7% |
| down | 220 | 0.35 | 1.00 | 5.4 | Cu54 25%, S53 25%, S52 24% |
| down | 221 | 2.20 | 0.00 | 8.7 | Ce60 26%, Ce64 14%, Ce62 13% |

VASP's potentials at the atoms were these, in eV.

```
       1 -79.6330       2 -80.9560       3 -80.9501       4 -80.9659       5 -88.3968
       6 -88.8415       7 -88.3963       8 -88.7277       9 -89.2387      10 -88.4851
      11 -88.5101      12 -88.8294      13 -88.8850      14 -88.6928      15 -89.2246
      16 -89.2284      17 -89.9393      18 -90.4419      19 -89.9825      20 -90.5471
      21 -89.7266      22 -89.5258      23 -89.3275      24 -89.8670      25 -89.6836
      26 -89.0727      27 -89.3680      28 -89.4687      29 -89.5145      30 -89.2078
      31 -89.4972      32 -89.2171      33 -89.5737      34 -89.5844      35 -90.4850
      36 -90.4558      37 -90.3412      38 -90.4482      39 -89.8792      40 -89.5876
      41 -89.3839      42 -89.8403      43 -89.5261      44 -89.2547      45 -89.3858
      46 -89.7468      47 -89.4174      48 -89.5346      49 -89.5148      50 -89.5021
      51 -89.6311      52 -88.8536      53 -88.3604      54 -70.6528      55 -70.8645
      56 -70.8813      57 -70.8171      58 -85.2658      59 -84.7566      60 -85.2457
      61 -84.9629      62 -85.3266      63 -85.0721      64 -85.1799      65 -85.0607
```

The point-charge model gives +0.733 eV for the images. Beyond 5.02 Å the 39 far atoms' potentials differ from the model's by −0.184 V, with a scatter of 0.082 V. So E_corr = 0.733 − (−2)(−0.184) = +0.365 eV.

E_defect − E_perfect = −769.2189 − (−772.2911) = 3.072 eV.

With the second sampling of k the same atoms gave this.

```
   1 F= -.76912103E+03 E0= -.76912103E+03  d E =-.163704E-19  mag=     0.0000
```

There the difference is −769.1210 − (−772.1946) = 3.074 eV. The error bar is √(0.001² + 0.163² + 0.010²), which is rounded to 0.17 eV.

Against the pure elements, with E_F = 0, E_f = 3.072 + (0.365) − (−7.878) + (−2)(4.117) = 3.08 ± 0.17 eV. It becomes 3.08 − (−0.91) = 3.99 eV when fixed by the rival phases.

##### Charge −2, another start

VASP printed this energy after each step of the relaxation, in eV, and then these last iterations.

```
   1 F= -.76625042E+03 E0= -.76625040E+03  d E =-.441024E-04  mag=     0.0000
   1 F= -.76620709E+03 E0= -.76620709E+03  d E =-.766207E+03  mag=     0.0000
   2 F= -.76639934E+03 E0= -.76639934E+03  d E =-.766399E+03  mag=     0.0000
   3 F= -.76633385E+03 E0= -.76633385E+03  d E =-.766334E+03  mag=     0.0000
   4 F= -.76645019E+03 E0= -.76645019E+03  d E =-.766450E+03  mag=     0.0000
   5 F= -.76642416E+03 E0= -.76642416E+03  d E =-.766424E+03  mag=    -0.0000
   6 F= -.76647624E+03 E0= -.76647624E+03  d E =-.766476E+03  mag=     0.0000
   7 F= -.76645453E+03 E0= -.76645453E+03  d E =-.766455E+03  mag=     0.0000
   8 F= -.76648535E+03 E0= -.76648535E+03  d E =-.766485E+03  mag=    -0.0000
   9 F= -.76647436E+03 E0= -.76647436E+03  d E =-.766474E+03  mag=    -0.0000
  10 F= -.76649363E+03 E0= -.76649363E+03  d E =-.766494E+03  mag=    -0.0000
  11 F= -.76648532E+03 E0= -.76648532E+03  d E =-.766485E+03  mag=    -0.0000
  12 F= -.76649875E+03 E0= -.76649875E+03  d E =-.766499E+03  mag=    -0.0000
  13 F= -.76649180E+03 E0= -.76649180E+03  d E =-.766492E+03  mag=    -0.0000
  14 F= -.76649943E+03 E0= -.76649943E+03  d E =-.766499E+03  mag=    -0.0000
  15 F= -.76647906E+03 E0= -.76647906E+03  d E =-.766479E+03  mag=    -0.0000
  16 F= -.76650193E+03 E0= -.76650193E+03  d E =-.766502E+03  mag=    -0.0000
  17 F= -.76649171E+03 E0= -.76649171E+03  d E =-.766492E+03  mag=     0.0000
  18 F= -.76649993E+03 E0= -.76649993E+03  d E =-.766500E+03  mag=     0.0000
  19 F= -.76649734E+03 E0= -.76649734E+03  d E =-.766497E+03  mag=    -0.0000
   1 F= -.76649929E+03 E0= -.76649929E+03  d E =-.143227E-06  mag=    -0.0000

       N       E                     dE             d eps       ncg     rms          rms(c)
DAV:   1    -0.766499270972E+03   -0.76650E+03   -0.45799E-04   568   0.753E-02    0.250E-02
DAV:   2    -0.766499283320E+03   -0.12347E-04   -0.12989E-04   512   0.518E-02    0.180E-02
DAV:   3    -0.766499289516E+03   -0.61965E-05   -0.63342E-05   512   0.345E-02
   1 F= -.76649929E+03 E0= -.76649929E+03  d E =-.143227E-06  mag=    -0.0000

  free  energy   TOTEN  =      -766.49928952 eV
  energy  without entropy=     -766.49928937  energy(sigma->0) =     -766.49928944
```

It started from PET-OMat's structure, slightly shaken. In 21 steps F fell by 0.25 eV, E0 ended at −766.4993 eV, and the largest force ended at 0.185 eV/Å. The cell's moment is 0.00 μB, against 0.00 without the defect. The relaxation and the second sampling of k took 162 min of wall time on 16 CPU cores.

Its atoms are F 1 to 4, Si 5 to 16, S 17 to 53, Cu 54 to 57 and Ce 58 to 65. These are the relaxed atoms nearest to the defect, and any others that moved far, with the moments that VASP found in their spheres.

| Atom | From the defect (Å) | Offset x, y, z (Å) | Moved (Å) | Moment (μB) |
|---|---|---|---|---|
| S53 (the defect's) | 0.00 | 0.00 0.00 0.00 |  | −0.01 |
| S23 | 2.07 | −1.45 1.44 0.33 | 0.72 | 0.00 |
| Cu55 | 2.23 | −1.24 −1.47 1.12 | 0.66 | 0.00 |
| F2 | 2.68 | 1.73 −2.02 0.28 | 0.34 | 0.00 |
| Ce59 | 2.78 | 0.62 1.99 −1.84 | 0.18 | 1.00 |
| S26 | 3.52 | 2.98 0.05 −1.87 | 0.04 | 0.00 |
| Si5 | 3.56 | −2.95 1.55 −1.25 | 0.23 | 0.00 |
| S28 | 3.58 | −0.44 −0.54 −3.51 | 0.08 | 0.01 |
| S39 | 3.65 | −1.03 −1.17 3.30 | 0.10 | 0.01 |
| S31 | 3.77 | −0.16 −3.44 −1.53 | 0.04 | 0.00 |
| S33 | 3.79 | −2.73 −2.63 0.05 | 0.26 | 0.00 |
| S17 | 4.08 | 3.29 0.55 2.35 | 0.05 | 0.00 |
| S52 | 4.11 | 1.07 2.88 2.73 | 0.12 | 0.00 |
| Si9 | 4.20 | 2.77 −2.99 1.01 | 0.21 | 0.00 |

These pairs are much closer than any of their kind in the perfect crystal: S–S at 2.07 Å.

VASP's levels round the last filled one were these, in eV.

```
 spin component 1
 k-point     1 :       0.2300   -0.2720    0.2500
  band No.  band energies     occupation
    215       4.0700      1.00000
    216       4.1273      1.00000
    217       4.1495      1.00000
    218       4.1600      1.00000
    219       4.2390      1.00000
    220       6.4000      1.00000
    221       6.5534      0.00000
    222       6.5913      0.00000
    223       6.7696      0.00000
    224       6.8677      0.00000
    225       6.9355      0.00000
    226       6.9639      0.00000
 spin component 2
 k-point     1 :       0.2300   -0.2720    0.2500
  band No.  band energies     occupation
    215       4.0704      1.00000
    216       4.1286      1.00000
    217       4.1518      1.00000
    218       4.1580      1.00000
    219       4.2431      1.00000
    220       6.4205      1.00000
    221       6.5550      0.00000
    222       6.5800      0.00000
    223       6.7818      0.00000
    224       6.8459      0.00000
    225       6.8914      0.00000
    226       6.9940      0.00000
```

The mean potential at the atoms differs from the perfect cell's so that −0.143 eV is added to each, and the perfect cell's highest filled level, 4.086 eV, is taken away. The shares are from VASP's projections on the atoms.

| Spin | Band | Level (eV) | Filling | Atoms spanned | Largest shares |
|---|---|---|---|---|---|
| up | 220 | 2.17 | 1.00 | 9.6 | Ce63 26%, Ce58 14%, Si11 5% |
| up | 221 | 2.32 | 0.00 | 9.4 | Ce62 27%, Ce63 12%, Ce58 8% |
| down | 220 | 2.19 | 1.00 | 14.9 | Ce60 14%, Ce64 13%, Ce65 11% |
| down | 221 | 2.33 | 0.00 | 12.8 | Ce60 18%, Ce61 13%, Ce65 11% |

The defect, or an ion beside it, has given up one or more of the electrons that its nominal charge would keep. The orbital that holds the electron, or part of it, spans 14.9 atoms and lies near the conduction band's edge, so the electron has gone to the band. Another start for this charge left no carrier in a band, and that one counts as the defect's own state. Its cell's energy is 2.72 eV lower than this.

##### Its transition levels

Its lowest states cross where E_F = (3.08 − (0.77))/2 = 1.16 eV, from 0 to −2.

#### The S-on-F antisite, on site F1

##### Charge 0

VASP printed this energy after each step of the relaxation, in eV, and then these last iterations.

```
   1 F= -.77281423E+03 E0= -.77281410E+03  d E =-.275677E-03  mag=    -1.0000
   1 F= -.77279507E+03 E0= -.77279507E+03  d E =-.772795E+03  mag=    -1.0000
   2 F= -.77313308E+03 E0= -.77313308E+03  d E =-.773133E+03  mag=    -1.0000
   3 F= -.77300709E+03 E0= -.77300709E+03  d E =-.773007E+03  mag=    -1.0000
   4 F= -.77325339E+03 E0= -.77325339E+03  d E =-.773253E+03  mag=    -1.0000
   5 F= -.77317083E+03 E0= -.77317083E+03  d E =-.773171E+03  mag=    -1.0000
   6 F= -.77328166E+03 E0= -.77328166E+03  d E =-.773282E+03  mag=    -1.0000
   7 F= -.77318481E+03 E0= -.77318481E+03  d E =-.773185E+03  mag=    -1.0000
   8 F= -.77329141E+03 E0= -.77329141E+03  d E =-.773291E+03  mag=    -1.0000
   9 F= -.77318106E+03 E0= -.77318106E+03  d E =-.773181E+03  mag=    -1.0000
  10 F= -.77328878E+03 E0= -.77328878E+03  d E =-.773289E+03  mag=    -1.0000
  11 F= -.77319878E+03 E0= -.77319878E+03  d E =-.773199E+03  mag=    -1.0000
  12 F= -.77328949E+03 E0= -.77328949E+03  d E =-.773289E+03  mag=    -1.0000
  13 F= -.77325502E+03 E0= -.77325502E+03  d E =-.773255E+03  mag=    -1.0000
  14 F= -.77329436E+03 E0= -.77329436E+03  d E =-.773294E+03  mag=    -1.0000
  15 F= -.77324948E+03 E0= -.77324948E+03  d E =-.773249E+03  mag=    -1.0000
   1 F= -.77329937E+03 E0= -.77329937E+03  d E =-.130129E-09  mag=    -1.0000
   1 F= -.77325242E+03 E0= -.77325242E+03  d E =-.520800E-09  mag=    -1.0000
   1 F= -.77330854E+03 E0= -.77330854E+03  d E =-.645486E-09  mag=    -1.0000
   1 F= -.77331124E+03 E0= -.77331124E+03  d E =-.251062E-09  mag=    -1.0000
   1 F= -.77331701E+03 E0= -.77331701E+03  d E =-.485439E-09  mag=    -1.0000
   1 F= -.77331344E+03 E0= -.77331344E+03  d E =-.139533E-09  mag=    -1.0000
   1 F= -.77332299E+03 E0= -.77332299E+03  d E =-.213169E-09  mag=    -1.0000
   1 F= -.77331978E+03 E0= -.77331978E+03  d E =-.157332E-09  mag=    -1.0000
   1 F= -.77332650E+03 E0= -.77332650E+03  d E =-.156705E-09  mag=    -1.0000
   1 F= -.77331097E+03 E0= -.77331097E+03  d E =-.506934E-09  mag=    -1.0000
   1 F= -.77332873E+03 E0= -.77332873E+03  d E =-.845198E-09  mag=    -1.0000
   1 F= -.77332145E+03 E0= -.77332145E+03  d E =-.200580E-09  mag=    -1.0000
   1 F= -.77333136E+03 E0= -.77333136E+03  d E =-.341487E-09  mag=    -1.0000
   1 F= -.77332248E+03 E0= -.77332248E+03  d E =-.220389E-09  mag=    -1.0000
   1 F= -.77333355E+03 E0= -.77333355E+03  d E =-.301346E-09  mag=    -1.0000

       N       E                     dE             d eps       ncg     rms          rms(c)
DAV:   1    -0.773333546085E+03   -0.77333E+03   -0.20054E-03   512   0.158E-01    0.162E-01
DAV:   2    -0.773333554883E+03   -0.87978E-05   -0.42184E-04   456   0.955E-02    0.148E-01
DAV:   3    -0.773333551726E+03    0.31570E-05   -0.19104E-04   456   0.680E-02
   1 F= -.77333355E+03 E0= -.77333355E+03  d E =-.301346E-09  mag=    -1.0000

  free  energy   TOTEN  =      -773.33355173 eV
  energy  without entropy=     -773.33355173  energy(sigma->0) =     -773.33355173
```

It started from PET-OMat's structure, with the bonds round one or two ions bent to hold the extra charge, slightly shaken. In 31 steps F fell by 0.52 eV, E0 ended at −773.3335 eV, and the largest force ended at 0.041 eV/Å. The cell's moment is −1.00 μB, against 0.00 without the defect. The relaxation and the second sampling of k took 399 min of wall time on 16 CPU cores.

Its atoms are F 1 to 3, Si 4 to 15, S 16 to 52, Cu 53 to 56 and Ce 57 to 64. These are the relaxed atoms nearest to the defect, and any others that moved far, with the moments that VASP found in their spheres.

| Atom | From the defect (Å) | Offset x, y, z (Å) | Moved (Å) | Moment (μB) |
|---|---|---|---|---|
| S16 (the defect's) | 0.00 | 0.00 0.00 0.00 | 0.79 | −0.11 |
| Si9 | 2.06 | −1.25 −1.48 −0.69 | 0.28 | 0.00 |
| Cu55 | 2.24 | 2.15 −0.05 −0.60 | 0.68 | −0.30 |
| S40 | 3.17 | 2.36 2.11 0.28 | 0.13 | −0.04 |
| S45 | 3.27 | −1.95 1.31 2.28 | 0.18 | −0.01 |
| S32 | 3.31 | 1.41 −2.27 1.96 | 0.18 | 0.00 |
| S19 | 3.36 | −1.24 −1.24 −2.87 | 0.09 | −0.01 |
| S52 | 3.53 | −3.22 −1.44 0.00 | 0.12 | −0.04 |
| S38 | 3.55 | −2.26 1.76 −2.09 | 0.08 | 0.00 |
| S24 | 3.66 | 2.18 −0.01 −2.94 | 0.09 | −0.03 |
| S17 | 3.76 | −0.97 −3.62 −0.26 | 0.17 | 0.00 |
| Ce63 | 3.87 | 0.43 3.17 2.17 | 0.14 | −0.99 |
| S34 | 4.05 | 3.76 −1.50 0.06 | 0.02 | −0.02 |
| S43 | 4.09 | 1.45 0.66 3.77 | 0.07 | 0.00 |

VASP's levels round the last filled one were these, in eV.

```
 spin component 1
 k-point     1 :       0.2300   -0.2720    0.2500
  band No.  band energies     occupation
    210       3.8650      1.00000
    211       3.9644      1.00000
    212       3.9963      1.00000
    213       4.0323      1.00000
    214       4.0767      1.00000
    215       4.0921      1.00000
    216       4.2591      0.00000
    217       6.4628      0.00000
    218       6.5607      0.00000
    219       6.6278      0.00000
    220       6.6929      0.00000
    221       6.7576      0.00000
 spin component 2
 k-point     1 :       0.2300   -0.2720    0.2500
  band No.  band energies     occupation
    211       3.8121      1.00000
    212       3.8417      1.00000
    213       3.9618      1.00000
    214       3.9857      1.00000
    215       4.0257      1.00000
    216       4.0354      1.00000
    217       6.4602      0.00000
    218       6.5555      0.00000
    219       6.6029      0.00000
    220       6.7025      0.00000
    221       6.7533      0.00000
    222       6.8975      0.00000
```

The mean potential at the atoms differs from the perfect cell's so that −0.073 eV is added to each, and the perfect cell's highest filled level, 4.086 eV, is taken away. The shares are from VASP's projections on the atoms.

| Spin | Band | Level (eV) | Filling | Atoms spanned | Largest shares |
|---|---|---|---|---|---|
| up | 215 | −0.07 | 1.00 | 5.1 | Cu56 41%, Cu53 12%, Cu55 8% |
| up | 216 | 0.10 | 0.00 | 5.4 | Cu55 38%, S16 12%, Cu53 11% |
| down | 216 | −0.12 | 1.00 | 5.3 | Cu54 31%, Cu56 29%, Cu53 5% |
| down | 217 | 2.30 | 0.00 | 15 | Ce59 16%, Ce63 11%, Ce60 9% |

The orbital that holds the hole, or part of it, spans 5.4 atoms and lies near the valence band's edge, so the hole has gone to the band. From this start the defect doesn't localise that carrier, so this isn't counted as a charge state of its own. The carrier is taken as free, which leaves out any weaker binding.

##### Charge −1

VASP printed this energy after each step of the relaxation, in eV, and then these last iterations.

```
   1 F= -.76438589E+03 E0= -.76438589E+03  d E =-.988673E-44  mag=     0.0000
   1 F= -.76742624E+03 E0= -.76742624E+03  d E =-.767426E+03  mag=     0.0000
   2 F= -.76816420E+03 E0= -.76816420E+03  d E =-.768164E+03  mag=    -0.0000
   3 F= -.76864113E+03 E0= -.76864113E+03  d E =-.768641E+03  mag=    -0.0000
   4 F= -.76862208E+03 E0= -.76862208E+03  d E =-.768622E+03  mag=     0.0000
   5 F= -.76884659E+03 E0= -.76884659E+03  d E =-.768847E+03  mag=    -0.0000
   6 F= -.76872106E+03 E0= -.76872106E+03  d E =-.768721E+03  mag=    -0.0000
   7 F= -.76894544E+03 E0= -.76894544E+03  d E =-.768945E+03  mag=     0.0000
   8 F= -.76889946E+03 E0= -.76889946E+03  d E =-.768899E+03  mag=    -0.0000
   9 F= -.76897288E+03 E0= -.76897288E+03  d E =-.768973E+03  mag=     0.0000
  10 F= -.76895619E+03 E0= -.76895619E+03  d E =-.768956E+03  mag=     0.0000
  11 F= -.76898179E+03 E0= -.76898179E+03  d E =-.768982E+03  mag=    -0.0000
  12 F= -.76897391E+03 E0= -.76897391E+03  d E =-.768974E+03  mag=    -0.0000
  13 F= -.76899223E+03 E0= -.76899223E+03  d E =-.768992E+03  mag=    -0.0000
  14 F= -.76898192E+03 E0= -.76898192E+03  d E =-.768982E+03  mag=    -0.0000
  15 F= -.76899252E+03 E0= -.76899252E+03  d E =-.768993E+03  mag=    -0.0000
  16 F= -.76898245E+03 E0= -.76898245E+03  d E =-.768982E+03  mag=    -0.0000
  17 F= -.76899458E+03 E0= -.76899458E+03  d E =-.768995E+03  mag=    -0.0000
  18 F= -.76898407E+03 E0= -.76898407E+03  d E =-.768984E+03  mag=    -0.0000
  19 F= -.76899647E+03 E0= -.76899647E+03  d E =-.768996E+03  mag=    -0.0000
  20 F= -.76898447E+03 E0= -.76898447E+03  d E =-.768984E+03  mag=    -0.0000
   1 F= -.76898547E+03 E0= -.76898547E+03  d E =-.301981E-28  mag=    -0.0000

       N       E                     dE             d eps       ncg     rms          rms(c)
DAV:   1    -0.768985454297E+03   -0.76899E+03   -0.39516E-04   528   0.470E-02    0.265E-02
DAV:   2    -0.768985465644E+03   -0.11347E-04   -0.13112E-04   528   0.597E-02    0.238E-02
DAV:   3    -0.768985471252E+03   -0.56073E-05   -0.65018E-05   480   0.275E-02
   1 F= -.76898547E+03 E0= -.76898547E+03  d E =-.301981E-28  mag=    -0.0000

  free  energy   TOTEN  =      -768.98547125 eV
  energy  without entropy=     -768.98547125  energy(sigma->0) =     -768.98547125
```

At this charge every ion could keep its nominal one. It started from the perfect crystal's positions, slightly shaken. In 22 steps F fell by 4.60 eV, E0 ended at −768.9855 eV, and the largest force ended at 0.210 eV/Å. The cell's moment is 0.00 μB, against 0.00 without the defect. The relaxation and the second sampling of k took 155 min of wall time on 16 CPU cores.

Its atoms are F 1 to 3, Si 4 to 15, S 16 to 52, Cu 53 to 56 and Ce 57 to 64. These are the relaxed atoms nearest to the defect, and any others that moved far, with the moments that VASP found in their spheres.

| Atom | From the defect (Å) | Offset x, y, z (Å) | Moved (Å) | Moment (μB) |
|---|---|---|---|---|
| S16 (the defect's) | 0.00 | 0.00 0.00 0.00 | 0.77 | 0.00 |
| Si9 | 2.03 | −1.29 −1.40 −0.68 | 0.31 | 0.00 |
| Cu55 | 2.27 | 2.15 0.02 −0.71 | 0.63 | 0.00 |
| S40 | 3.20 | 2.36 2.16 0.19 | 0.18 | 0.00 |
| S32 | 3.27 | 1.37 −2.23 1.95 | 0.22 | 0.00 |
| S45 | 3.29 | −2.01 1.33 2.24 | 0.21 | 0.00 |
| S19 | 3.38 | −1.27 −1.19 −2.90 | 0.09 | 0.00 |
| S52 | 3.61 | −3.30 −1.45 −0.09 | 0.10 | 0.01 |
| S38 | 3.61 | −2.29 1.79 −2.14 | 0.08 | 0.00 |
| S24 | 3.71 | 2.16 0.07 −3.01 | 0.10 | −0.01 |
| S17 | 3.71 | −1.00 −3.56 −0.29 | 0.17 | 0.00 |
| Ce63 | 3.78 | 0.41 3.14 2.07 | 0.24 | −0.99 |
| S34 | 3.95 | 3.65 −1.52 −0.02 | 0.11 | 0.00 |
| S43 | 4.05 | 1.43 0.68 3.72 | 0.08 | 0.00 |

VASP's levels round the last filled one were these, in eV.

```
 spin component 1
 k-point     1 :       0.2300   -0.2720    0.2500
  band No.  band energies     occupation
    211       4.0555      1.00000
    212       4.1019      1.00000
    213       4.1229      1.00000
    214       4.1771      1.00000
    215       4.2839      1.00000
    216       4.4724      1.00000
    217       6.4350      0.00000
    218       6.5359      0.00000
    219       6.6153      0.00000
    220       6.6758      0.00000
    221       6.7439      0.00000
    222       6.8800      0.00000
 spin component 2
 k-point     1 :       0.2300   -0.2720    0.2500
  band No.  band energies     occupation
    211       4.0574      1.00000
    212       4.1005      1.00000
    213       4.1227      1.00000
    214       4.1744      1.00000
    215       4.2831      1.00000
    216       4.4707      1.00000
    217       6.4393      0.00000
    218       6.5393      0.00000
    219       6.6039      0.00000
    220       6.6857      0.00000
    221       6.7510      0.00000
    222       6.8661      0.00000
```

The mean potential at the atoms differs from the perfect cell's so that −0.099 eV is added to each, and the perfect cell's highest filled level, 4.086 eV, is taken away. The shares are from VASP's projections on the atoms.

| Spin | Band | Level (eV) | Filling | Atoms spanned | Largest shares |
|---|---|---|---|---|---|
| up | 216 | 0.29 | 1.00 | 2.3 | Cu55 64%, S16 11%, S40 4% |
| up | 217 | 2.25 | 0.00 | 15.4 | Ce58 14%, Ce62 12%, Ce61 12% |
| down | 216 | 0.29 | 1.00 | 2.3 | Cu55 64%, S16 12%, S40 4% |
| down | 217 | 2.25 | 0.00 | 12.4 | Ce59 21%, Ce63 9%, Ce60 8% |

VASP's potentials at the atoms were these, in eV.

```
       1 -80.9391       2 -80.8405       3 -80.9817       4 -88.6683       5 -88.7122
       6 -88.7327       7 -88.6940       8 -89.2294       9 -88.5291      10 -88.5579
      11 -88.8242      12 -88.7995      13 -88.5603      14 -89.2418      15 -89.1311
      16 -88.8081      17 -90.2988      18 -90.4188      19 -90.2185      20 -90.4054
      21 -89.8360      22 -89.5723      23 -89.5710      24 -89.7242      25 -89.6048
      26 -89.2281      27 -89.2906      28 -89.6263      29 -89.5398      30 -89.4415
      31 -89.4208      32 -89.4043      33 -89.5857      34 -89.3961      35 -90.4086
      36 -90.5073      37 -90.3808      38 -90.4471      39 -89.8482      40 -89.2991
      41 -89.4774      42 -89.8680      43 -89.7025      44 -89.3084      45 -89.2920
      46 -89.5958      47 -89.3840      48 -89.4190      49 -89.5112      50 -89.5059
      51 -89.6081      52 -89.3774      53 -70.8129      54 -70.8620      55 -70.5827
      56 -70.8650      57 -85.3438      58 -85.2219      59 -85.1333      60 -85.1667
      61 -85.1550      62 -85.1669      63 -85.3388      64 -85.2801
```

The point-charge model gives +0.183 eV for the images. Beyond 5.02 Å the 39 far atoms' potentials differ from the model's by −0.132 V, with a scatter of 0.058 V. So E_corr = 0.183 − (−1)(−0.132) = +0.052 eV.

E_defect − E_perfect = −768.9855 − (−772.2911) = 3.306 eV.

With the second sampling of k the same atoms gave this.

```
   1 F= -.76886396E+03 E0= -.76886396E+03  d E =-.121630E-29  mag=    -0.0000
```

There the difference is −768.8640 − (−772.1946) = 3.331 eV. The error bar is √(0.025² + 0.058² + 0.017²), which is rounded to 0.07 eV.

Against the pure elements, with E_F = 0, E_f = 3.306 + (0.052) − (−7.878) + (−2.857) + (−1)(4.117) = 4.26 ± 0.07 eV. It becomes 4.26 − (−0.91) + (−4.15) = 1.02 eV when fixed by the rival phases.

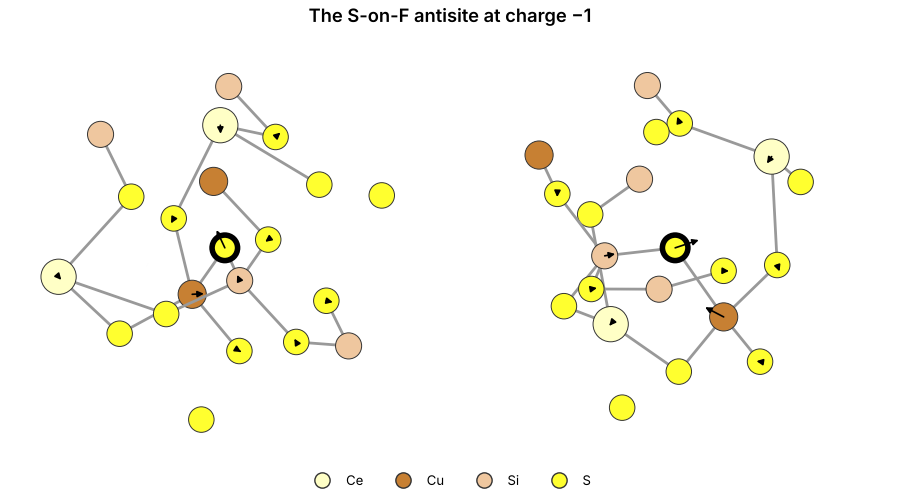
The relaxed atoms within 4.6 Å of the S-on-F antisite at charge −1, in two views. The defect's own atom has a thick black ring. An arrow starts at an atom's new place and shows the move that brought it there, at true scale, where that is over 0.1 Å.

##### Its transition levels

Only charge −1 counts as a state of its own, so no level is found.

#### The F vacancy, on site F1

##### Charge +1

VASP printed this energy after each step of the relaxation, in eV, and then these last iterations.

```
   1 F= -.76821590E+03 E0= -.76821570E+03  d E =-.398176E-03  mag=     0.0000
   1 F= -.76836836E+03 E0= -.76836836E+03  d E =-.768368E+03  mag=    -0.0000
   2 F= -.76855614E+03 E0= -.76855614E+03  d E =-.768556E+03  mag=     0.0000
   3 F= -.76845147E+03 E0= -.76845147E+03  d E =-.768451E+03  mag=    -0.0000
   4 F= -.76866641E+03 E0= -.76866641E+03  d E =-.768666E+03  mag=     0.0000
   5 F= -.76871927E+03 E0= -.76871927E+03  d E =-.768719E+03  mag=    -0.0000
   6 F= -.76874822E+03 E0= -.76874822E+03  d E =-.768748E+03  mag=     0.0000
   7 F= -.76873998E+03 E0= -.76873998E+03  d E =-.768740E+03  mag=    -0.0000
   8 F= -.76878000E+03 E0= -.76878000E+03  d E =-.768780E+03  mag=    -0.0000
   9 F= -.76876920E+03 E0= -.76876920E+03  d E =-.768769E+03  mag=    -0.0000
  10 F= -.76878591E+03 E0= -.76878591E+03  d E =-.768786E+03  mag=    -0.0000
  11 F= -.76876710E+03 E0= -.76876710E+03  d E =-.768767E+03  mag=    -0.0000
  12 F= -.76879520E+03 E0= -.76879520E+03  d E =-.768795E+03  mag=    -0.0000
  13 F= -.76876778E+03 E0= -.76876778E+03  d E =-.768768E+03  mag=     0.0000
  14 F= -.76880469E+03 E0= -.76880469E+03  d E =-.768805E+03  mag=    -0.0000
  15 F= -.76879669E+03 E0= -.76879669E+03  d E =-.768797E+03  mag=     0.0000
  16 F= -.76880485E+03 E0= -.76880485E+03  d E =-.768805E+03  mag=     0.0000
  17 F= -.76880099E+03 E0= -.76880099E+03  d E =-.768801E+03  mag=    -0.0000
  18 F= -.76880565E+03 E0= -.76880565E+03  d E =-.768806E+03  mag=    -0.0000
  19 F= -.76879906E+03 E0= -.76879906E+03  d E =-.768799E+03  mag=     0.0000
  20 F= -.76880640E+03 E0= -.76880640E+03  d E =-.768806E+03  mag=    -0.0000
  21 F= -.76880195E+03 E0= -.76880195E+03  d E =-.768802E+03  mag=    -0.0000
   1 F= -.76880381E+03 E0= -.76880381E+03  d E =-.577508E-47  mag=    -0.0000

       N       E                     dE             d eps       ncg     rms          rms(c)
DAV:   1    -0.768803788938E+03   -0.76880E+03   -0.74676E-04   504   0.615E-02    0.304E-02
DAV:   2    -0.768803801898E+03   -0.12960E-04   -0.15322E-04   496   0.659E-02    0.247E-02
DAV:   3    -0.768803810309E+03   -0.84105E-05   -0.84127E-05   496   0.302E-02
   1 F= -.76880381E+03 E0= -.76880381E+03  d E =-.577508E-47  mag=    -0.0000

  free  energy   TOTEN  =      -768.80381031 eV
  energy  without entropy=     -768.80381031  energy(sigma->0) =     -768.80381031
```

At this charge every ion could keep its nominal one. It started from the perfect crystal's positions, slightly shaken. In 23 steps F fell by 0.59 eV, E0 ended at −768.8038 eV, and the largest force ended at 0.169 eV/Å. The cell's moment is 0.00 μB, against 0.00 without the defect. The relaxation and the second sampling of k took 265 min of wall time on 16 CPU cores.

Its atoms are F 1 to 3, Si 4 to 15, S 16 to 51, Cu 52 to 55 and Ce 56 to 63. These are the relaxed atoms nearest to the defect, and any others that moved far, with the moments that VASP found in their spheres.

| Atom | From the defect (Å) | Offset x, y, z (Å) | Moved (Å) | Moment (μB) |
|---|---|---|---|---|
| Si9 | 2.10 | −1.42 −1.38 −0.70 | 0.52 | 0.00 |
| S31 | 2.65 | 1.38 −1.40 1.77 | 0.36 | 0.00 |
| S18 | 2.80 | −0.94 −0.61 −2.57 | 0.11 | 0.00 |
| S51 | 2.89 | −2.79 −0.58 0.50 | 0.40 | 0.00 |
| Cu54 | 3.31 | 3.08 1.06 −0.59 | 0.09 | 0.00 |
| S44 | 3.43 | −1.46 2.01 2.36 | 0.03 | 0.00 |
| S16 | 3.44 | −0.89 −3.31 −0.21 | 0.32 | 0.00 |
| S37 | 3.60 | −1.85 2.47 −1.86 | 0.03 | 0.00 |
| Si6 | 3.67 | 0.62 −3.30 1.46 | 0.11 | 0.00 |
| S23 | 3.74 | 2.41 0.78 −2.75 | 0.04 | −0.01 |
| S39 | 3.83 | 2.52 2.84 0.55 | 0.06 | 0.00 |
| Cu52 | 4.10 | −3.94 0.98 −0.56 | 0.08 | 0.00 |
| S33 | 4.15 | 4.08 −0.73 0.22 | 0.07 | 0.01 |
| S40 | 4.17 | 1.89 −2.72 −2.54 | 0.09 | 0.00 |

VASP's levels round the last filled one were these, in eV.

```
 spin component 1
 k-point     1 :       0.2300   -0.2720    0.2500
  band No.  band energies     occupation
    207       3.8917      1.00000
    208       3.9441      1.00000
    209       3.9966      1.00000
    210       4.0181      1.00000
    211       4.0449      1.00000
    212       4.0767      1.00000
    213       5.5839      0.00000
    214       6.2997      0.00000
    215       6.3934      0.00000
    216       6.4406      0.00000
    217       6.5467      0.00000
    218       6.6689      0.00000
 spin component 2
 k-point     1 :       0.2300   -0.2720    0.2500
  band No.  band energies     occupation
    207       3.8924      1.00000
    208       3.9435      1.00000
    209       3.9967      1.00000
    210       4.0174      1.00000
    211       4.0472      1.00000
    212       4.0791      1.00000
    213       5.5941      0.00000
    214       6.3128      0.00000
    215       6.3630      0.00000
    216       6.4648      0.00000
    217       6.5331      0.00000
    218       6.6784      0.00000
```

The mean potential at the atoms differs from the perfect cell's so that +0.049 eV is added to each, and the perfect cell's highest filled level, 4.086 eV, is taken away. The shares are from VASP's projections on the atoms.

| Spin | Band | Level (eV) | Filling | Atoms spanned | Largest shares |
|---|---|---|---|---|---|
| up | 212 | 0.04 | 1.00 | 3.6 | Cu53 50%, Cu54 11%, Cu55 9% |
| up | 213 | 1.55 | 0.00 | 5.9 | Si9 34%, S51 18%, Si6 7% |
| down | 212 | 0.04 | 1.00 | 3.7 | Cu53 49%, Cu54 11%, Cu55 9% |
| down | 213 | 1.56 | 0.00 | 5.8 | Si9 35%, S51 18%, Si6 7% |

VASP's potentials at the atoms were these, in eV.

```
       1 -80.9276       2 -80.9532       3 -80.9099       4 -88.7184       5 -88.8696
       6 -88.9940       7 -88.6743       8 -89.2064       9 -89.4517      10 -88.7976
      11 -88.8473      12 -88.8260      13 -88.7229      14 -89.2156      15 -89.2365
      16 -90.8841      17 -90.4475      18 -90.9876      19 -90.5266      20 -89.9579
      21 -89.5560      22 -89.6087      23 -89.9178      24 -89.7330      25 -89.5003
      26 -89.3853      27 -89.8070      28 -89.4247      29 -89.5668      30 -89.5575
      31 -89.6612      32 -89.5940      33 -89.6398      34 -90.5221      35 -90.4416
      36 -90.4659      37 -90.5026      38 -89.8794      39 -89.5807      40 -89.6135
      41 -89.9560      42 -89.7452      43 -89.4390      44 -89.4014      45 -89.6802
      46 -89.6450      47 -89.5741      48 -89.4914      49 -89.5827      50 -89.5815
      51 -90.3580      52 -71.1045      53 -70.8630      54 -70.9449      55 -70.8965
      56 -85.2927      57 -85.3927      58 -85.2220      59 -85.4790      60 -85.3600
      61 -85.3387      62 -85.2570      63 -85.4919
```

The point-charge model gives +0.183 eV for the images. Beyond 5.02 Å the 40 far atoms' potentials differ from the model's by +0.069 V, with a scatter of 0.049 V. So E_corr = 0.183 − (+1)(0.069) = +0.114 eV.

E_defect − E_perfect = −768.8038 − (−772.2911) = 3.487 eV.

With the second sampling of k the same atoms gave this.

```
   1 F= -.76871872E+03 E0= -.76871872E+03  d E =-.136040E-15  mag=    -0.0000
```

There the difference is −768.7187 − (−772.1946) = 3.476 eV. The error bar is √(0.011² + 0.049² + 0.009²), which is rounded to 0.05 eV.

Against the pure elements, with E_F = 0, E_f = 3.487 + (0.114) + (−2.857) + (+1)(4.117) = 4.86 ± 0.05 eV. It becomes 4.86 + (−4.15) = 0.71 eV when fixed by the rival phases.

##### Charge 0

VASP printed this energy after each step of the relaxation, in eV, and then these last iterations.

```
   1 F= -.76315761E+03 E0= -.76315761E+03  d E =-.139657E-09  mag=    -1.0000
   1 F= -.76375708E+03 E0= -.76375708E+03  d E =-.763757E+03  mag=    -1.0000
   2 F= -.76385398E+03 E0= -.76385398E+03  d E =-.763854E+03  mag=    -1.0000
   3 F= -.76385387E+03 E0= -.76385387E+03  d E =-.763854E+03  mag=    -1.0000
   4 F= -.76395408E+03 E0= -.76395408E+03  d E =-.763954E+03  mag=    -1.0000
   5 F= -.76402747E+03 E0= -.76402747E+03  d E =-.764027E+03  mag=    -1.0000
   6 F= -.76397050E+03 E0= -.76397050E+03  d E =-.763971E+03  mag=    -1.0000
   7 F= -.76412482E+03 E0= -.76412482E+03  d E =-.764125E+03  mag=    -1.0000
   8 F= -.76410861E+03 E0= -.76410861E+03  d E =-.764109E+03  mag=    -1.0000
   9 F= -.76414710E+03 E0= -.76414710E+03  d E =-.764147E+03  mag=    -1.0000
  10 F= -.76413458E+03 E0= -.76413458E+03  d E =-.764135E+03  mag=    -1.0000
  11 F= -.76415919E+03 E0= -.76415919E+03  d E =-.764159E+03  mag=    -1.0000
  12 F= -.76414623E+03 E0= -.76414623E+03  d E =-.764146E+03  mag=    -1.0000
  13 F= -.76416364E+03 E0= -.76416364E+03  d E =-.764164E+03  mag=    -1.0000
  14 F= -.76415238E+03 E0= -.76415238E+03  d E =-.764152E+03  mag=    -1.0000
  15 F= -.76416650E+03 E0= -.76416650E+03  d E =-.764166E+03  mag=    -1.0000
  16 F= -.76415375E+03 E0= -.76415375E+03  d E =-.764154E+03  mag=    -1.0000
  17 F= -.76416785E+03 E0= -.76416785E+03  d E =-.764168E+03  mag=    -1.0000
  18 F= -.76415155E+03 E0= -.76415155E+03  d E =-.764152E+03  mag=    -1.0000
  19 F= -.76416924E+03 E0= -.76416924E+03  d E =-.764169E+03  mag=    -1.0000
  20 F= -.76415685E+03 E0= -.76415685E+03  d E =-.764157E+03  mag=    -1.0000
   1 F= -.76415839E+03 E0= -.76415839E+03  d E =-.480452E-27  mag=    -1.0000

       N       E                     dE             d eps       ncg     rms          rms(c)
DAV:   1    -0.764158357809E+03   -0.76416E+03   -0.10653E-03   544   0.716E-02    0.375E-02
DAV:   2    -0.764158376553E+03   -0.18744E-04   -0.21305E-04   496   0.808E-02    0.278E-02
DAV:   3    -0.764158385508E+03   -0.89547E-05   -0.10409E-04   496   0.287E-02
   1 F= -.76415839E+03 E0= -.76415839E+03  d E =-.480452E-27  mag=    -1.0000

  free  energy   TOTEN  =      -764.15838551 eV
  energy  without entropy=     -764.15838551  energy(sigma->0) =     -764.15838551
```

It has 1 electron more than the nominal charges would give. It started from PET-OMat's structure, with the bonds round one or two ions bent to hold the extra charge, slightly shaken. In 22 steps F fell by 1.00 eV, E0 ended at −764.1584 eV, and the largest force ended at 0.137 eV/Å. The cell's moment is −1.00 μB, against 0.00 without the defect. The relaxation and the second sampling of k took 161 min of wall time on 16 CPU cores.

Its atoms are F 1 to 3, Si 4 to 15, S 16 to 51, Cu 52 to 55 and Ce 56 to 63. These are the relaxed atoms nearest to the defect, and any others that moved far, with the moments that VASP found in their spheres.

| Atom | From the defect (Å) | Offset x, y, z (Å) | Moved (Å) | Moment (μB) |
|---|---|---|---|---|
| Si9 | 1.48 | −1.01 −0.98 −0.46 | 0.15 | −0.24 |
| S31 | 2.83 | 1.49 −1.44 1.93 | 0.16 | −0.01 |
| S18 | 2.85 | −0.98 −0.56 −2.62 | 0.05 | −0.06 |
| S51 | 3.07 | −2.95 −0.81 0.25 | 0.06 | −0.10 |
| S16 | 3.23 | −0.80 −3.12 −0.13 | 0.10 | −0.04 |
| Cu54 | 3.26 | 3.05 1.01 −0.57 | 0.02 | 0.00 |
| S44 | 3.41 | −1.47 1.99 2.34 | 0.03 | 0.00 |
| S37 | 3.60 | −1.86 2.46 −1.86 | 0.02 | 0.00 |
| Si6 | 3.68 | 0.64 −3.29 1.50 | 0.06 | 0.00 |
| S23 | 3.76 | 2.46 0.76 −2.74 | 0.03 | −0.01 |
| S39 | 3.84 | 2.53 2.84 0.52 | 0.03 | 0.00 |
| S40 | 4.12 | 1.89 −2.66 −2.52 | 0.03 | −0.01 |
| S33 | 4.16 | 4.08 −0.75 0.24 | 0.05 | 0.00 |
| Cu52 | 4.17 | −4.03 0.93 −0.50 | 0.08 | −0.02 |

VASP's levels round the last filled one were these, in eV.

```
 spin component 1
 k-point     1 :       0.2300   -0.2720    0.2500
  band No.  band energies     occupation
    207       3.8933      1.00000
    208       3.9366      1.00000
    209       3.9935      1.00000
    210       4.0150      1.00000
    211       4.0262      1.00000
    212       4.0537      1.00000
    213       5.3911      0.00000
    214       6.3371      0.00000
    215       6.4223      0.00000
    216       6.4945      0.00000
    217       6.6061      0.00000
    218       6.6482      0.00000
 spin component 2
 k-point     1 :       0.2300   -0.2720    0.2500
  band No.  band energies     occupation
    208       3.9087      1.00000
    209       3.9625      1.00000
    210       4.0104      1.00000
    211       4.0160      1.00000
    212       4.0405      1.00000
    213       4.1751      1.00000
    214       6.3259      0.00000
    215       6.3993      0.00000
    216       6.4651      0.00000
    217       6.5847      0.00000
    218       6.6546      0.00000
    219       6.7295      0.00000
```

The mean potential at the atoms differs from the perfect cell's so that +0.028 eV is added to each, and the perfect cell's highest filled level, 4.086 eV, is taken away. The shares are from VASP's projections on the atoms.

| Spin | Band | Level (eV) | Filling | Atoms spanned | Largest shares |
|---|---|---|---|---|---|
| up | 212 | 0.00 | 1.00 | 7 | Cu55 29%, Cu52 14%, Cu53 14% |
| up | 213 | 1.33 | 0.00 | 5.1 | Si9 38%, S51 17%, S18 10% |
| down | 213 | 0.12 | 1.00 | 5.6 | Cu52 37%, S51 15%, Si9 10% |
| down | 214 | 2.27 | 0.00 | 14.5 | Ce63 15%, Ce62 13%, Ce59 11% |

E_defect − E_perfect = −764.1584 − (−772.2911) = 8.133 eV.

With the second sampling of k the same atoms gave this.

```
   1 F= -.76409870E+03 E0= -.76409870E+03  d E =-.308226E-26  mag=    -1.0000
```

There the difference is −764.0987 − (−772.1946) = 8.096 eV. The error bar is √(0.037² + 0.017²), which is rounded to 0.04 eV.

Against the pure elements, with E_F = 0, E_f = 8.133 + (−2.857) = 5.28 ± 0.04 eV. It becomes 5.28 + (−4.15) = 1.12 eV when fixed by the rival phases.

##### Charge −1

VASP printed this energy after each step of the relaxation, in eV, and then these last iterations.

```
   1 F= -.75723116E+03 E0= -.75723116E+03  d E =-.601931E-32  mag=    -0.0000
   1 F= -.75898168E+03 E0= -.75898168E+03  d E =-.758982E+03  mag=    -0.0000
   2 F= -.75929737E+03 E0= -.75929737E+03  d E =-.759297E+03  mag=     0.0000
   3 F= -.75929652E+03 E0= -.75929652E+03  d E =-.759297E+03  mag=    -0.0000
   4 F= -.75932624E+03 E0= -.75932624E+03  d E =-.759326E+03  mag=     0.0000
   5 F= -.75934145E+03 E0= -.75934145E+03  d E =-.759341E+03  mag=     0.0000
   6 F= -.75935307E+03 E0= -.75935307E+03  d E =-.759353E+03  mag=     0.0000
   7 F= -.75936381E+03 E0= -.75936381E+03  d E =-.759364E+03  mag=    -0.0000
   8 F= -.75934585E+03 E0= -.75934585E+03  d E =-.759346E+03  mag=     0.0000
   9 F= -.75940119E+03 E0= -.75940119E+03  d E =-.759401E+03  mag=     0.0000
  10 F= -.75940259E+03 E0= -.75940259E+03  d E =-.759403E+03  mag=    -0.0000
  11 F= -.75941203E+03 E0= -.75941203E+03  d E =-.759412E+03  mag=     0.0000
  12 F= -.75940725E+03 E0= -.75940725E+03  d E =-.759407E+03  mag=    -0.0000
  13 F= -.75943826E+03 E0= -.75943826E+03  d E =-.759438E+03  mag=     0.0000
  14 F= -.75943049E+03 E0= -.75943049E+03  d E =-.759430E+03  mag=     0.0000
  15 F= -.75945215E+03 E0= -.75945215E+03  d E =-.759452E+03  mag=    -0.0000
  16 F= -.75943175E+03 E0= -.75943175E+03  d E =-.759432E+03  mag=     0.0000
  17 F= -.75946573E+03 E0= -.75946573E+03  d E =-.759466E+03  mag=    -0.0000
  18 F= -.75944177E+03 E0= -.75944177E+03  d E =-.759442E+03  mag=    -0.0000
  19 F= -.75946905E+03 E0= -.75946905E+03  d E =-.759469E+03  mag=    -0.0000
  20 F= -.75946627E+03 E0= -.75946627E+03  d E =-.759466E+03  mag=    -0.0000
  21 F= -.75946941E+03 E0= -.75946941E+03  d E =-.759469E+03  mag=    -0.0000
  22 F= -.75944743E+03 E0= -.75944743E+03  d E =-.759447E+03  mag=    -0.0000
  23 F= -.75946985E+03 E0= -.75946985E+03  d E =-.759470E+03  mag=    -0.0000
  24 F= -.75946299E+03 E0= -.75946299E+03  d E =-.759463E+03  mag=     0.0000
   1 F= -.75946521E+03 E0= -.75946521E+03  d E =-.352217E-26  mag=     0.0000

       N       E                     dE             d eps       ncg     rms          rms(c)
DAV:   1    -0.759465176210E+03   -0.75947E+03   -0.40157E-04   488   0.125E-01    0.135E-02
DAV:   2    -0.759465200071E+03   -0.23861E-04   -0.23943E-04   480   0.631E-02    0.230E-02
DAV:   3    -0.759465210210E+03   -0.10139E-04   -0.10840E-04   480   0.479E-02
   1 F= -.75946521E+03 E0= -.75946521E+03  d E =-.352217E-26  mag=     0.0000

  free  energy   TOTEN  =      -759.46521021 eV
  energy  without entropy=     -759.46521021  energy(sigma->0) =     -759.46521021
```

It has 2 electrons more than the nominal charges would give. It started from the perfect crystal's positions, with the bonds round one or two ions bent to hold the extra charge, slightly shaken. In 26 steps F fell by 2.23 eV, E0 ended at −759.4652 eV, and the largest force ended at 0.191 eV/Å. The cell's moment is 0.00 μB, against 0.00 without the defect. The relaxation and the second sampling of k took 170 min of wall time on 16 CPU cores.

Its atoms are F 1 to 3, Si 4 to 15, S 16 to 51, Cu 52 to 55 and Ce 56 to 63. These are the relaxed atoms nearest to the defect, and any others that moved far, with the moments that VASP found in their spheres.

| Atom | From the defect (Å) | Offset x, y, z (Å) | Moved (Å) | Moment (μB) |
|---|---|---|---|---|
| Si9 | 1.06 | −0.79 −0.64 −0.28 | 0.55 | 0.00 |
| S18 | 2.91 | −0.94 −0.52 −2.70 | 0.09 | 0.00 |
| S31 | 2.99 | 1.60 −1.49 2.04 | 0.03 | 0.00 |
| S16 | 3.05 | −0.70 −2.97 −0.09 | 0.11 | 0.00 |
| S51 | 3.05 | −2.92 −0.88 0.10 | 0.16 | 0.01 |
| Cu54 | 3.13 | 2.94 0.93 −0.52 | 0.11 | 0.00 |
| S44 | 3.44 | −1.52 2.00 2.34 | 0.02 | 0.00 |
| S37 | 3.61 | −1.89 2.44 −1.88 | 0.01 | 0.00 |
| Si6 | 3.68 | 0.67 −3.28 1.53 | 0.02 | 0.00 |
| S23 | 3.76 | 2.48 0.71 −2.74 | 0.07 | −0.01 |
| S39 | 3.82 | 2.52 2.82 0.51 | 0.03 | 0.00 |
| S33 | 4.14 | 4.05 −0.83 0.21 | 0.04 | 0.00 |
| Cu52 | 4.14 | −4.02 0.93 −0.43 | 0.13 | 0.00 |
| S40 | 4.16 | 1.91 −2.67 −2.56 | 0.07 | 0.00 |

VASP's levels round the last filled one were these, in eV.

```
 spin component 1
 k-point     1 :       0.2300   -0.2720    0.2500
  band No.  band energies     occupation
    208       3.9316      1.00000
    209       3.9698      1.00000
    210       3.9788      1.00000
    211       4.0500      1.00000
    212       4.1360      1.00000
    213       4.3564      1.00000
    214       6.3217      0.00000
    215       6.3898      0.00000
    216       6.4860      0.00000
    217       6.5779      0.00000
    218       6.6281      0.00000
    219       6.7103      0.00000
 spin component 2
 k-point     1 :       0.2300   -0.2720    0.2500
  band No.  band energies     occupation
    208       3.9333      1.00000
    209       3.9704      1.00000
    210       3.9783      1.00000
    211       4.0515      1.00000
    212       4.1341      1.00000
    213       4.3549      1.00000
    214       6.3110      0.00000
    215       6.4036      0.00000
    216       6.4744      0.00000
    217       6.6252      0.00000
    218       6.6440      0.00000
    219       6.6915      0.00000
```

The mean potential at the atoms differs from the perfect cell's so that +0.006 eV is added to each, and the perfect cell's highest filled level, 4.086 eV, is taken away. The shares are from VASP's projections on the atoms.

| Spin | Band | Level (eV) | Filling | Atoms spanned | Largest shares |
|---|---|---|---|---|---|
| up | 213 | 0.28 | 1.00 | 4.6 | Cu52 41%, S51 17%, Si9 12% |
| up | 214 | 2.24 | 0.00 | 11.2 | Ce60 24%, Ce58 9%, Ce56 8% |
| down | 213 | 0.27 | 1.00 | 4.7 | Cu52 40%, S51 17%, Si9 12% |
| down | 214 | 2.23 | 0.00 | 10.5 | Ce58 22%, Ce62 17%, Ce60 7% |

VASP's potentials at the atoms were these, in eV.

```
       1 -81.0643       2 -81.0953       3 -81.0306       4 -88.7835       5 -88.9254
       6 -88.7147       7 -88.8407       8 -89.3170       9 -87.6790      10 -88.5777
      11 -88.9282      12 -88.9584      13 -88.8052      14 -89.3047      15 -89.3846
      16 -90.0756      17 -90.5413      18 -89.9061      19 -90.5973      20 -89.8919
      21 -89.7013      22 -89.6366      23 -89.9667      24 -89.7932      25 -89.3899
      26 -89.4591      27 -89.6793      28 -89.6557      29 -89.5883      30 -89.5899
      31 -89.5583      32 -89.6364      33 -89.7372      34 -90.6226      35 -90.5788
      36 -90.5782      37 -90.5850      38 -89.9879      39 -89.7228      40 -89.4887
      41 -89.8950      42 -89.7792      43 -89.4221      44 -89.5049      45 -89.8286
      46 -89.5441      47 -89.5390      48 -89.6073      49 -89.6078      50 -89.6531
      51 -89.1332      52 -70.8072      53 -70.9396      54 -71.0355      55 -70.8955
      56 -85.4873      57 -85.2774      58 -85.3671      59 -85.4411      60 -85.4964
      61 -85.2876      62 -85.3630      63 -85.1981
```

The point-charge model gives +0.183 eV for the images. Beyond 5.02 Å the 40 far atoms' potentials differ from the model's by +0.012 V, with a scatter of 0.036 V. So E_corr = 0.183 − (−1)(0.012) = +0.195 eV.

E_defect − E_perfect = −759.4652 − (−772.2911) = 12.826 eV.

With the second sampling of k the same atoms gave this.

```
   1 F= -.75942177E+03 E0= -.75942177E+03  d E =-.846563E-30  mag=    -0.0000
```

There the difference is −759.4218 − (−772.1946) = 12.773 eV. The error bar is √(0.053² + 0.036² + 0.011²), which is rounded to 0.07 eV.

Against the pure elements, with E_F = 0, E_f = 12.826 + (0.195) + (−2.857) + (−1)(4.117) = 6.05 ± 0.07 eV. It becomes 6.05 + (−4.15) = 1.90 eV when fixed by the rival phases.

##### Its transition levels

Its lowest states cross where E_F = (5.28 − (4.86))/1 = 0.41 eV, from +1 to 0 and E_F = (6.05 − (5.28))/1 = 0.77 eV, from 0 to −1.

#### The F interstitial, from void 6

##### Charge +1

VASP printed this energy after each step of the relaxation, in eV, and then these last iterations.

```
   1 F= -.77917691E+03 E0= -.77917264E+03  d E =-.854317E-02  mag=    -0.4517
   1 F= -.78020855E+03 E0= -.78020584E+03  d E =-.780209E+03  mag=    -0.2258
   2 F= -.78043768E+03 E0= -.78043345E+03  d E =-.780438E+03  mag=    -0.4482
   3 F= -.78044492E+03 E0= -.78044400E+03  d E =-.780445E+03  mag=    -0.0573
   4 F= -.78074993E+03 E0= -.78074706E+03  d E =-.780750E+03  mag=    -0.2450
   5 F= -.78061088E+03 E0= -.78060822E+03  d E =-.780611E+03  mag=    -0.2205
   6 F= -.78097629E+03 E0= -.78097362E+03  d E =-.780976E+03  mag=    -0.2201
   7 F= -.78095142E+03 E0= -.78094969E+03  d E =-.780951E+03  mag=    -0.1245
   8 F= -.78104153E+03 E0= -.78103984E+03  d E =-.781042E+03  mag=    -0.1204
   9 F= -.78100488E+03 E0= -.78100352E+03  d E =-.781005E+03  mag=    -0.0915
  10 F= -.78106335E+03 E0= -.78106230E+03  d E =-.781063E+03  mag=    -0.0666
  11 F= -.78099099E+03 E0= -.78098934E+03  d E =-.780991E+03  mag=    -0.1170
  12 F= -.78106481E+03 E0= -.78106311E+03  d E =-.781065E+03  mag=    -0.1210
  13 F= -.78102125E+03 E0= -.78101909E+03  d E =-.781021E+03  mag=    -0.1657
  14 F= -.78108707E+03 E0= -.78108577E+03  d E =-.781087E+03  mag=    -0.0867
  15 F= -.78104756E+03 E0= -.78104648E+03  d E =-.781048E+03  mag=    -0.0688
  16 F= -.78110376E+03 E0= -.78110235E+03  d E =-.781104E+03  mag=    -0.0959
  17 F= -.78110478E+03 E0= -.78110324E+03  d E =-.781105E+03  mag=    -0.1064
  18 F= -.78110930E+03 E0= -.78110874E+03  d E =-.781109E+03  mag=    -0.0318
  19 F= -.78111052E+03 E0= -.78110941E+03  d E =-.781111E+03  mag=    -0.0717
  20 F= -.78114519E+03 E0= -.78114471E+03  d E =-.781145E+03  mag=    -0.0269
  21 F= -.78113616E+03 E0= -.78113540E+03  d E =-.781136E+03  mag=    -0.0455
  22 F= -.78118114E+03 E0= -.78118040E+03  d E =-.781181E+03  mag=    -0.0436
  23 F= -.78117509E+03 E0= -.78117483E+03  d E =-.781175E+03  mag=    -0.0132
  24 F= -.78120851E+03 E0= -.78120808E+03  d E =-.781209E+03  mag=    -0.0236
  25 F= -.78120246E+03 E0= -.78120117E+03  d E =-.781202E+03  mag=    -0.0856
  26 F= -.78124397E+03 E0= -.78124354E+03  d E =-.781244E+03  mag=    -0.0232
  27 F= -.78120990E+03 E0= -.78120906E+03  d E =-.781210E+03  mag=    -0.0507
  28 F= -.78127966E+03 E0= -.78127907E+03  d E =-.781280E+03  mag=    -0.0339
  29 F= -.78130637E+03 E0= -.78130563E+03  d E =-.781306E+03  mag=    -0.0441
  30 F= -.78132482E+03 E0= -.78132418E+03  d E =-.781325E+03  mag=    -0.0369
  31 F= -.78131949E+03 E0= -.78131850E+03  d E =-.781319E+03  mag=    -0.0619
  32 F= -.78133162E+03 E0= -.78133108E+03  d E =-.781332E+03  mag=    -0.0303
  33 F= -.78130649E+03 E0= -.78130582E+03  d E =-.781306E+03  mag=    -0.0386
  34 F= -.78136052E+03 E0= -.78136000E+03  d E =-.781361E+03  mag=    -0.0296
  35 F= -.78133361E+03 E0= -.78133317E+03  d E =-.781334E+03  mag=    -0.0245
  36 F= -.78136719E+03 E0= -.78136687E+03  d E =-.781367E+03  mag=    -0.0165
  37 F= -.78134296E+03 E0= -.78134245E+03  d E =-.781343E+03  mag=    -0.0280
  38 F= -.78136910E+03 E0= -.78136862E+03  d E =-.781369E+03  mag=    -0.0267
  39 F= -.78135859E+03 E0= -.78135773E+03  d E =-.781359E+03  mag=    -0.0525
  40 F= -.78137741E+03 E0= -.78137705E+03  d E =-.781377E+03  mag=    -0.0193
  41 F= -.78136552E+03 E0= -.78136492E+03  d E =-.781366E+03  mag=    -0.0348
  42 F= -.78138621E+03 E0= -.78138569E+03  d E =-.781386E+03  mag=    -0.0288
  43 F= -.78137776E+03 E0= -.78137755E+03  d E =-.781378E+03  mag=    -0.0105
  44 F= -.78138812E+03 E0= -.78138776E+03  d E =-.781388E+03  mag=    -0.0186
  45 F= -.78138256E+03 E0= -.78138224E+03  d E =-.781383E+03  mag=    -0.0163
  46 F= -.78139098E+03 E0= -.78139078E+03  d E =-.781391E+03  mag=    -0.0100
  47 F= -.78138421E+03 E0= -.78138402E+03  d E =-.781384E+03  mag=    -0.0092
  48 F= -.78139098E+03 E0= -.78139067E+03  d E =-.781391E+03  mag=    -0.0157
  49 F= -.78105138E+03 E0= -.78105101E+03  d E =-.781051E+03  mag=    -0.0196
   1 F= -.78139951E+03 E0= -.78139915E+03  d E =-.725489E-03  mag=    -0.0164
   1 F= -.78113056E+03 E0= -.78113056E+03  d E =-.697031E-06  mag=    -0.0000
   1 F= -.78139300E+03 E0= -.78139296E+03  d E =-.864342E-04  mag=    -0.0007
   1 F= -.78140800E+03 E0= -.78140799E+03  d E =-.200141E-04  mag=    -0.0002
   1 F= -.78140304E+03 E0= -.78140303E+03  d E =-.314627E-04  mag=    -0.0006
   1 F= -.78142489E+03 E0= -.78142483E+03  d E =-.111816E-03  mag=    -0.0017
   1 F= -.78142426E+03 E0= -.78142425E+03  d E =-.939433E-05  mag=    -0.0001

       N       E                     dE             d eps       ncg     rms          rms(c)
DAV:   1    -0.781424628945E+03   -0.78142E+03   -0.98055E-03   656   0.248E-01    0.572E-01
DAV:   2    -0.781424378125E+03    0.25082E-03   -0.11194E-03   520   0.164E-01    0.451E-01
DAV:   3    -0.781424258141E+03    0.11998E-03   -0.50623E-04   512   0.107E-01
   1 F= -.78142426E+03 E0= -.78142425E+03  d E =-.939433E-05  mag=    -0.0001

  free  energy   TOTEN  =      -781.42425814 eV
  energy  without entropy=     -781.42424875  energy(sigma->0) =     -781.42425344
```

It started from PET-OMat's structure, with the bonds round one or two ions bent to hold the extra charge, slightly shaken. In 57 steps F fell by 2.25 eV, E0 ended at −781.4243 eV, and the largest force ended at 0.155 eV/Å. The cell's moment is 0.00 μB, against 0.00 without the defect. The relaxation and the second sampling of k took 436 min of wall time on 16 CPU cores.

Its atoms are F 1 to 5, Si 6 to 17, S 18 to 53, Cu 54 to 57 and Ce 58 to 65. These are the relaxed atoms nearest to the defect, and any others that moved far, with the moments that VASP found in their spheres.

| Atom | From the defect (Å) | Offset x, y, z (Å) | Moved (Å) | Moment (μB) |
|---|---|---|---|---|
| F5 (the defect's) | 0.00 | 0.00 0.00 0.00 |  | −0.01 |
| Ce59 | 2.19 | −0.62 0.74 −1.97 | 0.59 | 0.99 |
| Si11 | 2.83 | 1.77 1.67 1.44 | 0.24 | 0.00 |
| S24 | 2.84 | −2.82 −0.10 −0.36 | 0.33 | −0.06 |
| S18 | 2.84 | 2.06 −0.41 1.91 | 0.17 | 0.00 |
| F2 | 2.87 | 0.20 −2.86 −0.15 | 0.21 | 0.00 |
| S20 | 2.93 | 1.90 2.12 −0.67 | 0.26 | 0.00 |
| S27 | 3.08 | 1.85 −0.99 −2.25 | 0.35 | 0.01 |
| S53 | 3.18 | −0.01 2.09 2.40 | 0.49 | −0.05 |
| Si12 | 3.55 | 3.08 0.57 −1.68 | 0.17 | 0.00 |
| Cu55 | 3.76 | −3.08 −2.07 0.59 | 0.18 | −0.24 |
| S43 | 3.89 | −1.89 3.33 −0.71 | 0.12 | −0.05 |
| Ce65 | 4.03 | −0.23 −0.41 4.00 | 0.16 | −0.99 |
| Si10 | 4.05 | 1.27 −3.82 0.53 | 0.12 | 0.00 |
| Cu54 | 4.10 | −1.06 3.72 1.36 | 0.34 | −0.20 |
| F1 | 4.40 | 3.00 2.55 1.97 | 0.34 | 0.00 |
| S33 | 4.96 | 0.22 1.03 −4.85 | 0.34 | 0.00 |
| S34 | 5.58 | −4.28 −3.55 −0.45 | 0.37 | −0.08 |
| Cu56 | 6.83 | 5.63 3.54 1.53 | 0.15 | 0.24 |

VASP's levels round the last filled one were these, in eV.

```
 spin component 1
 k-point     1 :       0.2300   -0.2720    0.2500
  band No.  band energies     occupation
    214       3.4010      1.00000
    215       3.4332      1.00000
    216       3.4741      1.00000
    217       3.5017      1.00000
    218       3.6716      1.00000
    219       3.8504      0.99992
    220       4.0540      0.00000
    221       6.4188      0.00000
    222       6.4824      0.00000
    223       6.5676      0.00000
    224       6.6853      0.00000
    225       6.7898      0.00000
 spin component 2
 k-point     1 :       0.2300   -0.2720    0.2500
  band No.  band energies     occupation
    214       3.4028      1.00000
    215       3.4456      1.00000
    216       3.5186      1.00000
    217       3.6137      1.00000
    218       3.6482      1.00000
    219       3.8301      1.00000
    220       3.9569      0.00008
    221       6.3814      0.00000
    222       6.4772      0.00000
    223       6.5337      0.00000
    224       6.6462      0.00000
    225       6.7269      0.00000
```

The mean potential at the atoms differs from the perfect cell's so that +0.038 eV is added to each, and the perfect cell's highest filled level, 4.086 eV, is taken away. The shares are from VASP's projections on the atoms.

| Spin | Band | Level (eV) | Filling | Atoms spanned | Largest shares |
|---|---|---|---|---|---|
| up | 219 | −0.20 | 1.00 | 5.3 | Cu54 36%, Cu55 20%, S53 10% |
| up | 220 | 0.01 | 0.00 | 5.5 | Cu55 31%, Cu54 25%, S34 8% |
| down | 219 | −0.22 | 1.00 | 4.7 | Cu57 33%, Cu56 31%, S52 4% |
| down | 220 | −0.09 | 0.00 | 5.4 | Cu56 31%, Cu57 27%, S42 7% |

The orbital that holds the hole, or part of it, spans 5.4 atoms and lies near the valence band's edge, so the hole has gone to the band. From this start the defect doesn't localise that carrier, so this isn't counted as a charge state of its own. The carrier is taken as free, which leaves out any weaker binding.

##### Charge 0, started as an atom caged in void 2

VASP printed this energy after each step of the relaxation, in eV, and then these last iterations.

```
   1 F= -.77618536E+03 E0= -.77618522E+03  d E =-.292585E-03  mag=     1.0000
   1 F= -.77692369E+03 E0= -.77692266E+03  d E =-.776924E+03  mag=     1.0000
   2 F= -.77658959E+03 E0= -.77658809E+03  d E =-.776590E+03  mag=     1.0000
   3 F= -.77708959E+03 E0= -.77708904E+03  d E =-.777090E+03  mag=     1.0000
   4 F= -.77720953E+03 E0= -.77720883E+03  d E =-.777210E+03  mag=     1.0000
   5 F= -.77714964E+03 E0= -.77714963E+03  d E =-.777150E+03  mag=     1.0000
   6 F= -.77732966E+03 E0= -.77732951E+03  d E =-.777330E+03  mag=     1.0000
   7 F= -.77734433E+03 E0= -.77734433E+03  d E =-.777344E+03  mag=     1.0000
   8 F= -.77743222E+03 E0= -.77743222E+03  d E =-.777432E+03  mag=     1.0000
   9 F= -.77741605E+03 E0= -.77741605E+03  d E =-.777416E+03  mag=     1.0000
  10 F= -.77747906E+03 E0= -.77747906E+03  d E =-.777479E+03  mag=     1.0000
  11 F= -.77743629E+03 E0= -.77743629E+03  d E =-.777436E+03  mag=     1.0000
  12 F= -.77752589E+03 E0= -.77752589E+03  d E =-.777526E+03  mag=     1.0000
  13 F= -.77750327E+03 E0= -.77750327E+03  d E =-.777503E+03  mag=     1.0000
  14 F= -.77754298E+03 E0= -.77754298E+03  d E =-.777543E+03  mag=     1.0000
  15 F= -.77753576E+03 E0= -.77753576E+03  d E =-.777536E+03  mag=     1.0000
  16 F= -.77755095E+03 E0= -.77755095E+03  d E =-.777551E+03  mag=     1.0000
  17 F= -.77755847E+03 E0= -.77755847E+03  d E =-.777558E+03  mag=     1.0000
  18 F= -.77756366E+03 E0= -.77756366E+03  d E =-.777564E+03  mag=     1.0000
  19 F= -.77756562E+03 E0= -.77756562E+03  d E =-.777566E+03  mag=     1.0000
  20 F= -.77756750E+03 E0= -.77756750E+03  d E =-.777567E+03  mag=     1.0000
  21 F= -.77756860E+03 E0= -.77756860E+03  d E =-.777569E+03  mag=     1.0000
  22 F= -.77757313E+03 E0= -.77757313E+03  d E =-.777573E+03  mag=     1.0000
  23 F= -.77757220E+03 E0= -.77757220E+03  d E =-.777572E+03  mag=     1.0000
  24 F= -.77757814E+03 E0= -.77757814E+03  d E =-.777578E+03  mag=     1.0000
  25 F= -.77757600E+03 E0= -.77757600E+03  d E =-.777576E+03  mag=     1.0000
  26 F= -.77758340E+03 E0= -.77758340E+03  d E =-.777583E+03  mag=     1.0000
  27 F= -.77757559E+03 E0= -.77757559E+03  d E =-.777576E+03  mag=     1.0000
  28 F= -.77758578E+03 E0= -.77758578E+03  d E =-.777586E+03  mag=     1.0000
  29 F= -.77757145E+03 E0= -.77757145E+03  d E =-.777571E+03  mag=     1.0000
  30 F= -.77758790E+03 E0= -.77758790E+03  d E =-.777588E+03  mag=     1.0000
  31 F= -.77757559E+03 E0= -.77757559E+03  d E =-.777576E+03  mag=     1.0000
  32 F= -.77758892E+03 E0= -.77758892E+03  d E =-.777589E+03  mag=     1.0000
  33 F= -.77757106E+03 E0= -.77757106E+03  d E =-.777571E+03  mag=     1.0000
   1 F= -.77757289E+03 E0= -.77757289E+03  d E =-.295353E-18  mag=     1.0000
   1 F= -.77760757E+03 E0= -.77760757E+03  d E =-.369582E-18  mag=     1.0000

       N       E                     dE             d eps       ncg     rms          rms(c)
DAV:   1    -0.777607533858E+03   -0.77761E+03   -0.18215E-03   592   0.128E-01    0.666E-02
DAV:   2    -0.777607558681E+03   -0.24822E-04   -0.37117E-04   552   0.103E-01    0.622E-02
DAV:   3    -0.777607571140E+03   -0.12459E-04   -0.18176E-04   512   0.545E-02
   1 F= -.77760757E+03 E0= -.77760757E+03  d E =-.369582E-18  mag=     1.0000

  free  energy   TOTEN  =      -777.60757114 eV
  energy  without entropy=     -777.60757114  energy(sigma->0) =     -777.60757114
```

It has 1 hole more than the nominal charges would give. It started from the perfect crystal's positions, slightly shaken. In 36 steps F fell by 1.42 eV, E0 ended at −777.6076 eV, and the largest force ended at 0.059 eV/Å. The cell's moment is 1.00 μB, against 0.00 without the defect. The relaxation and the second sampling of k took 310 min of wall time on 16 CPU cores.

Its atoms are F 1 to 5, Si 6 to 17, S 18 to 53, Cu 54 to 57 and Ce 58 to 65. These are the relaxed atoms nearest to the defect, and any others that moved far, with the moments that VASP found in their spheres.

| Atom | From the defect (Å) | Offset x, y, z (Å) | Moved (Å) | Moment (μB) |
|---|---|---|---|---|
| F5 (the defect's) | 0.00 | 0.00 0.00 0.00 |  | 0.06 |
| Cu57 | 2.00 | −1.60 −1.00 −0.64 | 0.57 | 0.44 |
| Ce61 | 2.34 | 0.60 0.30 2.24 | 0.30 | −0.99 |
| S22 | 2.75 | −1.68 −1.52 1.56 | 0.44 | 0.07 |
| S42 | 2.82 | −1.69 0.65 −2.16 | 0.21 | 0.06 |
| F4 | 2.83 | 0.90 −2.14 −1.61 | 0.14 | 0.00 |
| S36 | 3.00 | 2.95 0.44 0.29 | 0.14 | 0.00 |
| S35 | 3.20 | 0.89 2.93 0.92 | 0.49 | 0.01 |
| S37 | 3.41 | 1.86 −2.63 1.13 | 0.11 | 0.00 |
| S33 | 3.59 | −1.90 1.90 2.37 | 0.12 | 0.00 |
| Si8 | 3.59 | −2.91 0.12 2.10 | 0.15 | 0.00 |
| Si17 | 3.64 | 2.62 2.53 −0.06 | 0.17 | 0.00 |
| Si16 | 3.81 | 2.04 −3.07 −0.98 | 0.06 | 0.00 |
| S52 | 4.22 | −2.93 −2.61 −1.55 | 0.36 | 0.10 |
| Ce62 | 7.40 | −3.09 −5.56 −3.79 | 0.38 | 0.99 |

These pairs are much closer than any of their kind in the perfect crystal: Ce–Cu at 3.86 Å.

VASP's levels round the last filled one were these, in eV.

```
 spin component 1
 k-point     1 :       0.2300   -0.2720    0.2500
  band No.  band energies     occupation
    215       3.9046      1.00000
    216       3.9333      1.00000
    217       3.9992      1.00000
    218       4.0409      1.00000
    219       4.0689      1.00000
    220       4.1002      1.00000
    221       6.3764      0.00000
    222       6.4634      0.00000
    223       6.5477      0.00000
    224       6.6558      0.00000
    225       6.7314      0.00000
    226       6.8130      0.00000
 spin component 2
 k-point     1 :       0.2300   -0.2720    0.2500
  band No.  band energies     occupation
    214       3.9053      1.00000
    215       3.9381      1.00000
    216       4.0024      1.00000
    217       4.0452      1.00000
    218       4.0793      1.00000
    219       4.1065      1.00000
    220       4.4858      0.00000
    221       6.4195      0.00000
    222       6.4830      0.00000
    223       6.5791      0.00000
    224       6.6904      0.00000
    225       6.7349      0.00000
```

The mean potential at the atoms differs from the perfect cell's so that −0.001 eV is added to each, and the perfect cell's highest filled level, 4.086 eV, is taken away. The shares are from VASP's projections on the atoms.

| Spin | Band | Level (eV) | Filling | Atoms spanned | Largest shares |
|---|---|---|---|---|---|
| up | 220 | 0.01 | 1.00 | 4.6 | Cu54 41%, Cu55 18%, Cu56 10% |
| up | 221 | 2.29 | 0.00 | 9.9 | Ce62 25%, Ce59 11%, Ce58 11% |
| down | 219 | 0.02 | 1.00 | 6 | Cu54 30%, Cu56 20%, Cu55 18% |
| down | 220 | 0.40 | 0.00 | 2.9 | Cu57 56%, S52 10%, S22 7% |

E_defect − E_perfect = −777.6076 − (−772.2911) = −5.317 eV.

With the second sampling of k the same atoms gave this.

```
   1 F= -.77750799E+03 E0= -.77750799E+03  d E =-.397800E-22  mag=     1.0000
```

There the difference is −777.5080 − (−772.1946) = −5.313 eV. The error bar is √(0.003² + 0.006²), which is rounded to 0.01 eV.

Against the pure elements, with E_F = 0, E_f = −5.317 − (−2.857) = −2.46 ± 0.01 eV. It becomes −2.46 − (−4.15) = 1.69 eV when fixed by the rival phases.

##### Charge 0, another start, started as an atom caged in void 1

VASP printed this energy after each step of the relaxation, in eV, and then these last iterations.

```
   1 F= -.77607740E+03 E0= -.77607634E+03  d E =-.212204E-02  mag=     1.0000
   1 F= -.77687130E+03 E0= -.77687018E+03  d E =-.776871E+03  mag=     1.0000
   2 F= -.77705469E+03 E0= -.77705352E+03  d E =-.777055E+03  mag=     1.0000
   3 F= -.77716099E+03 E0= -.77715962E+03  d E =-.777161E+03  mag=     1.0000
   4 F= -.77721846E+03 E0= -.77721741E+03  d E =-.777218E+03  mag=     1.0000
   5 F= -.77717529E+03 E0= -.77717381E+03  d E =-.777175E+03  mag=     1.0000
   6 F= -.77732409E+03 E0= -.77732298E+03  d E =-.777324E+03  mag=     1.0000
   7 F= -.77728806E+03 E0= -.77728648E+03  d E =-.777288E+03  mag=     1.0000
   8 F= -.77736662E+03 E0= -.77736549E+03  d E =-.777367E+03  mag=     1.0000
   9 F= -.77733316E+03 E0= -.77733171E+03  d E =-.777333E+03  mag=     1.0000
  10 F= -.77737007E+03 E0= -.77736887E+03  d E =-.777370E+03  mag=     1.0000
  11 F= -.77732185E+03 E0= -.77732063E+03  d E =-.777322E+03  mag=     1.0000
  12 F= -.77737498E+03 E0= -.77737365E+03  d E =-.777375E+03  mag=     1.0000
  13 F= -.77735687E+03 E0= -.77735562E+03  d E =-.777357E+03  mag=     1.0000
  14 F= -.77738246E+03 E0= -.77738131E+03  d E =-.777382E+03  mag=     1.0000
  15 F= -.77734288E+03 E0= -.77734137E+03  d E =-.777343E+03  mag=     1.0000
  16 F= -.77739439E+03 E0= -.77739315E+03  d E =-.777394E+03  mag=     1.0000
  17 F= -.77737290E+03 E0= -.77737161E+03  d E =-.777373E+03  mag=     1.0000
  18 F= -.77740283E+03 E0= -.77740152E+03  d E =-.777403E+03  mag=     1.0000
  19 F= -.77739303E+03 E0= -.77739168E+03  d E =-.777393E+03  mag=     1.0000
  20 F= -.77739584E+03 E0= -.77739466E+03  d E =-.777396E+03  mag=     1.0000
  21 F= -.77736321E+03 E0= -.77736162E+03  d E =-.777363E+03  mag=     1.0000
  22 F= -.77740475E+03 E0= -.77740354E+03  d E =-.777405E+03  mag=     1.0000
  23 F= -.77739543E+03 E0= -.77739398E+03  d E =-.777395E+03  mag=     1.0000
  24 F= -.77739860E+03 E0= -.77739711E+03  d E =-.777399E+03  mag=     1.0000
  25 F= -.77737568E+03 E0= -.77737451E+03  d E =-.777376E+03  mag=     1.0000
   1 F= -.77743456E+03 E0= -.77743256E+03  d E =-.400089E-02  mag=     1.0000
   1 F= -.77740335E+03 E0= -.77740217E+03  d E =-.235875E-02  mag=     1.0000
   1 F= -.77745463E+03 E0= -.77745312E+03  d E =-.301480E-02  mag=     1.0000
   1 F= -.77745473E+03 E0= -.77745313E+03  d E =-.320440E-02  mag=     1.0000

       N       E                     dE             d eps       ncg     rms          rms(c)
DAV:   1    -0.777454823361E+03   -0.77745E+03   -0.38084E-03   552   0.175E-01    0.314E-01
DAV:   2    -0.777454760525E+03    0.62836E-04   -0.46658E-04   512   0.145E-01    0.253E-01
DAV:   3    -0.777454730238E+03    0.30287E-04   -0.30215E-04   488   0.689E-02
   1 F= -.77745473E+03 E0= -.77745313E+03  d E =-.320440E-02  mag=     1.0000

  free  energy   TOTEN  =      -777.45473024 eV
  energy  without entropy=     -777.45152584  energy(sigma->0) =     -777.45312804
```

It started from the perfect crystal's positions, slightly shaken. In 30 steps F fell by 1.38 eV, E0 ended at −777.4531 eV, and the largest force ended at 0.073 eV/Å. The cell's moment is 1.00 μB, against 0.00 without the defect. The relaxation and the second sampling of k took 440 min of wall time on 16 CPU cores.

Its atoms are F 1 to 5, Si 6 to 17, S 18 to 53, Cu 54 to 57 and Ce 58 to 65. These are the relaxed atoms nearest to the defect, and any others that moved far, with the moments that VASP found in their spheres.

| Atom | From the defect (Å) | Offset x, y, z (Å) | Moved (Å) | Moment (μB) |
|---|---|---|---|---|
| F5 (the defect's) | 0.00 | 0.00 0.00 0.00 |  | 0.00 |
| Ce59 | 2.20 | −0.65 0.79 −1.95 | 0.50 | 0.99 |
| Si11 | 2.77 | 1.67 1.63 1.50 | 0.15 | 0.00 |
| S24 | 2.82 | −2.80 −0.05 −0.27 | 0.31 | 0.03 |
| S18 | 2.86 | 2.00 −0.44 1.99 | 0.11 | 0.01 |
| S20 | 2.87 | 1.86 2.11 −0.61 | 0.22 | 0.00 |
| F2 | 2.91 | 0.04 −2.91 0.02 | 0.06 | 0.00 |
| S27 | 3.03 | 1.78 −0.98 −2.25 | 0.27 | 0.00 |
| S53 | 3.15 | −0.12 1.97 2.46 | 0.33 | 0.06 |
| Si12 | 3.48 | 3.04 0.54 −1.62 | 0.12 | 0.00 |
| Cu55 | 3.69 | −3.01 −2.02 0.68 | 0.11 | 0.15 |
| S43 | 3.92 | −1.96 3.34 −0.60 | 0.08 | 0.03 |
| Si10 | 4.08 | 1.16 −3.86 0.63 | 0.02 | 0.00 |
| Cu54 | 4.10 | −1.29 3.57 1.55 | 0.09 | 0.17 |

VASP's levels round the last filled one were these, in eV.

```
 spin component 1
 k-point     1 :       0.2300   -0.2720    0.2500
  band No.  band energies     occupation
    215       3.6000      1.00000
    216       3.6222      1.00000
    217       3.6826      1.00000
    218       3.7298      1.00000
    219       3.8205      1.00000
    220       3.8633      1.00000
    221       6.4074      0.00000
    222       6.4499      0.00000
    223       6.5666      0.00000
    224       6.6565      0.00000
    225       6.7571      0.00000
    226       6.8691      0.00000
 spin component 2
 k-point     1 :       0.2300   -0.2720    0.2500
  band No.  band energies     occupation
    214       3.6202      1.00000
    215       3.7059      1.00000
    216       3.8314      1.00000
    217       3.8949      1.00000
    218       3.9418      1.00000
    219       3.9922      0.94371
    220       4.0371      0.05629
    221       6.3883      0.00000
    222       6.4802      0.00000
    223       6.5389      0.00000
    224       6.6590      0.00000
    225       6.7451      0.00000
```

The mean potential at the atoms differs from the perfect cell's so that +0.004 eV is added to each, and the perfect cell's highest filled level, 4.086 eV, is taken away. The shares are from VASP's projections on the atoms.

| Spin | Band | Level (eV) | Filling | Atoms spanned | Largest shares |
|---|---|---|---|---|---|
| up | 220 | −0.22 | 1.00 | 3.2 | Cu56 54%, S35 8%, Cu57 8% |
| up | 221 | 2.32 | 0.00 | 9.6 | Ce62 27%, Ce58 12%, Ce60 7% |
| down | 219 | −0.09 | 0.94 | 5.1 | Cu56 40%, Cu55 14%, Cu57 9% |
| down | 220 | −0.05 | 0.06 | 8.5 | Cu54 22%, Cu55 19%, Cu57 13% |

The orbital that holds the hole, or part of it, spans 8.5 atoms and lies near the valence band's edge, so the hole has gone to the band. Another start for this charge left no carrier in a band, and that one counts as the defect's own state. Its cell's energy is 0.15 eV lower than this.

##### Charge 0, another start

VASP printed this energy after each step of the relaxation, in eV, and then these last iterations.

```
   1 F= -.77539766E+03 E0= -.77539233E+03  d E =-.106494E-01  mag=    -0.3796
   1 F= -.77646113E+03 E0= -.77645674E+03  d E =-.776461E+03  mag=    -0.5199
   2 F= -.77635537E+03 E0= -.77635146E+03  d E =-.776355E+03  mag=    -0.6091
   3 F= -.77681900E+03 E0= -.77681419E+03  d E =-.776819E+03  mag=    -0.4262
   4 F= -.77631831E+03 E0= -.77631276E+03  d E =-.776318E+03  mag=    -0.1437
   5 F= -.77695626E+03 E0= -.77695152E+03  d E =-.776956E+03  mag=    -0.4451
   6 F= -.77634169E+03 E0= -.77633674E+03  d E =-.776342E+03  mag=    -0.3904
   7 F= -.77697750E+03 E0= -.77697216E+03  d E =-.776977E+03  mag=    -0.2599
   8 F= -.77652452E+03 E0= -.77651888E+03  d E =-.776525E+03  mag=    -0.0250
   9 F= -.77697272E+03 E0= -.77696772E+03  d E =-.776973E+03  mag=    -0.3774
  10 F= -.77675781E+03 E0= -.77675244E+03  d E =-.776758E+03  mag=    -0.2485
  11 F= -.77701396E+03 E0= -.77700855E+03  d E =-.777014E+03  mag=    -0.2293
  12 F= -.77694605E+03 E0= -.77694080E+03  d E =-.776946E+03  mag=    -0.2928
  13 F= -.77705014E+03 E0= -.77704474E+03  d E =-.777050E+03  mag=    -0.2357
  14 F= -.77698022E+03 E0= -.77697473E+03  d E =-.776980E+03  mag=    -0.1843
  15 F= -.77707044E+03 E0= -.77706498E+03  d E =-.777070E+03  mag=    -0.2010
  16 F= -.77700456E+03 E0= -.77699905E+03  d E =-.777005E+03  mag=    -0.1749
  17 F= -.77708231E+03 E0= -.77707686E+03  d E =-.777082E+03  mag=    -0.2067
  18 F= -.77704843E+03 E0= -.77704295E+03  d E =-.777048E+03  mag=    -0.1936
  19 F= -.77709659E+03 E0= -.77709107E+03  d E =-.777097E+03  mag=    -0.1626
  20 F= -.77708097E+03 E0= -.77707540E+03  d E =-.777081E+03  mag=    -0.1227
  21 F= -.77710970E+03 E0= -.77710418E+03  d E =-.777110E+03  mag=    -0.1682
  22 F= -.77711024E+03 E0= -.77710469E+03  d E =-.777110E+03  mag=    -0.1471
  23 F= -.77713085E+03 E0= -.77712536E+03  d E =-.777131E+03  mag=    -0.1855
  24 F= -.77711514E+03 E0= -.77710963E+03  d E =-.777115E+03  mag=    -0.1672
  25 F= -.77715286E+03 E0= -.77714737E+03  d E =-.777153E+03  mag=    -0.1899
  26 F= -.77713561E+03 E0= -.77713015E+03  d E =-.777136E+03  mag=    -0.2039
  27 F= -.77689769E+03 E0= -.77689230E+03  d E =-.776898E+03  mag=    -0.2391
  28 F= -.77717320E+03 E0= -.77716779E+03  d E =-.777173E+03  mag=    -0.2258
  29 F= -.77710964E+03 E0= -.77710455E+03  d E =-.777110E+03  mag=    -0.3487
  30 F= -.77721131E+03 E0= -.77720610E+03  d E =-.777211E+03  mag=    -0.3111
  31 F= -.77719463E+03 E0= -.77718971E+03  d E =-.777195E+03  mag=    -0.3993
  32 F= -.77720888E+03 E0= -.77720378E+03  d E =-.777209E+03  mag=    -0.3494
  33 F= -.77720593E+03 E0= -.77720068E+03  d E =-.777206E+03  mag=    -0.2946
  34 F= -.77724465E+03 E0= -.77723942E+03  d E =-.777245E+03  mag=    -0.3014
  35 F= -.77723697E+03 E0= -.77723175E+03  d E =-.777237E+03  mag=    -0.3063
  36 F= -.77727373E+03 E0= -.77726853E+03  d E =-.777274E+03  mag=    -0.3152
  37 F= -.77725150E+03 E0= -.77724612E+03  d E =-.777252E+03  mag=    -0.2426
  38 F= -.77730493E+03 E0= -.77729965E+03  d E =-.777305E+03  mag=    -0.2824
  39 F= -.77728586E+03 E0= -.77728052E+03  d E =-.777286E+03  mag=    -0.2572
  40 F= -.77731435E+03 E0= -.77730894E+03  d E =-.777314E+03  mag=    -0.2282
  41 F= -.77730950E+03 E0= -.77730413E+03  d E =-.777309E+03  mag=    -0.2504
  42 F= -.77732423E+03 E0= -.77731898E+03  d E =-.777324E+03  mag=    -0.2936
  43 F= -.77724384E+03 E0= -.77723850E+03  d E =-.777244E+03  mag=    -0.2595
  44 F= -.77733101E+03 E0= -.77732571E+03  d E =-.777331E+03  mag=    -0.2778
  45 F= -.77726153E+03 E0= -.77725632E+03  d E =-.777262E+03  mag=    -0.3099
  46 F= -.77733568E+03 E0= -.77733039E+03  d E =-.777336E+03  mag=    -0.2812
  47 F= -.77732847E+03 E0= -.77732338E+03  d E =-.777328E+03  mag=    -0.3514
  48 F= -.77733474E+03 E0= -.77732952E+03  d E =-.777335E+03  mag=    -0.3085
  49 F= -.77733459E+03 E0= -.77732929E+03  d E =-.777335E+03  mag=    -0.2731
  50 F= -.77734765E+03 E0= -.77734250E+03  d E =-.777348E+03  mag=    -0.3292
  51 F= -.77729287E+03 E0= -.77728770E+03  d E =-.777293E+03  mag=    -0.3246
  52 F= -.77735900E+03 E0= -.77735377E+03  d E =-.777359E+03  mag=    -0.3038
  53 F= -.77732032E+03 E0= -.77731503E+03  d E =-.777320E+03  mag=    -0.2790
  54 F= -.77736509E+03 E0= -.77735981E+03  d E =-.777365E+03  mag=    -0.2835
  55 F= -.77731691E+03 E0= -.77731172E+03  d E =-.777317E+03  mag=    -0.3166
  56 F= -.77736813E+03 E0= -.77736301E+03  d E =-.777368E+03  mag=    -0.3386
  57 F= -.77734985E+03 E0= -.77734479E+03  d E =-.777350E+03  mag=    -0.3581
  58 F= -.77736533E+03 E0= -.77736011E+03  d E =-.777365E+03  mag=    -0.3088
  59 F= -.77734961E+03 E0= -.77734437E+03  d E =-.777350E+03  mag=    -0.2991
   1 F= -.77735722E+03 E0= -.77735231E+03  d E =-.982325E-02  mag=    -0.3138

       N       E                     dE             d eps       ncg     rms          rms(c)
DAV:   1    -0.777357817510E+03   -0.77736E+03   -0.12261E-02   688   0.793E-01    0.747E-01
DAV:   2    -0.777357479330E+03    0.33818E-03   -0.27739E-03   568   0.196E-01    0.612E-01
DAV:   3    -0.777357221439E+03    0.25789E-03   -0.65173E-04   512   0.134E-01
   1 F= -.77735722E+03 E0= -.77735231E+03  d E =-.982325E-02  mag=    -0.3138

  free  energy   TOTEN  =      -777.35722144 eV
  energy  without entropy=     -777.34739819  energy(sigma->0) =     -777.35230981
```

It started from PET-OMat's structure, with the bonds round one or two ions bent to hold the extra charge, slightly shaken. In 61 steps F fell by 1.96 eV, E0 ended at −777.3523 eV, and the largest force ended at 0.181 eV/Å. The relaxation hadn't ended, with about 0.06 eV still to gain, so the energy is an upper bound. The cell's moment is −0.40 μB, against 0.00 without the defect. The relaxation and the second sampling of k took 379 min of wall time on 16 CPU cores.

Its atoms are F 1 to 5, Si 6 to 17, S 18 to 53, Cu 54 to 57 and Ce 58 to 65. These are the relaxed atoms nearest to the defect, and any others that moved far, with the moments that VASP found in their spheres.

| Atom | From the defect (Å) | Offset x, y, z (Å) | Moved (Å) | Moment (μB) |
|---|---|---|---|---|
| F5 (the defect's) | 0.00 | 0.00 0.00 0.00 |  | −0.01 |
| Ce59 | 2.21 | −0.61 0.81 −1.96 | 0.55 | 0.99 |
| S24 | 2.80 | −2.78 0.05 −0.31 | 0.37 | −0.04 |
| F2 | 2.84 | 0.18 −2.84 −0.08 | 0.11 | 0.00 |
| Si11 | 2.86 | 1.77 1.70 1.46 | 0.17 | 0.00 |
| S18 | 2.87 | 2.08 −0.37 1.95 | 0.11 | 0.00 |
| S20 | 2.93 | 1.89 2.14 −0.66 | 0.17 | 0.00 |
| S27 | 3.08 | 1.83 −0.93 −2.29 | 0.25 | 0.00 |
| S53 | 3.21 | 0.00 2.10 2.42 | 0.41 | −0.04 |
| Si12 | 3.58 | 3.10 0.59 −1.68 | 0.11 | 0.00 |
| Cu55 | 3.62 | −2.98 −1.95 0.61 | 0.11 | −0.18 |
| S43 | 3.93 | −1.86 3.39 −0.69 | 0.08 | −0.03 |
| Si10 | 4.04 | 1.28 −3.79 0.55 | 0.06 | 0.00 |
| Ce65 | 4.05 | −0.18 −0.36 4.03 | 0.14 | −0.99 |

VASP's levels round the last filled one were these, in eV.

```
 spin component 1
 k-point     1 :       0.2300   -0.2720    0.2500
  band No.  band energies     occupation
    214       3.6198      1.00000
    215       3.6738      1.00000
    216       3.7410      1.00000
    217       3.7901      1.00000
    218       3.8216      1.00000
    219       3.8891      1.00000
    220       4.0200      0.29926
    221       6.3991      0.00000
    222       6.4442      0.00000
    223       6.5489      0.00000
    224       6.6414      0.00000
    225       6.7569      0.00000
 spin component 2
 k-point     1 :       0.2300   -0.2720    0.2500
  band No.  band energies     occupation
    215       3.6438      1.00000
    216       3.6865      1.00000
    217       3.7416      1.00000
    218       3.7932      1.00000
    219       3.9324      1.00000
    220       4.0051      0.70074
    221       6.3882      0.00000
    222       6.4718      0.00000
    223       6.5302      0.00000
    224       6.6405      0.00000
    225       6.7319      0.00000
    226       6.8075      0.00000
```

The mean potential at the atoms differs from the perfect cell's so that +0.005 eV is added to each, and the perfect cell's highest filled level, 4.086 eV, is taken away. The shares are from VASP's projections on the atoms.

| Spin | Band | Level (eV) | Filling | Atoms spanned | Largest shares |
|---|---|---|---|---|---|
| up | 219 | −0.19 | 1.00 | 5.7 | Cu54 31%, Cu55 26%, S53 7% |
| up | 220 | −0.06 | 0.30 | 5.3 | Cu55 32%, Cu54 26%, S53 7% |
| down | 220 | −0.08 | 0.70 | 4.2 | Cu57 42%, Cu56 21%, S42 7% |
| down | 221 | 2.31 | 0.00 | 12.9 | Ce64 18%, Ce60 13%, Ce58 10% |

The orbital that holds the hole, or part of it, spans 4.2 atoms and lies near the valence band's edge, so the hole has gone to the band. Another start for this charge left no carrier in a band, and that one counts as the defect's own state. Its cell's energy is 0.26 eV lower than this.

##### Charge 0, another start, started as an atom caged in void 4

VASP printed this energy after each step of the relaxation, in eV, and then these last iterations.

```
   1 F= -.77545128E+03 E0= -.77545128E+03  d E =-.132929E-08  mag=    -1.0000
   1 F= -.77629218E+03 E0= -.77629216E+03  d E =-.776292E+03  mag=    -1.0000
   2 F= -.77629735E+03 E0= -.77629575E+03  d E =-.776297E+03  mag=    -1.0000
   3 F= -.77649142E+03 E0= -.77648974E+03  d E =-.776491E+03  mag=    -1.0000
   4 F= -.77656537E+03 E0= -.77656431E+03  d E =-.776565E+03  mag=    -1.0000
   5 F= -.77677096E+03 E0= -.77676954E+03  d E =-.776771E+03  mag=    -1.0000
   6 F= -.77670301E+03 E0= -.77670096E+03  d E =-.776703E+03  mag=    -1.0000
   7 F= -.77688732E+03 E0= -.77688579E+03  d E =-.776887E+03  mag=    -1.0000
   8 F= -.77680484E+03 E0= -.77680298E+03  d E =-.776805E+03  mag=    -1.0000
   9 F= -.77692444E+03 E0= -.77692304E+03  d E =-.776924E+03  mag=    -1.0000
  10 F= -.77689237E+03 E0= -.77689073E+03  d E =-.776892E+03  mag=    -1.0000
  11 F= -.77695607E+03 E0= -.77695468E+03  d E =-.776956E+03  mag=    -1.0000
  12 F= -.77696716E+03 E0= -.77696562E+03  d E =-.776967E+03  mag=    -1.0000
  13 F= -.77696514E+03 E0= -.77696353E+03  d E =-.776965E+03  mag=    -1.0000
  14 F= -.77692030E+03 E0= -.77691945E+03  d E =-.776920E+03  mag=    -1.0000
  15 F= -.77703834E+03 E0= -.77703717E+03  d E =-.777038E+03  mag=    -1.0000
  16 F= -.77707694E+03 E0= -.77707569E+03  d E =-.777077E+03  mag=    -1.0000
  17 F= -.77709151E+03 E0= -.77709021E+03  d E =-.777092E+03  mag=    -1.0000
  18 F= -.77712301E+03 E0= -.77712166E+03  d E =-.777123E+03  mag=    -1.0000
  19 F= -.77713067E+03 E0= -.77712903E+03  d E =-.777131E+03  mag=    -1.0000
  20 F= -.77713539E+03 E0= -.77713331E+03  d E =-.777135E+03  mag=    -1.0000
  21 F= -.77714135E+03 E0= -.77713914E+03  d E =-.777141E+03  mag=    -1.0000
  22 F= -.77714522E+03 E0= -.77714317E+03  d E =-.777145E+03  mag=    -1.0000
  23 F= -.77715734E+03 E0= -.77715498E+03  d E =-.777157E+03  mag=    -1.0000
  24 F= -.77714037E+03 E0= -.77713816E+03  d E =-.777140E+03  mag=    -1.0000
  25 F= -.77711158E+03 E0= -.77710950E+03  d E =-.777112E+03  mag=    -1.0000
  26 F= -.77718628E+03 E0= -.77718434E+03  d E =-.777186E+03  mag=    -1.0000
  27 F= -.77713432E+03 E0= -.77713276E+03  d E =-.777134E+03  mag=    -1.0000
  28 F= -.77720277E+03 E0= -.77720058E+03  d E =-.777203E+03  mag=    -1.0000
  29 F= -.77716282E+03 E0= -.77716078E+03  d E =-.777163E+03  mag=    -1.0000
  30 F= -.77719957E+03 E0= -.77719733E+03  d E =-.777200E+03  mag=    -1.0000
  31 F= -.77713508E+03 E0= -.77713257E+03  d E =-.777135E+03  mag=    -1.0000
  32 F= -.77720120E+03 E0= -.77719881E+03  d E =-.777201E+03  mag=    -1.0000
  33 F= -.77718607E+03 E0= -.77718355E+03  d E =-.777186E+03  mag=    -1.0000
  34 F= -.77720153E+03 E0= -.77719952E+03  d E =-.777202E+03  mag=    -1.0000
  35 F= -.77717565E+03 E0= -.77717341E+03  d E =-.777176E+03  mag=    -1.0000
   1 F= -.77720838E+03 E0= -.77720755E+03  d E =-.166599E-02  mag=    -1.0000

       N       E                     dE             d eps       ncg     rms          rms(c)
DAV:   1    -0.777210853412E+03   -0.77721E+03   -0.32941E-02   808   0.250E-01    0.131E+00
DAV:   2    -0.777209286355E+03    0.15671E-02   -0.22329E-03   576   0.338E-01    0.110E+00
DAV:   3    -0.777208380827E+03    0.90553E-03   -0.14869E-03   488   0.218E-01
   1 F= -.77720838E+03 E0= -.77720755E+03  d E =-.166599E-02  mag=    -1.0000

  free  energy   TOTEN  =      -777.20838083 eV
  energy  without entropy=     -777.20671484  energy(sigma->0) =     -777.20754783
```

It has 1 hole more than the nominal charges would give. It started from the perfect crystal's positions, slightly shaken. In 37 steps F fell by 1.76 eV, E0 ended at −777.2075 eV, and the largest force ended at 0.232 eV/Å. The cell's moment is −1.00 μB, against 0.00 without the defect. The relaxation and the second sampling of k took 248 min of wall time on 16 CPU cores.

Its atoms are F 1 to 5, Si 6 to 17, S 18 to 53, Cu 54 to 57 and Ce 58 to 65. These are the relaxed atoms nearest to the defect, and any others that moved far, with the moments that VASP found in their spheres.

| Atom | From the defect (Å) | Offset x, y, z (Å) | Moved (Å) | Moment (μB) |
|---|---|---|---|---|
| F5 (the defect's) | 0.00 | 0.00 0.00 0.00 |  | −0.05 |
| Cu55 | 1.99 | −1.31 −0.31 1.46 | 0.48 | −0.43 |
| Ce59 | 2.26 | 0.44 1.99 −0.97 | 0.66 | 0.99 |
| F2 | 2.45 | 1.46 −1.58 1.16 | 0.18 | 0.00 |
| S24 | 2.79 | −1.63 1.93 1.19 | 0.88 | −0.09 |
| S29 | 2.94 | −0.56 −0.22 −2.88 | 0.21 | 0.00 |
| S32 | 3.09 | −0.13 −2.96 −0.88 | 0.12 | 0.00 |
| S27 | 3.20 | 2.98 0.38 −1.08 | 0.23 | 0.00 |
| S34 | 3.48 | −2.58 −2.14 0.90 | 0.17 | −0.02 |
| Si6 | 3.72 | −3.06 2.08 −0.36 | 0.33 | 0.00 |
| S40 | 3.97 | −1.13 −0.57 3.76 | 0.18 | −0.05 |
| Si10 | 4.01 | 2.61 −2.54 1.68 | 0.17 | 0.00 |
| S31 | 4.31 | −2.23 3.08 −2.04 | 0.19 | 0.00 |
| S20 | 4.43 | 2.85 3.36 0.47 | 0.18 | 0.00 |
| S33 | 4.67 | 1.32 2.48 −3.73 | 0.33 | 0.00 |
| S38 | 5.70 | −4.49 3.46 0.56 | 0.41 | −0.01 |
| Si17 | 6.06 | −4.50 3.06 2.68 | 0.30 | 0.00 |
| S35 | 7.48 | 3.66 3.23 −5.67 | 0.31 | 0.00 |

These pairs are much closer than any of their kind in the perfect crystal: Cu–Ce at 3.78 Å.

VASP's levels round the last filled one were these, in eV.

```
 spin component 1
 k-point     1 :       0.2300   -0.2720    0.2500
  band No.  band energies     occupation
    214       3.8360      1.00000
    215       3.8988      1.00000
    216       3.9423      1.00000
    217       3.9697      1.00000
    218       4.0044      1.00000
    219       4.0566      0.97477
    220       4.1119      0.02523
    221       6.3705      0.00000
    222       6.4648      0.00000
    223       6.5634      0.00000
    224       6.6284      0.00000
    225       6.7431      0.00000
 spin component 2
 k-point     1 :       0.2300   -0.2720    0.2500
  band No.  band energies     occupation
    215       3.7833      1.00000
    216       3.8411      1.00000
    217       3.8725      1.00000
    218       3.9238      1.00000
    219       3.9467      1.00000
    220       3.9712      1.00000
    221       6.3519      0.00000
    222       6.4238      0.00000
    223       6.5199      0.00000
    224       6.6699      0.00000
    225       6.7308      0.00000
    226       6.7826      0.00000
```

The mean potential at the atoms differs from the perfect cell's so that −0.022 eV is added to each, and the perfect cell's highest filled level, 4.086 eV, is taken away. The shares are from VASP's projections on the atoms.

| Spin | Band | Level (eV) | Filling | Atoms spanned | Largest shares |
|---|---|---|---|---|---|
| up | 219 | −0.05 | 0.97 | 5.1 | Cu56 34%, Cu57 27%, Cu55 5% |
| up | 220 | 0.00 | 0.03 | 3.1 | Cu55 55%, S24 10%, Cu54 6% |
| down | 220 | −0.14 | 1.00 | 6.1 | Cu56 31%, Cu57 21%, Cu54 14% |
| down | 221 | 2.24 | 0.00 | 7.5 | Ce65 33%, Ce60 7%, Ce64 7% |

E_defect − E_perfect = −777.2075 − (−772.2911) = −4.916 eV.

With the second sampling of k the same atoms gave this.

```
   1 F= -.77708774E+03 E0= -.77708550E+03  d E =-.449170E-02  mag=    -1.0000
```

There the difference is −777.0855 − (−772.1946) = −4.891 eV. The error bar is √(0.026² + 0.006²), which is rounded to 0.03 eV.

Against the pure elements, with E_F = 0, E_f = −4.916 − (−2.857) = −2.06 ± 0.03 eV. It becomes −2.06 − (−4.15) = 2.09 eV when fixed by the rival phases. The first start shown for this charge has a formation energy lower by 0.400 eV, and that one counts.

##### Charge 0, another start, started as an atom caged in void 3

VASP printed this energy after each step of the relaxation, in eV, and then these last iterations.

```
   1 F= -.77512339E+03 E0= -.77512339E+03  d E =-.109048E-05  mag=    -1.0000
   1 F= -.77531530E+03 E0= -.77531530E+03  d E =-.775315E+03  mag=    -1.0000
   2 F= -.77563541E+03 E0= -.77563541E+03  d E =-.775635E+03  mag=    -1.0000
   3 F= -.77601445E+03 E0= -.77601445E+03  d E =-.776014E+03  mag=    -1.0000
   4 F= -.77624677E+03 E0= -.77624677E+03  d E =-.776247E+03  mag=    -1.0000
   5 F= -.77626719E+03 E0= -.77626719E+03  d E =-.776267E+03  mag=    -1.0000
   6 F= -.77641116E+03 E0= -.77641116E+03  d E =-.776411E+03  mag=    -1.0000
   7 F= -.77647840E+03 E0= -.77647840E+03  d E =-.776478E+03  mag=    -1.0000
   8 F= -.77644812E+03 E0= -.77644812E+03  d E =-.776448E+03  mag=    -1.0000
   9 F= -.77655985E+03 E0= -.77655985E+03  d E =-.776560E+03  mag=    -1.0000
  10 F= -.77654564E+03 E0= -.77654564E+03  d E =-.776546E+03  mag=    -1.0000
  11 F= -.77657594E+03 E0= -.77657594E+03  d E =-.776576E+03  mag=    -1.0000
  12 F= -.77656379E+03 E0= -.77656379E+03  d E =-.776564E+03  mag=    -1.0000
  13 F= -.77660519E+03 E0= -.77660519E+03  d E =-.776605E+03  mag=    -1.0000
  14 F= -.77659481E+03 E0= -.77659481E+03  d E =-.776595E+03  mag=    -1.0000
  15 F= -.77667835E+03 E0= -.77667835E+03  d E =-.776678E+03  mag=    -1.0000
  16 F= -.77643650E+03 E0= -.77643650E+03  d E =-.776437E+03  mag=    -1.0000
  17 F= -.77666519E+03 E0= -.77666519E+03  d E =-.776665E+03  mag=    -1.0000
  18 F= -.77675313E+03 E0= -.77675313E+03  d E =-.776753E+03  mag=    -1.0000
  19 F= -.77654573E+03 E0= -.77654573E+03  d E =-.776546E+03  mag=    -1.0000
  20 F= -.77677376E+03 E0= -.77677376E+03  d E =-.776774E+03  mag=    -1.0000
  21 F= -.77679986E+03 E0= -.77679986E+03  d E =-.776800E+03  mag=    -1.0000
  22 F= -.77680344E+03 E0= -.77680344E+03  d E =-.776803E+03  mag=    -1.0000
  23 F= -.77681558E+03 E0= -.77681558E+03  d E =-.776816E+03  mag=    -1.0000
  24 F= -.77681531E+03 E0= -.77681531E+03  d E =-.776815E+03  mag=    -1.0000
  25 F= -.77682581E+03 E0= -.77682581E+03  d E =-.776826E+03  mag=    -1.0000
  26 F= -.77682673E+03 E0= -.77682673E+03  d E =-.776827E+03  mag=    -1.0000
  27 F= -.77683213E+03 E0= -.77683213E+03  d E =-.776832E+03  mag=    -1.0000
  28 F= -.77682573E+03 E0= -.77682573E+03  d E =-.776826E+03  mag=    -1.0000
  29 F= -.77683344E+03 E0= -.77683344E+03  d E =-.776833E+03  mag=    -1.0000
  30 F= -.77682254E+03 E0= -.77682253E+03  d E =-.776823E+03  mag=    -1.0000
  31 F= -.77684132E+03 E0= -.77684132E+03  d E =-.776841E+03  mag=    -1.0000
  32 F= -.77682461E+03 E0= -.77682461E+03  d E =-.776825E+03  mag=    -1.0000
  33 F= -.77684059E+03 E0= -.77684058E+03  d E =-.776841E+03  mag=    -1.0000
  34 F= -.77680260E+03 E0= -.77680258E+03  d E =-.776803E+03  mag=    -1.0000
  35 F= -.77684903E+03 E0= -.77684901E+03  d E =-.776849E+03  mag=    -1.0000
  36 F= -.77683343E+03 E0= -.77683340E+03  d E =-.776833E+03  mag=    -1.0000
  37 F= -.77685496E+03 E0= -.77685493E+03  d E =-.776855E+03  mag=    -1.0000
  38 F= -.77684735E+03 E0= -.77684731E+03  d E =-.776847E+03  mag=    -1.0000
  39 F= -.77686451E+03 E0= -.77686445E+03  d E =-.776865E+03  mag=    -1.0000
  40 F= -.77686207E+03 E0= -.77686193E+03  d E =-.776862E+03  mag=    -1.0000
  41 F= -.77689536E+03 E0= -.77689513E+03  d E =-.776895E+03  mag=    -1.0000
  42 F= -.77692006E+03 E0= -.77691974E+03  d E =-.776920E+03  mag=    -1.0000
  43 F= -.77695261E+03 E0= -.77695207E+03  d E =-.776953E+03  mag=    -1.0000
  44 F= -.77697527E+03 E0= -.77697469E+03  d E =-.776975E+03  mag=    -1.0000
  45 F= -.77700356E+03 E0= -.77700295E+03  d E =-.777004E+03  mag=    -1.0000
  46 F= -.77700273E+03 E0= -.77700190E+03  d E =-.777003E+03  mag=    -1.0000
  47 F= -.77700362E+03 E0= -.77700268E+03  d E =-.777004E+03  mag=    -1.0000
  48 F= -.77701544E+03 E0= -.77701444E+03  d E =-.777015E+03  mag=    -1.0000
  49 F= -.77702631E+03 E0= -.77702537E+03  d E =-.777026E+03  mag=    -1.0000
  50 F= -.77701680E+03 E0= -.77701566E+03  d E =-.777017E+03  mag=    -1.0000
  51 F= -.77698511E+03 E0= -.77698383E+03  d E =-.776985E+03  mag=    -1.0000
  52 F= -.77704099E+03 E0= -.77703978E+03  d E =-.777041E+03  mag=    -1.0000
  53 F= -.77701987E+03 E0= -.77701849E+03  d E =-.777020E+03  mag=    -1.0000
  54 F= -.77704987E+03 E0= -.77704854E+03  d E =-.777050E+03  mag=    -1.0000
  55 F= -.77703464E+03 E0= -.77703300E+03  d E =-.777035E+03  mag=    -1.0000
  56 F= -.77704602E+03 E0= -.77704419E+03  d E =-.777046E+03  mag=    -1.0000
  57 F= -.77699300E+03 E0= -.77699094E+03  d E =-.776993E+03  mag=    -1.0000
  58 F= -.77705107E+03 E0= -.77704926E+03  d E =-.777051E+03  mag=    -1.0000
  59 F= -.77702992E+03 E0= -.77702797E+03  d E =-.777030E+03  mag=    -1.0000
   1 F= -.77705829E+03 E0= -.77705671E+03  d E =-.315748E-02  mag=    -1.0000

       N       E                     dE             d eps       ncg     rms          rms(c)
DAV:   1    -0.777058911688E+03   -0.77706E+03   -0.11593E-02   672   0.212E-01    0.719E-01
DAV:   2    -0.777058434158E+03    0.47753E-03   -0.13631E-03   512   0.189E-01    0.524E-01
DAV:   3    -0.777058292270E+03    0.14189E-03   -0.77850E-04   464   0.103E-01
   1 F= -.77705829E+03 E0= -.77705671E+03  d E =-.315748E-02  mag=    -1.0000

  free  energy   TOTEN  =      -777.05829227 eV
  energy  without entropy=     -777.05513479  energy(sigma->0) =     -777.05671353
```

It started from the perfect crystal's positions, slightly shaken. In 61 steps F fell by 1.93 eV, E0 ended at −777.0567 eV, and the largest force ended at 0.138 eV/Å. The cell's moment is −1.00 μB, against 0.00 without the defect. The relaxation and the second sampling of k took 106 min of wall time on 16 CPU cores.

Its atoms are F 1 to 5, Si 6 to 17, S 18 to 53, Cu 54 to 57 and Ce 58 to 65. These are the relaxed atoms nearest to the defect, and any others that moved far, with the moments that VASP found in their spheres.

| Atom | From the defect (Å) | Offset x, y, z (Å) | Moved (Å) | Moment (μB) |
|---|---|---|---|---|
| F5 (the defect's) | 0.00 | 0.00 0.00 0.00 |  | 0.00 |
| Si6 | 1.74 | −0.67 1.40 0.79 | 0.43 | 0.00 |
| Ce65 | 2.54 | −0.96 0.45 −2.31 | 0.44 | −0.99 |
| S29 | 2.60 | 1.97 −0.32 −1.66 | 0.38 | 0.00 |
| S45 | 2.62 | −2.55 0.44 0.44 | 0.53 | −0.01 |
| S24 | 2.81 | 0.88 1.39 2.27 | 0.34 | −0.03 |
| S31 | 2.87 | −0.10 2.75 −0.81 | 0.23 | −0.01 |
| Cu55 | 3.12 | 0.51 −0.65 3.01 | 0.11 | −0.20 |
| S48 | 3.23 | −1.58 −2.49 −1.32 | 0.05 | −0.01 |
| S34 | 3.38 | −0.55 −2.43 2.29 | 0.06 | −0.03 |
| Ce59 | 3.48 | 2.68 2.22 0.03 | 0.19 | 0.99 |
| S32 | 3.57 | 1.84 −3.04 0.38 | 0.09 | 0.00 |
| S38 | 4.24 | −1.91 3.34 1.77 | 0.07 | −0.01 |
| Si8 | 4.40 | 2.81 0.61 −3.33 | 0.23 | 0.00 |
| S22 | 5.95 | 4.18 −0.77 −4.15 | 0.30 | −0.01 |

VASP's levels round the last filled one were these, in eV.

```
 spin component 1
 k-point     1 :       0.2300   -0.2720    0.2500
  band No.  band energies     occupation
    214       3.6625      1.00000
    215       3.7818      1.00000
    216       3.8680      1.00000
    217       3.9169      1.00000
    218       3.9686      1.00000
    219       4.0171      0.94476
    220       4.0622      0.05525
    221       6.3451      0.00000
    222       6.4382      0.00000
    223       6.5601      0.00000
    224       6.6716      0.00000
    225       6.7410      0.00000
 spin component 2
 k-point     1 :       0.2300   -0.2720    0.2500
  band No.  band energies     occupation
    215       3.6030      1.00000
    216       3.6990      1.00000
    217       3.7203      1.00000
    218       3.7646      1.00000
    219       3.8240      1.00000
    220       3.8597      1.00000
    221       6.3479      0.00000
    222       6.4788      0.00000
    223       6.5672      0.00000
    224       6.6682      0.00000
    225       6.6994      0.00000
    226       6.8184      0.00000
```

The mean potential at the atoms differs from the perfect cell's so that −0.019 eV is added to each, and the perfect cell's highest filled level, 4.086 eV, is taken away. The shares are from VASP's projections on the atoms.

| Spin | Band | Level (eV) | Filling | Atoms spanned | Largest shares |
|---|---|---|---|---|---|
| up | 219 | −0.09 | 0.94 | 6.5 | Cu57 30%, Cu55 20%, Cu56 12% |
| up | 220 | −0.04 | 0.06 | 8.1 | Cu55 24%, Cu54 18%, Cu57 12% |
| down | 220 | −0.24 | 1.00 | 3.9 | Cu54 48%, S53 14%, Cu56 6% |
| down | 221 | 2.24 | 0.00 | 10.4 | Ce64 23%, Ce60 14%, Ce58 9% |

The orbital that holds the hole, or part of it, spans 8.1 atoms and lies near the valence band's edge, so the hole has gone to the band. Another start for this charge left no carrier in a band, and that one counts as the defect's own state. Its cell's energy is 0.55 eV lower than this.

##### Charge −1

VASP printed this energy after each step of the relaxation, in eV, and then these last iterations.

```
   1 F= -.77325289E+03 E0= -.77325289E+03  d E =-.115904E-30  mag=     0.0000
   1 F= -.77324453E+03 E0= -.77324453E+03  d E =-.773245E+03  mag=    -0.0000
   2 F= -.77334662E+03 E0= -.77334662E+03  d E =-.773347E+03  mag=     0.0000
   3 F= -.77329377E+03 E0= -.77329377E+03  d E =-.773294E+03  mag=     0.0000
   4 F= -.77340124E+03 E0= -.77340124E+03  d E =-.773401E+03  mag=     0.0000
   5 F= -.77338743E+03 E0= -.77338743E+03  d E =-.773387E+03  mag=     0.0000
   6 F= -.77341128E+03 E0= -.77341128E+03  d E =-.773411E+03  mag=     0.0000
   7 F= -.77340000E+03 E0= -.77340000E+03  d E =-.773400E+03  mag=     0.0000
   8 F= -.77341936E+03 E0= -.77341936E+03  d E =-.773419E+03  mag=     0.0000
   9 F= -.77340842E+03 E0= -.77340842E+03  d E =-.773408E+03  mag=     0.0000
  10 F= -.77342436E+03 E0= -.77342436E+03  d E =-.773424E+03  mag=     0.0000
  11 F= -.77341035E+03 E0= -.77341035E+03  d E =-.773410E+03  mag=     0.0000
  12 F= -.77342670E+03 E0= -.77342670E+03  d E =-.773427E+03  mag=     0.0000
  13 F= -.77341553E+03 E0= -.77341553E+03  d E =-.773416E+03  mag=     0.0000
  14 F= -.77342691E+03 E0= -.77342691E+03  d E =-.773427E+03  mag=     0.0000
  15 F= -.77340962E+03 E0= -.77340962E+03  d E =-.773410E+03  mag=     0.0000
  16 F= -.77342889E+03 E0= -.77342889E+03  d E =-.773429E+03  mag=     0.0000
  17 F= -.77341507E+03 E0= -.77341507E+03  d E =-.773415E+03  mag=     0.0000
   1 F= -.77341606E+03 E0= -.77341606E+03  d E =-.145874E-45  mag=     0.0000

       N       E                     dE             d eps       ncg     rms          rms(c)
DAV:   1    -0.773416043638E+03   -0.77342E+03   -0.37084E-04   560   0.484E-02    0.220E-02
DAV:   2    -0.773416053504E+03   -0.98663E-05   -0.11165E-04   512   0.560E-02    0.191E-02
DAV:   3    -0.773416058817E+03   -0.53130E-05   -0.58545E-05   512   0.275E-02
   1 F= -.77341606E+03 E0= -.77341606E+03  d E =-.145874E-45  mag=     0.0000

  free  energy   TOTEN  =      -773.41605882 eV
  energy  without entropy=     -773.41605882  energy(sigma->0) =     -773.41605882
```

At this charge every ion could keep its nominal one. It started from PET-OMat's structure, slightly shaken. In 19 steps F fell by 0.16 eV, E0 ended at −773.4161 eV, and the largest force ended at 0.156 eV/Å. The cell's moment is 0.00 μB, against 0.00 without the defect. The relaxation and the second sampling of k took 175 min of wall time on 16 CPU cores.

Its atoms are F 1 to 5, Si 6 to 17, S 18 to 53, Cu 54 to 57 and Ce 58 to 65. These are the relaxed atoms nearest to the defect, and any others that moved far, with the moments that VASP found in their spheres.

| Atom | From the defect (Å) | Offset x, y, z (Å) | Moved (Å) | Moment (μB) |
|---|---|---|---|---|
| F5 (the defect's) | 0.00 | 0.00 0.00 0.00 |  | −0.01 |
| Ce59 | 2.19 | −0.66 0.85 −1.91 | 0.51 | 0.99 |
| S24 | 2.82 | −2.81 0.07 −0.24 | 0.34 | −0.01 |
| Si11 | 2.84 | 1.66 1.72 1.53 | 0.11 | 0.00 |
| F2 | 2.84 | 0.06 −2.84 0.07 | 0.06 | 0.00 |
| S18 | 2.88 | 2.02 −0.35 2.03 | 0.10 | 0.00 |
| S20 | 2.92 | 1.86 2.18 −0.58 | 0.19 | 0.00 |
| S27 | 3.01 | 1.80 −0.90 −2.24 | 0.27 | 0.00 |
| S53 | 3.19 | −0.14 2.05 2.44 | 0.27 | 0.00 |
| Si12 | 3.50 | 3.05 0.62 −1.59 | 0.11 | 0.00 |
| Cu55 | 3.61 | −2.99 −1.90 0.70 | 0.08 | 0.00 |
| S43 | 3.98 | −1.93 3.42 −0.62 | 0.05 | −0.01 |
| Si10 | 4.02 | 1.20 −3.78 0.67 | 0.02 | 0.00 |
| Ce65 | 4.14 | −0.26 −0.35 4.12 | 0.12 | −0.99 |

VASP's levels round the last filled one were these, in eV.

```
 spin component 1
 k-point     1 :       0.2300   -0.2720    0.2500
  band No.  band energies     occupation
    215       3.9593      1.00000
    216       3.9997      1.00000
    217       4.0211      1.00000
    218       4.0319      1.00000
    219       4.0619      1.00000
    220       4.1161      1.00000
    221       6.3895      0.00000
    222       6.4585      0.00000
    223       6.5547      0.00000
    224       6.6528      0.00000
    225       6.7558      0.00000
    226       6.8705      0.00000
 spin component 2
 k-point     1 :       0.2300   -0.2720    0.2500
  band No.  band energies     occupation
    215       3.9584      1.00000
    216       3.9994      1.00000
    217       4.0182      1.00000
    218       4.0348      1.00000
    219       4.0594      1.00000
    220       4.1158      1.00000
    221       6.3742      0.00000
    222       6.4605      0.00000
    223       6.5374      0.00000
    224       6.6704      0.00000
    225       6.7367      0.00000
    226       6.7852      0.00000
```

The mean potential at the atoms differs from the perfect cell's so that −0.032 eV is added to each, and the perfect cell's highest filled level, 4.086 eV, is taken away. The shares are from VASP's projections on the atoms.

| Spin | Band | Level (eV) | Filling | Atoms spanned | Largest shares |
|---|---|---|---|---|---|
| up | 220 | 0.00 | 1.00 | 5.3 | Cu54 30%, Cu55 30%, Cu57 7% |
| up | 221 | 2.27 | 0.00 | 10.4 | Ce62 25%, Ce58 12%, Ce60 7% |
| down | 220 | 0.00 | 1.00 | 5.2 | Cu55 30%, Cu54 29%, Cu57 7% |
| down | 221 | 2.26 | 0.00 | 10.5 | Ce64 20%, Ce60 19%, Ce62 7% |

VASP's potentials at the atoms were these, in eV.

```
       1 -80.8122       2 -80.9134       3 -80.9795       4 -81.0095       5 -78.2264
       6 -88.5173       7 -88.8661       8 -88.7757       9 -88.7531      10 -89.2187
      11 -89.2130      12 -88.6558      13 -88.8522      14 -88.9052      15 -88.7302
      16 -89.2883      17 -89.2602      18 -90.4402      19 -90.4744      20 -90.3562
      21 -90.5108      22 -89.8720      23 -89.6208      24 -89.3741      25 -89.9194
      26 -89.7286      27 -89.1819      28 -89.4099      29 -89.7109      30 -89.5404
      31 -89.3767      32 -89.5737      33 -89.3005      34 -89.6642      35 -89.6069
      36 -90.5346      37 -90.5033      38 -90.4180      39 -90.5473      40 -89.9463
      41 -89.6117      42 -89.5425      43 -89.8984      44 -89.5308      45 -89.3429
      46 -89.4156      47 -89.7503      48 -89.4882      49 -89.5543      50 -89.5637
      51 -89.5647      52 -89.6164      53 -89.4990      54 -70.9229      55 -70.9058
      56 -70.9404      57 -70.8529      58 -85.2875      59 -84.7441      60 -85.2967
      61 -85.0924      62 -85.4383      63 -85.1191      64 -85.2772      65 -85.3772
```

The point-charge model gives +0.183 eV for the images. Beyond 5.02 Å the 40 far atoms' potentials differ from the model's by −0.061 V, with a scatter of 0.064 V. So E_corr = 0.183 − (−1)(−0.061) = +0.122 eV.

E_defect − E_perfect = −773.4161 − (−772.2911) = −1.125 eV.

With the second sampling of k the same atoms gave this.

```
   1 F= -.77331645E+03 E0= -.77331645E+03  d E =-.352237E-14  mag=     0.0000
```

There the difference is −773.3165 − (−772.1946) = −1.122 eV. The error bar is √(0.003² + 0.064² + 0.019²), which is rounded to 0.07 eV.

Against the pure elements, with E_F = 0, E_f = −1.125 + (0.122) − (−2.857) + (−1)(4.117) = −2.26 ± 0.07 eV. It becomes −2.26 − (−4.15) = 1.89 eV when fixed by the rival phases.

##### Its transition levels

Its lowest states cross where E_F = (−2.26 − (−2.46))/1 = 0.20 eV, from 0 to −1.

#### The F-on-S antisite, on site S9

##### Charge +1

VASP printed this energy after each step of the relaxation, in eV, and then these last iterations.

```
   1 F= -.77267662E+03 E0= -.77267662E+03  d E =-.149677E-40  mag=     0.0000
   1 F= -.77359057E+03 E0= -.77359057E+03  d E =-.773591E+03  mag=    -0.0000
   2 F= -.77417574E+03 E0= -.77417574E+03  d E =-.774176E+03  mag=    -0.0000
   3 F= -.77414629E+03 E0= -.77414629E+03  d E =-.774146E+03  mag=     0.0000
   4 F= -.77433634E+03 E0= -.77433634E+03  d E =-.774336E+03  mag=    -0.0000
   5 F= -.77451745E+03 E0= -.77451745E+03  d E =-.774517E+03  mag=    -0.0000
   6 F= -.77454001E+03 E0= -.77454001E+03  d E =-.774540E+03  mag=    -0.0000
   7 F= -.77459842E+03 E0= -.77459842E+03  d E =-.774598E+03  mag=    -0.0000
   8 F= -.77459264E+03 E0= -.77459264E+03  d E =-.774593E+03  mag=    -0.0000
   9 F= -.77464509E+03 E0= -.77464509E+03  d E =-.774645E+03  mag=    -0.0000
  10 F= -.77462934E+03 E0= -.77462934E+03  d E =-.774629E+03  mag=    -0.0000
  11 F= -.77466130E+03 E0= -.77466130E+03  d E =-.774661E+03  mag=    -0.0000
  12 F= -.77462578E+03 E0= -.77462578E+03  d E =-.774626E+03  mag=     0.0000
  13 F= -.77467938E+03 E0= -.77467938E+03  d E =-.774679E+03  mag=    -0.0000
  14 F= -.77468670E+03 E0= -.77468670E+03  d E =-.774687E+03  mag=    -0.0000
  15 F= -.77468830E+03 E0= -.77468830E+03  d E =-.774688E+03  mag=    -0.0000
  16 F= -.77469163E+03 E0= -.77469163E+03  d E =-.774692E+03  mag=    -0.0000
  17 F= -.77469170E+03 E0= -.77469170E+03  d E =-.774692E+03  mag=    -0.0000
  18 F= -.77469534E+03 E0= -.77469534E+03  d E =-.774695E+03  mag=    -0.0000
  19 F= -.77469370E+03 E0= -.77469370E+03  d E =-.774694E+03  mag=    -0.0000
  20 F= -.77469669E+03 E0= -.77469669E+03  d E =-.774697E+03  mag=    -0.0000
  21 F= -.77469391E+03 E0= -.77469391E+03  d E =-.774694E+03  mag=    -0.0000
  22 F= -.77469768E+03 E0= -.77469768E+03  d E =-.774698E+03  mag=    -0.0000
  23 F= -.77469467E+03 E0= -.77469467E+03  d E =-.774695E+03  mag=    -0.0000
  24 F= -.77469684E+03 E0= -.77469684E+03  d E =-.774697E+03  mag=    -0.0000
  25 F= -.77469078E+03 E0= -.77469078E+03  d E =-.774691E+03  mag=    -0.0000
   1 F= -.77469281E+03 E0= -.77469281E+03  d E =-.591787E-27  mag=    -0.0000

       N       E                     dE             d eps       ncg     rms          rms(c)
DAV:   1    -0.774692796355E+03   -0.77469E+03   -0.37083E-04   536   0.528E-02    0.252E-02
DAV:   2    -0.774692804639E+03   -0.82840E-05   -0.99527E-05   504   0.498E-02    0.182E-02
DAV:   3    -0.774692810012E+03   -0.53722E-05   -0.53597E-05   480   0.248E-02
   1 F= -.77469281E+03 E0= -.77469281E+03  d E =-.591787E-27  mag=    -0.0000

  free  energy   TOTEN  =      -774.69281001 eV
  energy  without entropy=     -774.69281001  energy(sigma->0) =     -774.69281001
```

At this charge every ion could keep its nominal one. It started from the perfect crystal's positions, slightly shaken. In 27 steps F fell by 2.02 eV, E0 ended at −774.6928 eV, and the largest force ended at 0.135 eV/Å. The cell's moment is 0.00 μB, against 0.00 without the defect. The relaxation and the second sampling of k took 166 min of wall time on 16 CPU cores.

Its atoms are F 1 to 5, Si 6 to 17, S 18 to 52, Cu 53 to 56 and Ce 57 to 64. These are the relaxed atoms nearest to the defect, and any others that moved far, with the moments that VASP found in their spheres.

| Atom | From the defect (Å) | Offset x, y, z (Å) | Moved (Å) | Moment (μB) |
|---|---|---|---|---|
| F3 (the defect's) | 0.00 | 0.00 0.00 0.00 | 0.77 | 0.00 |
| Si16 | 1.60 | −1.45 −0.54 0.40 | 0.13 | 0.00 |
| F5 | 2.56 | −2.52 0.43 −0.23 | 0.12 | 0.00 |
| Cu54 | 2.57 | 1.90 1.59 0.68 | 0.60 | 0.00 |
| S36 | 2.97 | −1.56 −0.27 2.51 | 0.02 | 0.00 |
| S38 | 2.97 | −1.50 −2.55 −0.25 | 0.40 | 0.00 |
| S35 | 3.30 | −0.62 2.74 1.72 | 0.07 | 0.00 |
| S44 | 3.57 | −1.04 2.27 −2.55 | 0.07 | 0.00 |
| S32 | 3.58 | 2.59 −1.30 −2.11 | 0.34 | 0.00 |
| S39 | 3.59 | 2.10 1.01 2.74 | 0.18 | 0.01 |
| S24 | 3.79 | 2.04 3.09 −0.82 | 0.17 | 0.00 |
| S47 | 4.02 | −0.52 −0.85 −3.90 | 0.23 | 0.00 |
| Si6 | 4.16 | 0.34 3.69 −1.90 | 0.05 | 0.00 |
| S40 | 4.17 | 2.57 −2.36 2.29 | 0.06 | 0.00 |
| Ce57 | 4.26 | 0.47 −3.34 −2.60 | 0.62 | 0.99 |

VASP's levels round the last filled one were these, in eV.

```
 spin component 1
 k-point     1 :       0.2300   -0.2720    0.2500
  band No.  band energies     occupation
    211       3.8553      1.00000
    212       3.8963      1.00000
    213       3.9375      1.00000
    214       3.9721      1.00000
    215       4.0020      1.00000
    216       4.0439      1.00000
    217       6.2335      0.00000
    218       6.3729      0.00000
    219       6.4228      0.00000
    220       6.5074      0.00000
    221       6.5886      0.00000
    222       6.6883      0.00000
 spin component 2
 k-point     1 :       0.2300   -0.2720    0.2500
  band No.  band energies     occupation
    211       3.8556      1.00000
    212       3.8961      1.00000
    213       3.9378      1.00000
    214       3.9701      1.00000
    215       4.0012      1.00000
    216       4.0426      1.00000
    217       6.2742      0.00000
    218       6.3673      0.00000
    219       6.4133      0.00000
    220       6.5054      0.00000
    221       6.5860      0.00000
    222       6.6805      0.00000
```

The mean potential at the atoms differs from the perfect cell's so that +0.109 eV is added to each, and the perfect cell's highest filled level, 4.086 eV, is taken away. The shares are from VASP's projections on the atoms.

| Spin | Band | Level (eV) | Filling | Atoms spanned | Largest shares |
|---|---|---|---|---|---|
| up | 216 | 0.07 | 1.00 | 3.8 | Cu55 47%, Cu56 17%, Cu53 6% |
| up | 217 | 2.26 | 0.00 | 13 | Ce57 18%, Ce62 13%, Ce58 10% |
| down | 216 | 0.07 | 1.00 | 3.9 | Cu55 46%, Cu56 17%, Cu53 6% |
| down | 217 | 2.30 | 0.00 | 16.6 | Ce59 14%, Ce63 11%, Ce60 8% |

VASP's potentials at the atoms were these, in eV.

```
       1 -81.0530       2 -81.0121       3 -81.6300       4 -80.9966       5 -81.4586
       6 -88.8157       7 -88.8475       8 -88.8858       9 -88.7972      10 -89.2602
      11 -89.3749      12 -88.8590      13 -89.0643      14 -88.9770      15 -88.7886
      16 -90.1000      17 -89.2931      18 -90.5851      19 -90.4994      20 -90.6621
      21 -90.5048      22 -89.9657      23 -89.6587      24 -89.7887      25 -89.8921
      26 -89.7109      27 -89.4432      28 -89.5060      29 -89.7492      30 -89.5771
      31 -89.5996      32 -89.6109      33 -89.5896      34 -89.6655      35 -90.5704
      36 -90.7385      37 -90.5459      38 -90.8229      39 -90.2442      40 -89.6516
      41 -89.6458      42 -89.9940      43 -89.9024      44 -89.4681      45 -89.4516
      46 -89.7602      47 -89.4926      48 -89.8598      49 -89.6214      50 -89.6343
      51 -89.6190      52 -89.7255      53 -70.9931      54 -71.1463      55 -70.9062
      56 -70.9317      57 -85.3410      58 -85.2352      59 -85.4710      60 -85.4567
      61 -85.4818      62 -85.3556      63 -85.3062      64 -85.3931
```

The point-charge model gives +0.183 eV for the images. Beyond 5.02 Å the 43 far atoms' potentials differ from the model's by +0.131 V, with a scatter of 0.073 V. So E_corr = 0.183 − (+1)(0.131) = +0.053 eV.

E_defect − E_perfect = −774.6928 − (−772.2911) = −2.402 eV.

With the second sampling of k the same atoms gave this.

```
   1 F= -.77452181E+03 E0= -.77452181E+03  d E =-.476596E-33  mag=    -0.0000
```

There the difference is −774.5218 − (−772.1946) = −2.327 eV. The error bar is √(0.075² + 0.073² + 0.011²), which is rounded to 0.11 eV.

Against the pure elements, with E_F = 0, E_f = −2.402 + (0.053) + (−7.878) − (−2.857) + (+1)(4.117) = −3.25 ± 0.11 eV. It becomes −3.25 + (−0.91) − (−4.15) = −0.01 eV when fixed by the rival phases.

##### Charge 0

VASP printed this energy after each step of the relaxation, in eV, and then these last iterations.

```
   1 F= -.76766881E+03 E0= -.76766881E+03  d E =-.134462E-05  mag=     1.0000
   1 F= -.76826615E+03 E0= -.76826615E+03  d E =-.768266E+03  mag=     1.0000
   2 F= -.76834703E+03 E0= -.76834703E+03  d E =-.768347E+03  mag=     1.0000
   3 F= -.76835953E+03 E0= -.76835953E+03  d E =-.768360E+03  mag=     1.0000
   4 F= -.76842161E+03 E0= -.76842161E+03  d E =-.768422E+03  mag=     1.0000
   5 F= -.76843601E+03 E0= -.76843601E+03  d E =-.768436E+03  mag=     1.0000
   6 F= -.76847343E+03 E0= -.76847343E+03  d E =-.768473E+03  mag=     1.0000
   7 F= -.76847128E+03 E0= -.76847128E+03  d E =-.768471E+03  mag=     1.0000
   8 F= -.76849431E+03 E0= -.76849430E+03  d E =-.768494E+03  mag=     1.0000
   9 F= -.76847607E+03 E0= -.76847607E+03  d E =-.768476E+03  mag=     1.0000
  10 F= -.76851535E+03 E0= -.76851535E+03  d E =-.768515E+03  mag=     1.0000
  11 F= -.76850009E+03 E0= -.76850009E+03  d E =-.768500E+03  mag=     1.0000
  12 F= -.76852353E+03 E0= -.76852353E+03  d E =-.768524E+03  mag=     1.0000
  13 F= -.76849276E+03 E0= -.76849276E+03  d E =-.768493E+03  mag=     1.0000
  14 F= -.76853255E+03 E0= -.76853255E+03  d E =-.768533E+03  mag=     1.0000
  15 F= -.76852731E+03 E0= -.76852731E+03  d E =-.768527E+03  mag=     1.0000
  16 F= -.76853028E+03 E0= -.76853028E+03  d E =-.768530E+03  mag=     1.0000
  17 F= -.76851771E+03 E0= -.76851771E+03  d E =-.768518E+03  mag=     1.0000
  18 F= -.76852796E+03 E0= -.76852796E+03  d E =-.768528E+03  mag=     1.0000
  19 F= -.76850626E+03 E0= -.76850626E+03  d E =-.768506E+03  mag=     1.0000
  20 F= -.76853472E+03 E0= -.76853472E+03  d E =-.768535E+03  mag=     1.0000
  21 F= -.76851779E+03 E0= -.76851779E+03  d E =-.768518E+03  mag=     1.0000
   1 F= -.76851975E+03 E0= -.76851975E+03  d E =-.501985E-06  mag=     1.0000
   1 F= -.76853613E+03 E0= -.76853613E+03  d E =-.176028E-06  mag=     1.0000

       N       E                     dE             d eps       ncg     rms          rms(c)
DAV:   1    -0.768536081210E+03   -0.76854E+03   -0.95247E-04   528   0.159E-01    0.370E-02
DAV:   2    -0.768536113017E+03   -0.31807E-04   -0.36697E-04   480   0.926E-02    0.267E-02
DAV:   3    -0.768536133391E+03   -0.20374E-04   -0.20487E-04   480   0.631E-02
   1 F= -.76853613E+03 E0= -.76853613E+03  d E =-.176028E-06  mag=     1.0000

  free  energy   TOTEN  =      -768.53613339 eV
  energy  without entropy=     -768.53613321  energy(sigma->0) =     -768.53613330
```

It started from PET-OMat's structure, with the bonds round one or two ions bent to hold the extra charge, slightly shaken. In 24 steps F fell by 0.87 eV, E0 ended at −768.5361 eV, and the largest force ended at 0.109 eV/Å. The cell's moment is 1.00 μB, against 0.00 without the defect. The relaxation and the second sampling of k took 207 min of wall time on 16 CPU cores.

Its atoms are F 1 to 5, Si 6 to 17, S 18 to 52, Cu 53 to 56 and Ce 57 to 64. These are the relaxed atoms nearest to the defect, and any others that moved far, with the moments that VASP found in their spheres.

| Atom | From the defect (Å) | Offset x, y, z (Å) | Moved (Å) | Moment (μB) |
|---|---|---|---|---|
| F3 (the defect's) | 0.00 | 0.00 0.00 0.00 | 0.79 | 0.00 |
| Si16 | 1.60 | −1.42 −0.58 0.43 | 0.11 | 0.01 |
| F5 | 2.55 | −2.52 0.39 −0.18 | 0.08 | 0.00 |
| Cu54 | 2.63 | 1.46 1.98 0.93 | 0.86 | 0.00 |
| S36 | 2.96 | −1.51 −0.29 2.53 | 0.02 | 0.00 |
| S38 | 2.97 | −1.44 −2.58 −0.22 | 0.40 | 0.00 |
| S35 | 3.30 | −0.60 2.72 1.77 | 0.06 | 0.00 |
| S44 | 3.56 | −1.02 2.27 −2.54 | 0.07 | 0.00 |
| S32 | 3.61 | 2.64 −1.32 −2.09 | 0.34 | 0.00 |
| S39 | 3.66 | 2.16 1.01 2.77 | 0.18 | 0.01 |
| S24 | 3.69 | 2.08 2.92 −0.88 | 0.33 | 0.00 |
| S47 | 4.02 | −0.49 −0.88 −3.89 | 0.23 | 0.00 |
| Si6 | 4.14 | 0.39 3.66 −1.89 | 0.07 | 0.01 |
| S40 | 4.22 | 2.60 −2.38 2.31 | 0.08 | 0.01 |
| Ce57 | 4.27 | 0.51 −3.37 −2.57 | 0.63 | 1.08 |

These pairs are much closer than any of their kind in the perfect crystal: Cu–Si at 2.70 Å.

VASP's levels round the last filled one were these, in eV.

```
 spin component 1
 k-point     1 :       0.2300   -0.2720    0.2500
  band No.  band energies     occupation
    212       3.8760      1.00000
    213       3.9278      1.00000
    214       3.9488      1.00000
    215       3.9881      1.00000
    216       4.0411      1.00000
    217       6.1353      1.00000
    218       6.3365      0.00000
    219       6.3716      0.00000
    220       6.4684      0.00000
    221       6.5579      0.00000
    222       6.6490      0.00000
    223       6.7443      0.00000
 spin component 2
 k-point     1 :       0.2300   -0.2720    0.2500
  band No.  band energies     occupation
    211       3.8216      1.00000
    212       3.8819      1.00000
    213       3.9324      1.00000
    214       3.9525      1.00000
    215       3.9900      1.00000
    216       4.0477      1.00000
    217       6.2684      0.00000
    218       6.3687      0.00000
    219       6.4173      0.00000
    220       6.5238      0.00000
    221       6.6251      0.00000
    222       6.6994      0.00000
```

The mean potential at the atoms differs from the perfect cell's so that +0.109 eV is added to each, and the perfect cell's highest filled level, 4.086 eV, is taken away. The shares are from VASP's projections on the atoms.

| Spin | Band | Level (eV) | Filling | Atoms spanned | Largest shares |
|---|---|---|---|---|---|
| up | 217 | 2.16 | 1.00 | 13.2 | Ce57 18%, Ce62 13%, Ce58 10% |
| up | 218 | 2.36 | 0.00 | 11.1 | Ce57 24%, Ce60 11%, Ce58 9% |
| down | 216 | 0.07 | 1.00 | 3.6 | Cu55 49%, Cu56 18%, S25 5% |
| down | 217 | 2.29 | 0.00 | 13.8 | Ce60 16%, Ce59 15%, Ce63 10% |

The orbital that holds the electron, or part of it, spans 13.2 atoms and lies near the conduction band's edge, so the electron has gone to the band. From this start the defect doesn't localise that carrier, so this isn't counted as a charge state of its own. The carrier is taken as free, which leaves out any weaker binding.

##### Its transition levels

Only charge +1 counts as a state of its own, so no level is found.

### All the formation energies

| Defect | Charge | fixed by the rival phases (eV) | Error bar (eV) |
|---|---|---|---|
| Ce vacancy | −2 | 4.11 | 0.18 |
| Ce vacancy | −3 | 4.93 | 0.25 |
| Ce interstitial | +3 | 0.56 | 0.29 |
| Ce interstitial | +2 | 1.81 | 0.16 |
| Ce interstitial | +1 | 3.38 | 0.11 |
| Ce interstitial | 0 | 5.03 | 0.03 |
| Ce interstitial | −1 | 7.00 | 0.13 |
| Ce-on-Cu antisite | +2 | 0.23 | 0.16 |
| Ce-on-Cu antisite | +1 | 1.67 | 0.07 |
| Ce-on-Si antisite | −1 | 1.94 | 0.08 |
| Cu vacancy | 0 | 1.32 | 0.05 |
| Cu vacancy | −1 | 1.12 | 0.05 |
| Cu interstitial | +1 | −0.17 | 0.05 |
| Cu-on-Ce antisite | −1 | 2.22 | 0.09 |
| Cu-on-Ce antisite | −2 | 3.17 | 0.17 |
| Cu-on-Si antisite | −1 | 3.33 | 0.08 |
| Cu-on-Si antisite | −2 | 3.90 | 0.13 |
| Cu-on-Si antisite | −3 | 5.13 | 0.23 |
| Si vacancy | −2 | 5.67 | 0.18 |
| Si vacancy | −3 | 6.87 | 0.28 |
| Si vacancy | −4 | 8.40 | 0.40 |
| Si interstitial | +2 | 1.43 | 0.21 |
| Si-on-Ce antisite | +1 | 1.68 | 0.15 |
| Si-on-Ce antisite | 0 | 2.10 | 0.03 |
| Si-on-Ce antisite | −1 | 2.44 | 0.08 |
| Si-on-Cu antisite | +3 | 0.87 | 0.37 |
| Si-on-Cu antisite | +2 | 1.16 | 0.16 |
| Si-on-Cu antisite | +1 | 2.20 | 0.06 |
| Si-on-Cu antisite | 0 | 2.85 | 0.03 |
| S vacancy | 0 | 0.69 | 0.05 |
| S interstitial | 0 | 1.68 | 0.03 |
| S interstitial | −2 | 3.99 | 0.17 |
| S-on-F antisite | −1 | 1.02 | 0.07 |
| F vacancy | +1 | 0.71 | 0.05 |
| F vacancy | 0 | 1.12 | 0.04 |
| F vacancy | −1 | 1.90 | 0.07 |
| F interstitial | 0 | 1.69 | 0.01 |
| F interstitial | −1 | 1.89 | 0.07 |
| F-on-S antisite | +1 | −0.01 | 0.11 |

These are for a Fermi level at the valence band's top, and each grows by its charge times the Fermi level.

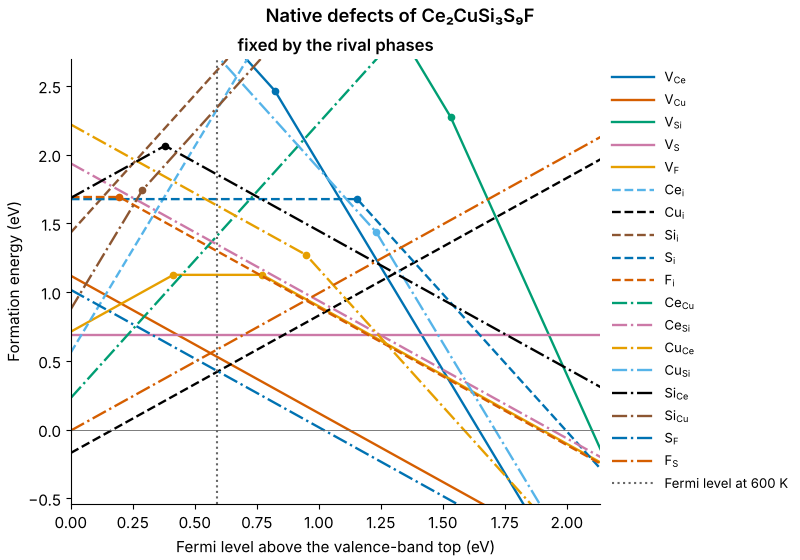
Each defect's formation energy against the Fermi level, in the lowest of the charge states that gave an energy, at the chemical potentials that the neighbouring phases fix. A line's slope is the charge, and a dot is a transition level. Vacancies (V) are solid, interstitials (i) dashed and antisites dash-dotted. The dotted line is the Fermi level at which the undoped crystal is neutral at 600 K. Lines above 2.7 eV or below −0.5 eV are cut off.

| Defect | Transition levels (eV above the valence band's top) |
|---|---|
| Ce vacancy | (−2/−3) at 0.82 ± 0.31 (doubtful: partly filled orbitals at −2) |
| Ce interstitial | (+3/+2) at 1.25 ± 0.32; (+2/+1) at 1.58 ± 0.19; (+1/0) at 1.65 ± 0.11; (0/−1) at 1.97 ± 0.12 |
| Ce-on-Cu antisite | (+2/+1) at 1.44 ± 0.16 |
| Ce-on-Si antisite | −1 throughout, of the charges tried |
| Cu vacancy | −1 throughout, of the charges tried |
| Cu interstitial | +1 throughout, of the charges tried |
| Cu-on-Ce antisite | (−1/−2) at 0.95 ± 0.19 |
| Cu-on-Si antisite | (−1/−2) at 0.56 ± 0.15; (−2/−3) at 1.23 ± 0.26 |
| Si vacancy | (−2/−3) at 1.20 ± 0.31; (−3/−4) at 1.53 ± 0.48 |
| Si interstitial | +2 throughout, of the charges tried |
| Si-on-Ce antisite | (+1/−1) at 0.38 ± 0.10 |
| Si-on-Cu antisite | (+3/+2) at 0.29 ± 0.40; (+2/0) at 0.84 ± 0.08 |
| S vacancy | 0 throughout, of the charges tried |
| S interstitial | (0/−2) at 1.16 ± 0.08 |
| S-on-F antisite | −1 throughout, of the charges tried |
| F vacancy | (+1/0) at 0.41 ± 0.06; (0/−1) at 0.77 ± 0.04 |
| F interstitial | (0/−1) at 0.20 ± 0.07 |
| F-on-S antisite | +1 throughout, of the charges tried |

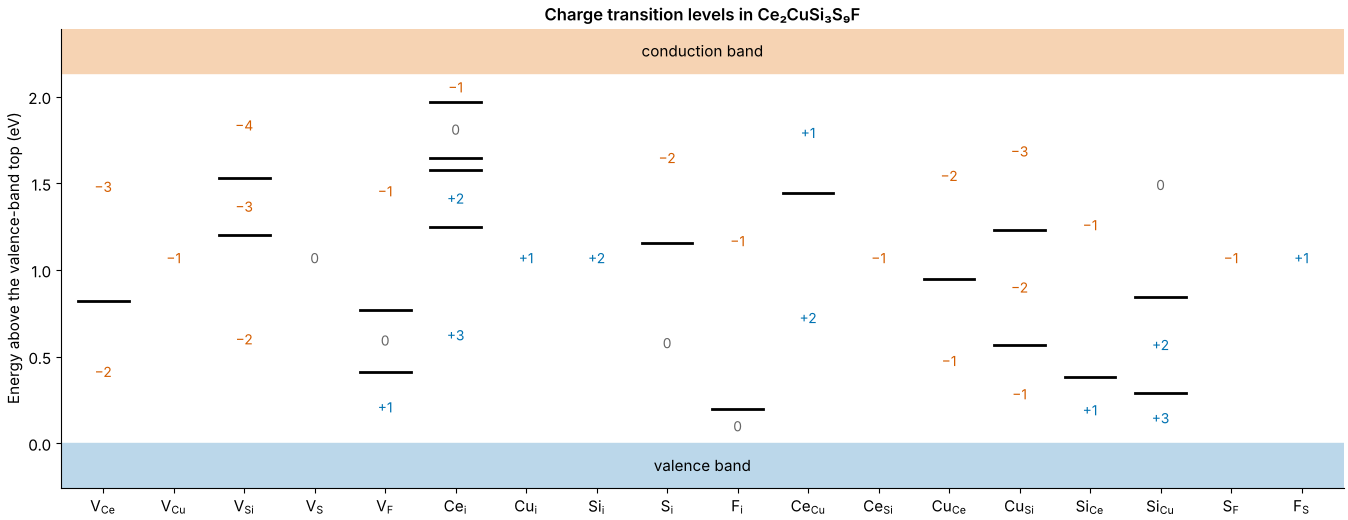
Each defect's transition levels in the gap, as black bars, with the charge that it takes for a Fermi level between them. Only some charges were tried, so a level can be missing, most of all for a dear defect. A defect without a bar keeps one of those charges across the gap, and a range too narrow for a label has none.

### Disorder that keeps the composition

A set of defects that changes neither the composition nor the charge has an energy that depends on no chemical potential or band edge. Its members are far apart, and take the cheapest of their calculated charges that cancel, one for each kind. Where a charge gave no energy, that can force unlikely ones, and the sum is only an upper bound. In its error bar their changes with k add with their signs.

| Set | Defects | Their E_f against the pure elements (eV) | Sum (eV) | For each defect (eV) |
|---|---|---|---|---|
| Cu Frenkel pair | Cu vacancy at −1, Cu interstitial at +1 | (1.09) + (−0.15) | 0.95 ± 0.08 | 0.47 |
| S–F exchange | S-on-F antisite at −1, F-on-S antisite at +1 | (4.26) + (−3.25) | 1.01 ± 0.14 | 0.50 |
| S Frenkel pair | S vacancy at 0, S interstitial at 0 | (1.60) + (0.77) | 2.37 ± 0.03 | 1.18 |
| F Frenkel pair | F vacancy at +1, F interstitial at −1 | (4.86) + (−2.26) | 2.60 ± 0.09 | 1.30 |
| Ce–Cu exchange | Ce-on-Cu antisite at +2, Cu-on-Ce antisite at −2 | (−6.36) + (9.76) | 3.40 ± 0.23 | 1.70 |
| Ce–Si exchange | Ce-on-Si antisite at −1, Si-on-Ce antisite at +1 | (−4.45) + (8.07) | 3.62 ± 0.17 | 1.81 |
| Cu–Si exchange | Cu-on-Si antisite at −2, Si-on-Cu antisite at +2 | (4.10) + (0.96) | 5.06 ± 0.21 | 2.53 |
| Ce Frenkel pair | Ce vacancy at −3, Ce interstitial at +3 | (11.50) + (−6.01) | 5.49 ± 0.38 | 2.75 |
| Si Frenkel pair | Si vacancy at −2, Si interstitial at +2 | (5.85) + (1.25) | 7.10 ± 0.30 | 3.55 |

### A larger supercell

The error bars leave out the supercell's size, so the leading defects were relaxed again in 96 atoms, a cell with edges of 13.07, 13.58 and 14.46 Å. Only the directions in which it grew are tested. Each started from the smaller cell's displacements, with the k-point (0.230, 0.270, −0.250).

The perfect supercell's runs took 107 min of wall time on 60 CPU cores. VASP's last iterations for it, and its energy in eV, were these.

```
       N       E                     dE             d eps       ncg     rms          rms(c)
DAV:   1    -0.115842163573E+04   -0.11584E+04   -0.37412E-04   810   0.986E-02    0.140E-02
DAV:   2    -0.115842165223E+04   -0.16499E-04   -0.16507E-04   780   0.457E-02    0.202E-02
DAV:   3    -0.115842165948E+04   -0.72511E-05   -0.76414E-05   735   0.330E-02
   1 F= -.11584217E+04 E0= -.11584217E+04  d E =-.823125E-20  mag=     0.0000

  free  energy   TOTEN  =     -1158.42165948 eV
  energy  without entropy=    -1158.42165948  energy(sigma->0) =    -1158.42165948
```

It printed this electrostatic potential at each atom, as an electron's energy in eV. Its atoms are F 1 to 6, Si 7 to 24, S 25 to 78, Cu 79 to 84 and Ce 85 to 96.

```
       1 -80.9509       2 -80.9645       3 -80.9604       4 -80.9655       5 -80.9636
       6 -80.9670       7 -88.7082       8 -88.8592       9 -88.8475      10 -88.7169
      11 -89.2432      12 -89.2312      13 -88.7087      14 -88.8428      15 -88.8554
      16 -88.7190      17 -89.2437      18 -89.2425      19 -88.7053      20 -88.8651
      21 -88.8551      22 -88.7048      23 -89.2464      24 -89.2394      25 -90.4957
      26 -90.4735      27 -90.4564      28 -90.5143      29 -89.9032      30 -89.5845
      31 -89.5759      32 -89.9029      33 -89.7204      34 -89.3838      35 -89.3929
      36 -89.7129      37 -89.5444      38 -89.5296      39 -89.5466      40 -89.5387
      41 -89.6091      42 -89.6126      43 -90.5150      44 -90.4736      45 -90.4651
      46 -90.4998      47 -89.9101      48 -89.5893      49 -89.5739      50 -89.8978
      51 -89.6919      52 -89.3758      53 -89.3717      54 -89.7032      55 -89.5338
      56 -89.5232      57 -89.5190      58 -89.5459      59 -89.6093      60 -89.5931
      61 -90.5132      62 -90.4783      63 -90.4688      64 -90.5205      65 -89.8970
      66 -89.5668      67 -89.5799      68 -89.9019      69 -89.7151      70 -89.3785
      71 -89.3839      72 -89.7236      73 -89.5241      74 -89.5108      75 -89.5551
      76 -89.5337      77 -89.6109      78 -89.6120      79 -70.8949      80 -70.8843
      81 -70.8929      82 -70.8859      83 -70.8778      84 -70.8858      85 -85.3504
      86 -85.2530      87 -85.2549      88 -85.4054      89 -85.3641      90 -85.2655
      91 -85.2669      92 -85.3651      93 -85.3515      94 -85.2579      95 -85.2707
      96 -85.3756
```

#### The Cu interstitial at +1

VASP's energies, step by step, were these.

```
   1 F= -.11733371E+04 E0= -.11733371E+04  d E =-.125308E-12  mag=    -0.0000
   1 F= -.11731961E+04 E0= -.11731961E+04  d E =-.117320E+04  mag=     0.0000
   2 F= -.11734449E+04 E0= -.11734449E+04  d E =-.117344E+04  mag=     0.0000
   3 F= -.11732870E+04 E0= -.11732870E+04  d E =-.117329E+04  mag=     0.0000
   4 F= -.11734631E+04 E0= -.11734631E+04  d E =-.117346E+04  mag=     0.0000
   5 F= -.11734402E+04 E0= -.11734402E+04  d E =-.117344E+04  mag=     0.0000
   6 F= -.11734791E+04 E0= -.11734791E+04  d E =-.117348E+04  mag=     0.0000
   7 F= -.11734518E+04 E0= -.11734518E+04  d E =-.117345E+04  mag=    -0.0000
   8 F= -.11734839E+04 E0= -.11734839E+04  d E =-.117348E+04  mag=     0.0000
   9 F= -.11734758E+04 E0= -.11734758E+04  d E =-.117348E+04  mag=     0.0000
  10 F= -.11734862E+04 E0= -.11734862E+04  d E =-.117349E+04  mag=     0.0000
  11 F= -.11734805E+04 E0= -.11734805E+04  d E =-.117348E+04  mag=     0.0000
  12 F= -.11734874E+04 E0= -.11734874E+04  d E =-.117349E+04  mag=     0.0000
  13 F= -.11734817E+04 E0= -.11734817E+04  d E =-.117348E+04  mag=     0.0000
  14 F= -.11734888E+04 E0= -.11734888E+04  d E =-.117349E+04  mag=     0.0000
  15 F= -.11734789E+04 E0= -.11734789E+04  d E =-.117348E+04  mag=     0.0000
   1 F= -.11734823E+04 E0= -.11734823E+04  d E =-.184151E-44  mag=     0.0000

  free  energy   TOTEN  =     -1173.48227181 eV
  energy  without entropy=    -1173.48227181  energy(sigma->0) =    -1173.48227181
```

Its potentials at the atoms were these. Its atoms are F 1 to 6, Si 7 to 24, S 25 to 78, Cu 79 to 85 and Ce 86 to 97.

```
       1 -80.9504       2 -80.8221       3 -80.8048       4 -80.8628       5 -81.0097
       6 -80.8507       7 -88.6330       8 -88.7408       9 -88.7621      10 -88.6275
      11 -89.1313      12 -89.1942      13 -88.8699      14 -88.7361      15 -88.7649
      16 -88.5899      17 -89.1260      18 -89.1000      19 -88.5971      20 -88.8594
      21 -88.7701      22 -88.5883      23 -89.1458      24 -89.4059      25 -90.4518
      26 -90.3596      27 -90.3518      28 -90.4079      29 -89.8413      30 -89.4627
      31 -89.4856      32 -89.7854      33 -89.6441      34 -89.3049      35 -89.2805
      36 -89.5929      37 -89.5375      38 -89.4508      39 -89.4147      40 -89.5098
      41 -89.4774      42 -90.2282      43 -90.3908      44 -90.3742      45 -90.4899
      46 -90.3949      47 -89.7910      48 -89.4689      49 -90.3330      50 -89.7780
      51 -89.5896      52 -89.3132      53 -89.2661      54 -89.6586      55 -89.4016
      56 -89.5562      57 -89.4287      58 -89.4927      59 -89.5074      60 -89.5406
      61 -90.4771      62 -90.3818      63 -90.5044      64 -90.4888      65 -89.7742
      66 -89.4593      67 -89.4625      68 -90.0771      69 -89.7027      70 -89.3704
      71 -89.2810      72 -89.6322      73 -89.4103      74 -89.3997      75 -89.4779
      76 -89.4239      77 -89.5181      78 -89.4824      79 -70.7521      80 -70.7521
      81 -71.1974      82 -70.9530      83 -70.7693      84 -70.7686      85 -71.5400
      86 -85.2056      87 -85.2017      88 -85.1395      89 -85.3699      90 -85.2555
      91 -85.2296      92 -85.1361      93 -85.2662      94 -85.3035      95 -85.2214
      96 -85.1374      97 -85.2832
```

The difference from the perfect cell is −1173.4823 − (−1158.4217) = −15.061 eV, and E_corr = 0.161 − (+1)(−0.056) = +0.217 eV. So the formation energy changes by (−14.844) − (−14.796) = −0.05 eV. The relaxation took 128 min of wall time on 60 CPU cores.

#### The S-on-F antisite at −1

VASP's energies, step by step, were these.

```
   1 F= -.11546376E+04 E0= -.11546376E+04  d E =-.132791E-17  mag=    -0.0000
   1 F= -.11539936E+04 E0= -.11539936E+04  d E =-.115399E+04  mag=     0.0000
   2 F= -.11549830E+04 E0= -.11549830E+04  d E =-.115498E+04  mag=     0.0000
   3 F= -.11547399E+04 E0= -.11547399E+04  d E =-.115474E+04  mag=    -0.0000
   4 F= -.11550404E+04 E0= -.11550404E+04  d E =-.115504E+04  mag=    -0.0000
   5 F= -.11548436E+04 E0= -.11548436E+04  d E =-.115484E+04  mag=     0.0000
   6 F= -.11550380E+04 E0= -.11550380E+04  d E =-.115504E+04  mag=    -0.0000
   7 F= -.11550034E+04 E0= -.11550034E+04  d E =-.115500E+04  mag=    -0.0000
   8 F= -.11550575E+04 E0= -.11550575E+04  d E =-.115506E+04  mag=    -0.0000
   9 F= -.11550512E+04 E0= -.11550512E+04  d E =-.115505E+04  mag=    -0.0000
  10 F= -.11550705E+04 E0= -.11550705E+04  d E =-.115507E+04  mag=    -0.0000
  11 F= -.11550588E+04 E0= -.11550588E+04  d E =-.115506E+04  mag=    -0.0000
  12 F= -.11550795E+04 E0= -.11550795E+04  d E =-.115508E+04  mag=    -0.0000
  13 F= -.11550672E+04 E0= -.11550672E+04  d E =-.115507E+04  mag=    -0.0000
  14 F= -.11550853E+04 E0= -.11550853E+04  d E =-.115509E+04  mag=    -0.0000
  15 F= -.11550728E+04 E0= -.11550728E+04  d E =-.115507E+04  mag=     0.0000
  16 F= -.11550862E+04 E0= -.11550862E+04  d E =-.115509E+04  mag=    -0.0000
  17 F= -.11550760E+04 E0= -.11550760E+04  d E =-.115508E+04  mag=     0.0000
  18 F= -.11550863E+04 E0= -.11550863E+04  d E =-.115509E+04  mag=     0.0000
  19 F= -.11550786E+04 E0= -.11550786E+04  d E =-.115508E+04  mag=    -0.0000
  20 F= -.11550875E+04 E0= -.11550875E+04  d E =-.115509E+04  mag=    -0.0000
  21 F= -.11550800E+04 E0= -.11550800E+04  d E =-.115508E+04  mag=    -0.0000
   1 F= -.11550828E+04 E0= -.11550828E+04  d E =-.102338E-17  mag=    -0.0000

  free  energy   TOTEN  =     -1155.08280913 eV
  energy  without entropy=    -1155.08280913  energy(sigma->0) =    -1155.08280913
```

Its potentials at the atoms were these. Its atoms are F 1 to 5, Si 6 to 23, S 24 to 78, Cu 79 to 84 and Ce 85 to 96.

```
       1 -80.9741       2 -80.9274       3 -80.9524       4 -80.8959       5 -80.9613
       6 -88.6601       7 -88.7697       8 -88.7438       9 -88.6861      10 -89.2289
      11 -88.5245      12 -88.5936      13 -88.8713      14 -88.7793      15 -88.5985
      16 -89.2422      17 -89.2118      18 -88.6809      19 -88.7681      20 -88.8256
      21 -88.6988      22 -89.2428      23 -89.1797      24 -88.8095      25 -90.3046
      26 -90.4724      27 -90.4691      28 -90.4433      29 -89.8811      30 -89.5731
      31 -89.5525      32 -89.8218      33 -89.6526      34 -89.2971      35 -89.3528
      36 -89.6388      37 -89.4676      38 -89.4303      39 -89.4727      40 -89.4510
      41 -89.5781      42 -89.4424      43 -90.4498      44 -90.4735      45 -90.3849
      46 -90.5058      47 -89.8305      48 -89.3136      49 -89.4819      50 -89.8988
      51 -89.7524      52 -89.2951      53 -89.2888      54 -89.5788      55 -89.4360
      56 -89.4516      57 -89.5074      58 -89.4882      59 -89.6138      60 -89.3387
      61 -90.4547      62 -90.4505      63 -90.2089      64 -90.4023      65 -89.8618
      66 -89.5750      67 -89.5596      68 -89.7787      69 -89.6615      70 -89.3177
      71 -89.3275      72 -89.6820      73 -89.5772      74 -89.5087      75 -89.4932
      76 -89.4907      77 -89.5956      78 -89.5883      79 -70.8822      80 -70.8805
      81 -70.6105      82 -70.8885      83 -70.7879      84 -70.8485      85 -85.3803
      86 -85.2069      87 -85.1656      88 -85.2783      89 -85.2003      90 -85.1857
      91 -85.3497      92 -85.2637      93 -85.3511      94 -85.2249      95 -85.2134
      96 -85.3560
```

The difference from the perfect cell is −1155.0828 − (−1158.4217) = 3.339 eV, and E_corr = 0.161 − (−1)(−0.095) = +0.066 eV. So the formation energy changes by (3.405) − (3.357) = +0.05 eV. The relaxation took 106 min of wall time on 60 CPU cores.

The tables and diagrams keep the smaller cell's energies, so that all the defects are treated alike.

### Equilibrium

A charge state's concentration is its sites per cm³ times exp(−E_f/kT), held below the number of sites, which a defect's charges share, and the Fermi level is where all charges cancel. Different defects don't compete for a site. Only the chosen site and its equivalents are counted. The entropy of vibrations and of spins is left out, as are clusters of defects. Free carriers follow Boltzmann's statistics in one parabolic valley, whose mass comes from the curvatures along x, y and z at the band's very edge. Those are taken from the calculation that relaxed the crystal with no Hubbard term and parallel spins. In a band this undercounts the states, and so the carriers, if there are several valleys, other bands near the edge, or a heavy direction between the axes. No curvature was calculated for the band that holds the holes here, so they take the free electron's mass. For electrons the inverse masses along x, y and z are 0.115, 0.021 and 0.042, so the mass is (1² × 8.70 × 47.62 × 23.81)^(1/3) = 21.44, where the first factor is the edge's degeneracy. A band then offers 2(2πmkT/h²)^(3/2) states, which at 600 K is 7.1×10¹⁹ cm⁻³ for holes and 7.0×10²¹ cm⁻³ for electrons. The temperatures are chosen to show the trend, and aren't a recipe for growth. The crystal may not survive the higher ones.

#### fixed by the rival phases

|  | 450 K | 600 K | 750 K | 900 K | E_f at 600 K (eV) |
|---|---|---|---|---|---|
| Fermi level (eV) | 0.59 | 0.59 | 0.59 | 0.59 |  |
| Cu interstitial at +1 (cm⁻³) | 5.3×10¹⁶ | 8.2×10¹⁷ | 4.3×10¹⁸ | 1.3×10¹⁹ | 0.42 |
| S-on-F antisite at −1 (cm⁻³) | 5.0×10¹⁶ | 7.5×10¹⁷ | 3.8×10¹⁸ | 1.1×10¹⁹ | 0.43 |
| Cu vacancy at −1 (cm⁻³) | 3.6×10¹⁵ | 1.0×10¹⁷ | 7.8×10¹⁷ | 3.0×10¹⁸ | 0.53 |
| F-on-S antisite at +1 (cm⁻³) | 8.0×10¹⁴ | 3.6×10¹⁶ | 3.5×10¹⁷ | 1.6×10¹⁸ | 0.58 |
| S vacancy at 0 (cm⁻³) | 5.3×10¹³ | 4.5×10¹⁵ | 6.5×10¹⁶ | 3.9×10¹⁷ | 0.69 |
| F vacancy at 0 (cm⁻³) | 7.1×10⁸ | 1.0×10¹² | 7.7×10¹³ | 1.4×10¹⁵ | 1.12 |
| F interstitial at −1 (cm⁻³) | 8.8×10⁶ | 3.6×10¹⁰ | 5.4×10¹² | 1.5×10¹⁴ | 1.30 |
| F vacancy at +1 (cm⁻³) | 7.1×10⁶ | 3.2×10¹⁰ | 5.1×10¹² | 1.5×10¹⁴ | 1.30 |
| F vacancy at −1 (cm⁻³) | 7.0×10⁶ | 3.1×10¹⁰ | 4.7×10¹² | 1.3×10¹⁴ | 1.31 |
| Cu vacancy at 0 (cm⁻³) | 4.6×10⁶ | 2.3×10¹⁰ | 3.8×10¹² | 1.1×10¹⁴ | 1.32 |
| Ce-on-Si antisite at −1 (cm⁻³) | 2.5×10⁶ | 1.4×10¹⁰ | 2.5×10¹² | 8.1×10¹³ | 1.34 |
| Ce-on-Cu antisite at +2 (cm⁻³) | 4.1×10⁵ | 3.9×10⁹ | 9.5×10¹¹ | 3.7×10¹³ | 1.41 |
| Cu-on-Ce antisite at −1 (cm⁻³) | 1.7×10³ | 6.0×10⁷ | 3.2×10¹⁰ | 2.1×10¹² | 1.63 |
| S interstitial at 0 (cm⁻³) | 4.8×10² | 2.4×10⁷ | 1.5×10¹⁰ | 1.2×10¹² | 1.68 |
| Free holes (cm⁻³) | 1.1×10¹³ | 7.7×10¹⁴ | 1.1×10¹⁶ | 6.6×10¹⁶ |  |
| Free electrons (cm⁻³) | 2.4×10⁴ | 7.5×10⁸ | 4.0×10¹¹ | 2.8×10¹³ |  |
| Fermi level after cooling to 300 K (eV) | 0.38 | 0.27 | 0.20 | 0.15 |  |
| Free holes after cooling (cm⁻³) | 1.1×10¹³ | 7.7×10¹⁴ | 1.1×10¹⁶ | 6.4×10¹⁶ |  |
| Free electrons after cooling (cm⁻³) | under 1 | under 1 | under 1 | under 1 |  |

For example, the Cu interstitial at +1 has 2.8×10²¹ sites per cm³, and at 600 K it costs 0.421 eV, where kT is 0.0517 eV. That gives 8.2×10¹⁷ cm⁻³.

The neutrality was solved again 300 times, with each formation energy drawn independently from its error bar. The middle 68% of those put the Fermi level at 600 K at 0.56 to 0.63 eV and the Cu interstitial at +1 at 3.8×10¹⁷ to 1.8×10¹⁸ cm⁻³, and after cooling gave 3.7×10¹⁴ to 1.5×10¹⁵ free holes and under 1 free electrons per cm³.

In cooling, each kind of defect keeps the number that it had when hot, and only its charge changes.

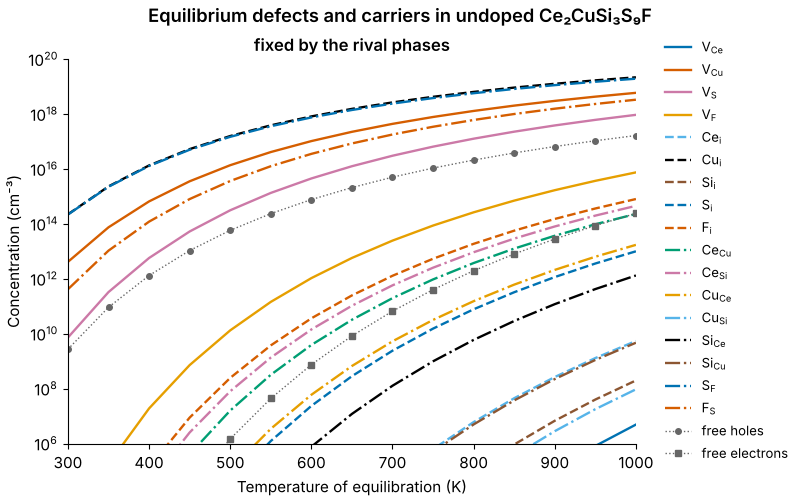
The concentrations of defects, summed over their charge states, and of carriers, if the crystal reaches equilibrium at each temperature. The formation energies and chemical potentials are those at 0 K. Two defects that compensate each other have nearly the same curve, so one can hide the other. What stays below the axis is left out.

#### With the masses of the whole bands

The calculation of the carriers' transport fitted the whole of its own r²SCAN+U bands, and gave density-of-states masses at 300 K of 6.78 for holes and 1.80 for electrons. Such masses change with the temperature, but held at those values they make 2(2πmkT/h²)^(3/2) at 600 K 1.3×10²¹ and 1.7×10²⁰ cm⁻³. Solving the neutrality again with them shows how much the masses matter.

| Condition | Fermi level at 600 K (eV) | Free holes (cm⁻³) | Free electrons (cm⁻³) | Holes after cooling (cm⁻³) | Electrons after cooling (cm⁻³) |
|---|---|---|---|---|---|
| fixed by the rival phases | 0.59 | 1.3×10¹⁶ | 1.8×10⁷ | 1.3×10¹⁶ | under 1 |

Everything else here keeps the masses at the edges.

### Limits on doping

Doping moves the Fermi level towards a band, which makes the defects of opposite sign cheaper, and it stops where one of them costs nothing. Each limit is taken at the point of the chemical potentials' region that favours it most, which a linear programme finds, and which can lie between corners. For p-type doping that is Δμ = −6.57 eV for Ce, 0.03 eV for Cu, −0.18 eV for Si, −0.91 eV for S and −4.15 eV for F. For n-type doping that is Δμ = −6.57 eV for Ce, 0.03 eV for Cu, −0.18 eV for Si, −0.91 eV for S and −4.15 eV for F. Even under the best conditions for p-type doping, the Cu interstitial at +1 costs nothing once the Fermi level falls to 0.17 eV, which is 0.17 eV short of the valence band. Even under the best conditions for n-type doping, the S-on-F antisite at −1 costs nothing once the Fermi level rises to 1.02 eV, which is 1.12 eV short of the conduction band. This says nothing of whether a suitable dopant exists.

### Limits

The supercell has 64 atoms. In 96 atoms the energy changed by −0.05 eV for the Cu interstitial at +1 and +0.05 eV for the S-on-F antisite at −1. Each kind was calculated on one site, from one start for each charge, except for the few that were started again, where the lowest corrected formation energy counts. Clusters and impurities are left out, so the commonest defect is only that among defects of single atoms. The crystal has covalent Si–F and Si–S bonds, so a defect of a whole bonded group, which wasn't tried, could be cheaper. In 36 of the states that count the energy had nearly stopped falling, but a force of over 0.1 eV/Å was left. The error bars cover the k-points, the charge correction and the unfinished relaxation, and leave out the cell's size, the functional and any lower minimum that no start found. The gap of 2.14 eV is that of r²SCAN+rVV10+U, against 3.11 eV in HSE06, and the free carriers and doping limits depend on it. Charges beyond those listed weren't tried. Semilocal DFT tends to bind holes on anions too weakly. Self-trapping wasn't tried. The filling of the shells with U wasn't controlled, so part of an energy's change with k may be a change of filling. Spin–orbit coupling is left out. The balance between an ion's charges, and so the levels and chemical potentials, depends on U. The ions' moments start with 2 Ce up and 2 Ce down in the cell of 32 atoms, an order taken from the study of its magnetism. A Hubbard term is added, with U − J = 6.3 eV on the f shell of Ce (from linear response), in the crystal and in every phase that holds that element.

## Dopants and hydrogen in polymorph F1 of Ce₂CuSi₃S₉F

### The set-up

A dopant is useful if it takes a site as an ion of another charge, and leaves its spare electron or hole in a band. For each of the crystal's ions, the ion of one charge more or less that is nearest to it in tabulated radius, from a list of common dopants, was tried where one was near enough. Hydrogen, which gets into most crystals, was put between the sites.

The supercell of 64 atoms, the settings of VASP's r²SCAN+rVV10+U, the formation energy and the crystal's chemical potentials are those of the native point defects. There the perfect cell's energy was −772.2911 eV, and the band edges gave E_v = 4.117 eV and a gap of 2.14 eV.

### The dopants' chemical potentials

Each dopant is as rich as it can be without forming its pure element, or one of a few of its binaries with the crystal's elements. Unlike the crystal's own competing phases, these keep their calculated energies. Its other compounds weren't calculated, and any that form first would raise its formation energy, so these values favour dissolving it. The transition levels don't depend on that. A substitute was tried ionised and neutral, and with one more carrier if the neutral one kept its first, since two carriers together can be cheaper than one.

VASP's last line for each pure dopant is this, with the cell that it's for.

```
Ca1     1 F= -.67510948E+01 E0= -.67486531E+01  d E =-.488345E-02
Cl4     1 F= -.23804712E+02 E0= -.23804712E+02  d E =-.734658E-20
Zn2     1 F= -.17124987E+02 E0= -.17124525E+02  d E =-.922904E-03
O2      1 F= -.11352063E+02 E0= -.11352063E+02  d E =-.307837E-23  mag=     2.0000
Al1     1 F= -.66687393E+01 E0= -.66677537E+01  d E =-.197128E-02
Nb1     1 F= -.24539908E+02 E0= -.24535747E+02  d E =-.832239E-02
H2      1 F= -.68199768E+01 E0= -.68199768E+01  d E =-.303716E-40
```

So for each atom they have −6.7487 eV for Ca, −5.9512 eV for Cl, −8.5623 eV for Zn, −5.6760 eV for O, −6.6678 eV for Al, −24.5357 eV for Nb and −3.4100 eV for H.

For the binaries it printed these.

```
S1Ca1       1 F= -.19549567E+02 E0= -.19549567E+02  d E =-.546006E-59
Ca1F2       1 F= -.25227987E+02 E0= -.25227987E+02  d E =-.231537E-21
Cu4Cl4      1 F= -.69863834E+02 E0= -.69863834E+02  d E =-.201393E-18
Cl2Cu1      1 F= -.24383393E+02 E0= -.24383393E+02  d E =-.309711E-33  mag=     1.0000
Si4Cl16     1 F= -.15654359E+03 E0= -.15654359E+03  d E =-.214397E-33
Zn1S1       1 F= -.18354641E+02 E0= -.18354641E+02  d E =-.399344E-22
Zn2F4       1 F= -.44007214E+02 E0= -.44007214E+02  d E =-.699094E-46
Ce2O3       1 F= -.92222051E+02 E0= -.92208941E+02  d E =-.262208E-01  mag=    -2.0001
Ce1O2       1 F= -.51280074E+02 E0= -.51280074E+02  d E =-.371806E-57
Ce1O1       1 F= -.41691545E+02 E0= -.41691351E+02  d E =-.388320E-03  mag=     1.0751
O2Cu4       1 F= -.56559491E+02 E0= -.56559491E+02  d E =-.189100E-21
Cu8O6       1 F= -.12789606E+03 E0= -.12789177E+03  d E =-.859189E-02  mag=     3.8830
Cu2O2       1 F= -.35637495E+02 E0= -.35635676E+02  d E =-.363773E-02  mag=     1.8505
Si3O6       1 F= -.88068474E+02 E0= -.88068474E+02  d E =-.595657E-55
Al4S6       1 F= -.86279271E+02 E0= -.86279271E+02  d E =-.281776E-26
Al2F6       1 F= -.61549853E+02 E0= -.61549853E+02  d E =-.320089E-23
Nb4S12      1 F= -.20722980E+03 E0= -.20722980E+03  d E =-.508825E-28
Nb1S2       1 F= -.43772823E+02 E0= -.43765572E+02  d E =-.145015E-01
Nb4F20      1 F= -.23115054E+03 E0= -.23115054E+03  d E =-.956431E-17
Si4H16      1 F= -.89436378E+02 E0= -.89436378E+02  d E =-.165643E-15
H16S8       1 F= -.12175814E+03 E0= -.12175814E+03  d E =-.142365E-19
F2H2        1 F= -.19069991E+02 E0= -.19069991E+02  d E =-.144227E-22
```

A binary D_m X_n with a formation energy ΔH from the pure elements allows at most Δμ(D) = (ΔH − n Δμ(X))/m.

| Binary | ΔH (eV for its formula) | Most Δμ of the dopant, fixed by the rival phases (eV) |
|---|---|---|
| CaS | −4.92 | −4.02 |
| CaF₂ | −12.77 | −4.46 |
| CuCl | −0.98 | −1.01 |
| CuCl₂ | −1.95 | −0.99 |
| SiCl₄ | −6.63 | −1.61 |
| ZnS | −1.91 | −1.01 |
| ZnF₂ | −7.73 | 0.57 |
| Ce₂O₃ | −18.51 | −1.79 |
| CeO₂ | −11.59 | −2.51 |
| CeO | −7.68 | −1.11 |
| Cu₂O | −1.54 | −1.59 |
| Cu₄O₃ | −4.78 | −1.63 |
| CuO | −1.61 | −1.63 |
| SiO₂ | −9.30 | −4.56 |
| Al₂S₃ | −6.17 | −1.73 |
| AlF₃ | −15.54 | −3.08 |
| NbS₃ | −3.64 | −0.92 |
| NbS₂ | −3.47 | −1.66 |
| NbF₅ | −18.97 | 1.79 |
| SiH₄ | −0.02 | 0.04 |
| H₂S | −0.52 | 0.19 |
| HF | −3.27 | 0.88 |

The lowest limit counts, and the pure element's is 0.

| Dopant | Δμ, fixed by the rival phases (eV) |
|---|---|
| Ca | −4.46, by CaF₂ |
| Zn | −1.01, by ZnS |
| O | −4.56, by SiO₂ |
| Al | −3.08, by AlF₃ |
| Nb | −1.66, by NbS₂ |
| H | 0.00, by H |

### Choosing each dopant's site

Each was first relaxed on every distinct site, neutral, in the potential PET-OMat, which returned these energies in eV. A star marks a relaxation that hadn't ended. An element's distinct sites are numbered, and so are the voids between the atoms, the widest first.

| Dopant | Sites |
|---|---|
| Ca-on-Ce substitute | Ce1 −355.659; Ce2 −355.647 |
| Cl-on-S substitute | S1 −356.547; S2 −356.650; S3 −357.310; S4 −357.183; S5 −357.224; S6 −357.514; S7 −357.378; S8 −357.324; S9 −357.369 |
| Zn-on-Cu substitute | Cu1 −357.424 |
| O-on-F substitute | F1 −362.115 |
| Al-on-Si substitute | Si1 −359.239; Si2 −359.304; Si3 −359.557 |
| Nb-on-Si substitute | Si1 −364.319; Si2 −364.410; Si3 −364.106 |
| H interstitial | void 1 −362.135; void 2 −361.942; void 3 −361.704; void 4 −362.138; void 5 −361.878; void 6 −362.137; void 7 −361.942; void 8 −362.080 |

Together these 27 relaxations took 46 s of wall time on 60 CPU cores.

### The dopants, one by one

Each cell's orbitals, correction and error bar are found as for the native defects.

#### The Ca-on-Ce substitute, on site Ce1

##### Charge 0

VASP printed this energy after each step of the relaxation, in eV, and then these last iterations.

```
   1 F= -.74687949E+03 E0= -.74687416E+03  d E =-.106473E-01  mag=    -1.2079
   1 F= -.74673921E+03 E0= -.74673382E+03  d E =-.746739E+03  mag=    -0.7653
   2 F= -.74706450E+03 E0= -.74705886E+03  d E =-.747064E+03  mag=    -1.0016
   3 F= -.74683913E+03 E0= -.74683412E+03  d E =-.746839E+03  mag=    -0.6263
   4 F= -.74711929E+03 E0= -.74711375E+03  d E =-.747119E+03  mag=    -0.8441
   5 F= -.74696566E+03 E0= -.74696005E+03  d E =-.746966E+03  mag=    -0.9193
   6 F= -.74714321E+03 E0= -.74713765E+03  d E =-.747143E+03  mag=    -0.8610
   7 F= -.74711098E+03 E0= -.74710535E+03  d E =-.747111E+03  mag=    -0.9536
   8 F= -.74715879E+03 E0= -.74715323E+03  d E =-.747159E+03  mag=    -0.8634
   9 F= -.74711499E+03 E0= -.74710940E+03  d E =-.747115E+03  mag=    -0.8874
  10 F= -.74716517E+03 E0= -.74715965E+03  d E =-.747165E+03  mag=    -0.8346
  11 F= -.74714420E+03 E0= -.74713867E+03  d E =-.747144E+03  mag=    -0.8405
  12 F= -.74717204E+03 E0= -.74716654E+03  d E =-.747172E+03  mag=    -0.8225
  13 F= -.74716094E+03 E0= -.74715545E+03  d E =-.747161E+03  mag=    -0.8159
  14 F= -.74711604E+03 E0= -.74711058E+03  d E =-.747116E+03  mag=    -0.7961
  15 F= -.74716521E+03 E0= -.74715975E+03  d E =-.747165E+03  mag=    -0.7967
  16 F= -.74713576E+03 E0= -.74713031E+03  d E =-.747136E+03  mag=    -0.7944
  17 F= -.74717511E+03 E0= -.74716963E+03  d E =-.747175E+03  mag=    -0.8083
  18 F= -.74716819E+03 E0= -.74716270E+03  d E =-.747168E+03  mag=    -0.8147
  19 F= -.74709519E+03 E0= -.74708979E+03  d E =-.747095E+03  mag=    -0.7666
   1 F= -.74717778E+03 E0= -.74717245E+03  d E =-.106603E-01  mag=    -0.7899

       N       E                     dE             d eps       ncg     rms          rms(c)
DAV:   1    -0.747178468470E+03   -0.74718E+03   -0.10593E-02   712   0.436E-01    0.850E-01
DAV:   2    -0.747177851119E+03    0.61735E-03   -0.13395E-03   480   0.178E-01    0.539E-01
DAV:   3    -0.747177782958E+03    0.68161E-04   -0.70345E-04   480   0.122E-01
   1 F= -.74717778E+03 E0= -.74717245E+03  d E =-.106603E-01  mag=    -0.7899

  free  energy   TOTEN  =      -747.17778296 eV
  energy  without entropy=     -747.16712264  energy(sigma->0) =     -747.17245280
```

It started from PET-OMat's structure, with the bonds round one or two ions bent to hold the extra charge, slightly shaken. In 21 steps F fell by 0.30 eV, E0 ended at −747.1725 eV, and the largest force ended at 0.134 eV/Å. The cell's moment is −0.74 μB, against 0.00 without the defect. The relaxation and the second sampling of k took 228 min of wall time on 16 CPU cores.

Its atoms are F 1 to 4, Si 5 to 16, S 17 to 52, Ca 53, Cu 54 to 57 and Ce 58 to 64. These are the relaxed atoms nearest to the defect, and any others that moved far, with the moments that VASP found in their spheres.

| Atom | From the defect (Å) | Offset x, y, z (Å) | Moved (Å) | Moment (μB) |
|---|---|---|---|---|
| Ca53 (the defect's) | 0.00 | 0.00 0.00 0.00 | 0.15 | 0.00 |
| S47 | 2.91 | −0.98 2.15 −1.71 | 0.09 | 0.01 |
| S27 | 2.94 | 1.08 −0.45 −2.69 | 0.03 | 0.01 |
| S24 | 2.94 | 2.02 −1.65 1.36 | 0.07 | −0.03 |
| S31 | 2.96 | 2.49 1.59 0.12 | 0.05 | 0.01 |
| S33 | 2.97 | −0.06 2.33 1.84 | 0.18 | 0.05 |
| S43 | 3.04 | −2.64 −1.07 −1.05 | 0.04 | 0.00 |
| S38 | 3.17 | −2.20 −0.01 2.28 | 0.04 | 0.01 |
| Si6 | 3.42 | 3.36 −0.21 0.60 | 0.05 | 0.00 |
| Si14 | 3.48 | −0.31 0.96 −3.33 | 0.03 | 0.00 |
| Si12 | 3.67 | −3.61 −0.24 0.62 | 0.07 | 0.00 |
| S19 | 3.67 | −1.37 −3.07 1.48 | 0.03 | 0.00 |
| S48 | 3.73 | 0.57 −3.47 −1.25 | 0.09 | −0.01 |
| Si15 | 3.90 | −1.91 2.07 2.69 | 0.05 | 0.00 |

VASP's levels round the last filled one were these, in eV.

```
 spin component 1
 k-point     1 :       0.2300   -0.2720    0.2500
  band No.  band energies     occupation
    210       3.5343      1.00000
    211       3.5557      1.00000
    212       3.6147      1.00000
    213       3.7100      1.00000
    214       3.7367      1.00000
    215       3.8619      0.63200
    216       6.2453      0.00000
    217       6.3620      0.00000
    218       6.4560      0.00000
    219       6.5338      0.00000
    220       6.6000      0.00000
    221       6.7196      0.00000
 spin component 2
 k-point     1 :       0.2300   -0.2720    0.2500
  band No.  band energies     occupation
    210       3.5001      1.00000
    211       3.5370      1.00000
    212       3.5938      1.00000
    213       3.6537      1.00000
    214       3.7021      1.00000
    215       3.7566      1.00000
    216       3.8715      0.36800
    217       6.2224      0.00000
    218       6.3201      0.00000
    219       6.4098      0.00000
    220       6.4882      0.00000
    221       6.5592      0.00000
```

The mean potential at the atoms differs from the perfect cell's so that +0.155 eV is added to each, and the perfect cell's highest filled level, 4.086 eV, is taken away. The shares are from VASP's projections on the atoms.

| Spin | Band | Level (eV) | Filling | Atoms spanned | Largest shares |
|---|---|---|---|---|---|
| up | 215 | −0.07 | 0.63 | 3.7 | Cu56 47%, Cu57 19%, S24 7% |
| up | 216 | 2.31 | 0.00 | 12.7 | Ce58 19%, Ce62 11%, Ce61 11% |
| down | 215 | −0.17 | 1.00 | 5.1 | Cu54 38%, Cu55 19%, Cu57 5% |
| down | 216 | −0.06 | 0.37 | 4.9 | Cu55 33%, Cu54 29%, S33 8% |

The orbital that holds the hole, or part of it, spans 3.7 atoms and lies near the valence band's edge, so the hole has gone to the band. From this start the defect doesn't localise that carrier, so this isn't counted as a charge state of its own. The carrier is taken as free, which leaves out any weaker binding.

##### Charge −1

VASP printed this energy after each step of the relaxation, in eV, and then these last iterations.

```
   1 F= -.74320845E+03 E0= -.74320845E+03  d E =-.658281E-15  mag=    -1.0000
   1 F= -.74306255E+03 E0= -.74306255E+03  d E =-.743063E+03  mag=    -1.0000
   2 F= -.74327058E+03 E0= -.74327058E+03  d E =-.743271E+03  mag=    -1.0000
   3 F= -.74329749E+03 E0= -.74329749E+03  d E =-.743297E+03  mag=    -1.0000
   4 F= -.74330350E+03 E0= -.74330350E+03  d E =-.743303E+03  mag=    -1.0000
   5 F= -.74329423E+03 E0= -.74329423E+03  d E =-.743294E+03  mag=    -1.0000
   6 F= -.74330519E+03 E0= -.74330519E+03  d E =-.743305E+03  mag=    -1.0000
   7 F= -.74330598E+03 E0= -.74330598E+03  d E =-.743306E+03  mag=    -1.0000
   8 F= -.74329856E+03 E0= -.74329856E+03  d E =-.743299E+03  mag=    -1.0000
   9 F= -.74330350E+03 E0= -.74330350E+03  d E =-.743304E+03  mag=    -1.0000
  10 F= -.74331288E+03 E0= -.74331288E+03  d E =-.743313E+03  mag=    -1.0000
  11 F= -.74330780E+03 E0= -.74330780E+03  d E =-.743308E+03  mag=    -1.0000
  12 F= -.74329969E+03 E0= -.74329969E+03  d E =-.743300E+03  mag=    -1.0000
  13 F= -.74331696E+03 E0= -.74331696E+03  d E =-.743317E+03  mag=    -1.0000
  14 F= -.74330344E+03 E0= -.74330344E+03  d E =-.743303E+03  mag=    -1.0000
  15 F= -.74332574E+03 E0= -.74332574E+03  d E =-.743326E+03  mag=    -1.0000
  16 F= -.74327505E+03 E0= -.74327505E+03  d E =-.743275E+03  mag=    -1.0000
  17 F= -.74333102E+03 E0= -.74333102E+03  d E =-.743331E+03  mag=    -1.0000
  18 F= -.74332093E+03 E0= -.74332093E+03  d E =-.743321E+03  mag=    -1.0000
  19 F= -.74332369E+03 E0= -.74332369E+03  d E =-.743324E+03  mag=    -1.0000
  20 F= -.74331533E+03 E0= -.74331533E+03  d E =-.743315E+03  mag=    -1.0000
  21 F= -.74332965E+03 E0= -.74332965E+03  d E =-.743330E+03  mag=    -1.0000
  22 F= -.74324310E+03 E0= -.74324310E+03  d E =-.743243E+03  mag=    -1.0000
   1 F= -.74333342E+03 E0= -.74333342E+03  d E =-.122151E-19  mag=    -1.0000
   1 F= -.74319749E+03 E0= -.74319749E+03  d E =-.171505E-11  mag=    -1.0000
   1 F= -.74333282E+03 E0= -.74333282E+03  d E =-.710980E-17  mag=    -1.0000

       N       E                     dE             d eps       ncg     rms          rms(c)
DAV:   1    -0.743332784124E+03   -0.74333E+03   -0.90368E-04   552   0.132E-01    0.317E-02
DAV:   2    -0.743332806030E+03   -0.21905E-04   -0.25257E-04   480   0.824E-02    0.237E-02
DAV:   3    -0.743332820776E+03   -0.14746E-04   -0.14234E-04   480   0.481E-02
   1 F= -.74333282E+03 E0= -.74333282E+03  d E =-.710980E-17  mag=    -1.0000

  free  energy   TOTEN  =      -743.33282078 eV
  energy  without entropy=     -743.33282078  energy(sigma->0) =     -743.33282078
```

At this charge every ion could keep its nominal one. It started from the perfect crystal's positions, slightly shaken. In 26 steps F fell by 0.12 eV, E0 ended at −743.3328 eV, and the largest force ended at 0.140 eV/Å. The cell's moment is −1.00 μB, against 0.00 without the defect. The relaxation and the second sampling of k took 176 min of wall time on 16 CPU cores.

Its atoms are F 1 to 4, Si 5 to 16, S 17 to 52, Ca 53, Cu 54 to 57 and Ce 58 to 64. These are the relaxed atoms nearest to the defect, and any others that moved far, with the moments that VASP found in their spheres.

| Atom | From the defect (Å) | Offset x, y, z (Å) | Moved (Å) | Moment (μB) |
|---|---|---|---|---|
| Ca53 (the defect's) | 0.00 | 0.00 0.00 0.00 | 0.17 | 0.00 |
| S47 | 2.88 | −0.96 2.11 −1.70 | 0.08 | 0.00 |
| S24 | 2.93 | 2.01 −1.68 1.31 | 0.11 | 0.00 |
| S27 | 2.94 | 1.10 −0.49 −2.68 | 0.03 | 0.01 |
| S33 | 2.96 | 0.04 2.25 1.92 | 0.07 | 0.00 |
| S31 | 2.98 | 2.53 1.57 0.10 | 0.09 | 0.00 |
| S43 | 3.04 | −2.63 −1.09 −1.08 | 0.04 | 0.00 |
| S38 | 3.11 | −2.17 −0.05 2.23 | 0.06 | 0.00 |
| Si6 | 3.42 | 3.36 −0.25 0.57 | 0.06 | 0.00 |
| Si14 | 3.44 | −0.30 0.90 −3.31 | 0.03 | 0.00 |
| Si12 | 3.67 | −3.61 −0.28 0.60 | 0.06 | 0.00 |
| S19 | 3.72 | −1.40 −3.13 1.44 | 0.07 | 0.00 |
| S48 | 3.76 | 0.55 −3.50 −1.26 | 0.06 | 0.00 |
| Si15 | 3.82 | −1.83 2.02 2.67 | 0.03 | 0.00 |

VASP's levels round the last filled one were these, in eV.

```
 spin component 1
 k-point     1 :       0.2300   -0.2720    0.2500
  band No.  band energies     occupation
    210       3.8176      1.00000
    211       3.8594      1.00000
    212       3.9057      1.00000
    213       3.9265      1.00000
    214       3.9807      1.00000
    215       3.9923      1.00000
    216       6.2280      0.00000
    217       6.3389      0.00000
    218       6.4328      0.00000
    219       6.5155      0.00000
    220       6.5847      0.00000
    221       6.6839      0.00000
 spin component 2
 k-point     1 :       0.2300   -0.2720    0.2500
  band No.  band energies     occupation
    211       3.8201      1.00000
    212       3.8578      1.00000
    213       3.9052      1.00000
    214       3.9259      1.00000
    215       3.9802      1.00000
    216       3.9919      1.00000
    217       6.2105      0.00000
    218       6.3199      0.00000
    219       6.4057      0.00000
    220       6.5166      0.00000
    221       6.5607      0.00000
    222       6.6729      0.00000
```

The mean potential at the atoms differs from the perfect cell's so that +0.121 eV is added to each, and the perfect cell's highest filled level, 4.086 eV, is taken away. The shares are from VASP's projections on the atoms.

| Spin | Band | Level (eV) | Filling | Atoms spanned | Largest shares |
|---|---|---|---|---|---|
| up | 215 | 0.03 | 1.00 | 4 | Cu55 46%, Cu56 15%, Cu54 6% |
| up | 216 | 2.26 | 0.00 | 10.7 | Ce58 22%, Ce62 16%, Ce64 7% |
| down | 216 | 0.03 | 1.00 | 4.4 | Cu55 43%, Cu56 17%, Cu54 7% |
| down | 217 | 2.24 | 0.00 | 11.4 | Ce64 21%, Ce60 15%, Ce58 7% |

VASP's potentials at the atoms were these, in eV.

```
       1 -81.0880       2 -81.1134       3 -81.1737       4 -81.0397       5 -88.8944
       6 -88.9076       7 -89.0469       8 -88.8623       9 -89.4045      10 -89.3608
      11 -88.8593      12 -88.9126      13 -89.0348      14 -88.7635      15 -89.2409
      16 -89.4541      17 -90.6880      18 -90.5801      19 -90.5185      20 -90.6253
      21 -90.0920      22 -89.7192      23 -89.7590      24 -89.8556      25 -89.8409
      26 -89.5233      27 -89.3090      28 -89.8999      29 -89.6990      30 -89.7153
      31 -89.4484      32 -89.7125      33 -89.4642      34 -89.7896      35 -90.7396
      36 -90.5681      37 -90.6811      38 -90.4406      39 -90.0477      40 -89.6647
      41 -89.7822      42 -90.0251      43 -89.6523      44 -89.5579      45 -89.5448
      46 -89.8703      47 -89.5159      48 -89.6006      49 -89.6460      50 -89.7058
      51 -89.8074      52 -89.7445      53 -49.1565      54 -71.0346      55 -71.0145
      56 -70.9695      57 -71.1025      58 -85.4205      59 -85.3229      60 -85.5608
      61 -85.5482      62 -85.4324      63 -85.3421      64 -85.6036
```

The point-charge model gives +0.183 eV for the images. Beyond 5.02 Å the 40 far atoms' potentials differ from the model's by +0.110 V, with a scatter of 0.031 V. So E_corr = 0.183 − (−1)(0.110) = +0.293 eV.

E_defect − E_perfect = −743.3328 − (−772.2911) = 28.958 eV.

With the second sampling of k the same atoms gave this.

```
   1 F= -.74325961E+03 E0= -.74325961E+03  d E =-.107708E-13  mag=    -1.0000
```

There the difference is −743.2596 − (−772.1946) = 28.935 eV. The error bar is √(0.023² + 0.031² + 0.007²), which is rounded to 0.04 eV.

Against the pure elements, with E_F = 0, E_f = 28.958 + (0.293) + (−28.335) − (−6.749) + (−1)(4.117) = 3.55 ± 0.04 eV. It becomes 3.55 + (−6.57) − (−4.46) = 1.44 eV when fixed by the rival phases.

##### Its transition levels

Only charge −1 counts as a state of its own, so no level is found.

#### The Cl-on-S substitute, on site S6

##### Charge +1

VASP printed this energy after each step of the relaxation, in eV, and then these last iterations.

```
   1 F= -.77501292E+03 E0= -.77501292E+03  d E =-.462147E-11  mag=    -0.0000
   1 F= -.77524673E+03 E0= -.77524673E+03  d E =-.775247E+03  mag=    -0.0000
   2 F= -.77525363E+03 E0= -.77525363E+03  d E =-.775254E+03  mag=     0.0000
   3 F= -.77536314E+03 E0= -.77536314E+03  d E =-.775363E+03  mag=    -0.0000
   4 F= -.77530701E+03 E0= -.77530701E+03  d E =-.775307E+03  mag=    -0.0000
   5 F= -.77543024E+03 E0= -.77543024E+03  d E =-.775430E+03  mag=    -0.0000
   6 F= -.77539239E+03 E0= -.77539239E+03  d E =-.775392E+03  mag=     0.0000
   7 F= -.77544233E+03 E0= -.77544233E+03  d E =-.775442E+03  mag=    -0.0000
   8 F= -.77541059E+03 E0= -.77541059E+03  d E =-.775411E+03  mag=     0.0000
   9 F= -.77544685E+03 E0= -.77544685E+03  d E =-.775447E+03  mag=     0.0000
  10 F= -.77544181E+03 E0= -.77544181E+03  d E =-.775442E+03  mag=     0.0000
  11 F= -.77545122E+03 E0= -.77545122E+03  d E =-.775451E+03  mag=    -0.0000
  12 F= -.77544565E+03 E0= -.77544565E+03  d E =-.775446E+03  mag=    -0.0000
  13 F= -.77545494E+03 E0= -.77545494E+03  d E =-.775455E+03  mag=    -0.0000
  14 F= -.77545019E+03 E0= -.77545019E+03  d E =-.775450E+03  mag=     0.0000
  15 F= -.77545569E+03 E0= -.77545569E+03  d E =-.775456E+03  mag=    -0.0000
  16 F= -.77544723E+03 E0= -.77544723E+03  d E =-.775447E+03  mag=    -0.0000
  17 F= -.77545557E+03 E0= -.77545557E+03  d E =-.775456E+03  mag=     0.0000
  18 F= -.77544881E+03 E0= -.77544881E+03  d E =-.775449E+03  mag=    -0.0000
   1 F= -.77544999E+03 E0= -.77544999E+03  d E =-.461950E-22  mag=    -0.0000

       N       E                     dE             d eps       ncg     rms          rms(c)
DAV:   1    -0.775449977502E+03   -0.77545E+03   -0.75493E-04   528   0.652E-02    0.347E-02
DAV:   2    -0.775449986248E+03   -0.87463E-05   -0.13352E-04   528   0.590E-02    0.282E-02
DAV:   3    -0.775449992018E+03   -0.57699E-05   -0.61491E-05   480   0.262E-02
   1 F= -.77544999E+03 E0= -.77544999E+03  d E =-.461950E-22  mag=    -0.0000

  free  energy   TOTEN  =      -775.44999202 eV
  energy  without entropy=     -775.44999202  energy(sigma->0) =     -775.44999202
```

At this charge every ion could keep its nominal one. It started from the perfect crystal's positions, slightly shaken. In 20 steps F fell by 0.44 eV, E0 ended at −775.4500 eV, and the largest force ended at 0.179 eV/Å. The cell's moment is 0.00 μB, against 0.00 without the defect. The relaxation and the second sampling of k took 152 min of wall time on 16 CPU cores.

Its atoms are F 1 to 4, Si 5 to 16, S 17 to 51, Cl 52, Cu 53 to 56 and Ce 57 to 64. These are the relaxed atoms nearest to the defect, and any others that moved far, with the moments that VASP found in their spheres.

| Atom | From the defect (Å) | Offset x, y, z (Å) | Moved (Å) | Moment (μB) |
|---|---|---|---|---|
| Cl52 (the defect's) | 0.00 | 0.00 0.00 0.00 | 0.16 | 0.00 |
| Si11 | 2.14 | 1.39 1.53 0.57 | 0.11 | 0.00 |
| Ce58 | 3.27 | −2.46 2.14 −0.24 | 0.17 | 0.99 |
| Ce60 | 3.27 | 1.12 0.35 −3.05 | 0.21 | −0.99 |
| S19 | 3.27 | 0.00 2.88 1.55 | 0.11 | 0.00 |
| S28 | 3.31 | 0.43 −2.87 −1.58 | 0.02 | 0.00 |
| F2 | 3.33 | −1.57 −1.91 2.22 | 0.02 | 0.00 |
| S47 | 3.37 | 1.89 2.53 −1.18 | 0.11 | 0.00 |
| S40 | 3.53 | 2.96 0.87 1.72 | 0.05 | 0.00 |
| S50 | 3.67 | 1.41 −2.74 2.00 | 0.02 | 0.00 |
| S31 | 3.75 | −1.38 1.99 −2.87 | 0.15 | 0.00 |
| S27 | 3.82 | −3.38 −0.54 −1.69 | 0.06 | 0.00 |
| Cu56 | 3.84 | 2.44 −0.97 2.81 | 0.04 | 0.00 |
| Si9 | 4.07 | −0.47 −2.93 2.78 | 0.02 | 0.00 |

VASP's levels round the last filled one were these, in eV.

```
 spin component 1
 k-point     1 :       0.2300   -0.2720    0.2500
  band No.  band energies     occupation
    211       3.9675      1.00000
    212       4.0100      1.00000
    213       4.0370      1.00000
    214       4.0660      1.00000
    215       4.0758      1.00000
    216       4.1168      1.00000
    217       6.2984      0.00000
    218       6.4510      0.00000
    219       6.5062      0.00000
    220       6.5934      0.00000
    221       6.6674      0.00000
    222       6.7688      0.00000
 spin component 2
 k-point     1 :       0.2300   -0.2720    0.2500
  band No.  band energies     occupation
    211       3.9681      1.00000
    212       4.0118      1.00000
    213       4.0363      1.00000
    214       4.0645      1.00000
    215       4.0752      1.00000
    216       4.1179      1.00000
    217       6.3414      0.00000
    218       6.4678      0.00000
    219       6.5355      0.00000
    220       6.6312      0.00000
    221       6.6558      0.00000
    222       6.7481      0.00000
```

The mean potential at the atoms differs from the perfect cell's so that 0.000 eV is added to each, and the perfect cell's highest filled level, 4.086 eV, is taken away. The shares are from VASP's projections on the atoms.

| Spin | Band | Level (eV) | Filling | Atoms spanned | Largest shares |
|---|---|---|---|---|---|
| up | 216 | 0.03 | 1.00 | 4.5 | Cu53 42%, Cu54 16%, Cu55 10% |
| up | 217 | 2.21 | 0.00 | 7.1 | Ce58 33%, Ce62 14%, Ce64 5% |
| down | 216 | 0.03 | 1.00 | 4.6 | Cu53 41%, Cu54 16%, Cu55 11% |
| down | 217 | 2.26 | 0.00 | 14 | Ce64 15%, Ce58 14%, Ce60 11% |

VASP's potentials at the atoms were these, in eV.

```
       1 -80.9721       2 -80.9184       3 -80.9428       4 -80.8923       5 -88.7070
       6 -88.7892       7 -88.8435       8 -88.6800       9 -89.1727      10 -89.2484
      11 -89.3400      12 -88.7736      13 -88.8633      14 -88.6385      15 -89.1971
      16 -89.2444      17 -90.5293      18 -90.3963      19 -90.6595      20 -90.4490
      21 -89.9147      22 -89.5076      23 -89.5981      24 -89.8609      25 -89.6573
      26 -89.3295      27 -89.7034      28 -89.4849      29 -89.5845      30 -89.4711
      31 -89.5997      32 -89.5614      33 -89.6448      34 -90.5930      35 -90.4909
      36 -90.4789      37 -90.4487      38 -89.8599      39 -89.4985      40 -89.8386
      41 -89.8706      42 -89.6591      43 -89.3731      44 -89.3228      45 -89.7650
      46 -89.4832      47 -89.7388      48 -89.4226      49 -89.5493      50 -89.5484
      51 -89.5685      52 -95.8440      53 -70.8007      54 -70.8582      55 -70.8161
      56 -70.9481      57 -85.2692      58 -85.4343      59 -85.1795      60 -85.5521
      61 -85.2729      62 -85.3602      63 -85.1875      64 -85.3378
```

The point-charge model gives +0.183 eV for the images. Beyond 5.02 Å the 42 far atoms' potentials differ from the model's by +0.022 V, with a scatter of 0.043 V. So E_corr = 0.183 − (+1)(0.022) = +0.161 eV.

E_defect − E_perfect = −775.4500 − (−772.2911) = −3.159 eV.

With the second sampling of k the same atoms gave this.

```
   1 F= -.77535096E+03 E0= -.77535096E+03  d E =-.223250E-32  mag=    -0.0000
```

There the difference is −775.3510 − (−772.1946) = −3.156 eV. The error bar is √(0.003² + 0.043² + 0.012²), which is rounded to 0.05 eV.

Against the pure elements, with E_F = 0, E_f = −3.159 + (0.161) + (−7.878) − (−5.951) + (+1)(4.117) = −0.81 ± 0.05 eV. It becomes −0.81 + (−0.91) − (−1.82) = 0.11 eV when fixed by the rival phases.

##### Charge 0

VASP printed this energy after each step of the relaxation, in eV, and then these last iterations.

```
   1 F= -.76862472E+03 E0= -.76862472E+03  d E =-.143902E-08  mag=     1.0000
   1 F= -.76892527E+03 E0= -.76892527E+03  d E =-.768925E+03  mag=     1.0000
   2 F= -.76903514E+03 E0= -.76903514E+03  d E =-.769035E+03  mag=     1.0000
   3 F= -.76895604E+03 E0= -.76895604E+03  d E =-.768956E+03  mag=     1.0000
   4 F= -.76912413E+03 E0= -.76912413E+03  d E =-.769124E+03  mag=     1.0000
   5 F= -.76900600E+03 E0= -.76900600E+03  d E =-.769006E+03  mag=     1.0000
   6 F= -.76914593E+03 E0= -.76914593E+03  d E =-.769146E+03  mag=     1.0000
   7 F= -.76910869E+03 E0= -.76910869E+03  d E =-.769109E+03  mag=     1.0000
   8 F= -.76915074E+03 E0= -.76915074E+03  d E =-.769151E+03  mag=     1.0000
   9 F= -.76912349E+03 E0= -.76912349E+03  d E =-.769123E+03  mag=     1.0000
  10 F= -.76915259E+03 E0= -.76915259E+03  d E =-.769153E+03  mag=     1.0000
  11 F= -.76914723E+03 E0= -.76914723E+03  d E =-.769147E+03  mag=     1.0000
  12 F= -.76915420E+03 E0= -.76915420E+03  d E =-.769154E+03  mag=     1.0000
  13 F= -.76915312E+03 E0= -.76915312E+03  d E =-.769153E+03  mag=     1.0000
  14 F= -.76915537E+03 E0= -.76915537E+03  d E =-.769155E+03  mag=     1.0000
  15 F= -.76915240E+03 E0= -.76915240E+03  d E =-.769152E+03  mag=     1.0000
   1 F= -.76915455E+03 E0= -.76915455E+03  d E =-.122543E-10  mag=     1.0000

       N       E                     dE             d eps       ncg     rms          rms(c)
DAV:   1    -0.769154536907E+03   -0.76915E+03   -0.99727E-04   568   0.197E-01    0.508E-02
DAV:   2    -0.769154546283E+03   -0.93768E-05   -0.18107E-04   480   0.540E-02    0.450E-02
DAV:   3    -0.769154554528E+03   -0.82448E-05   -0.96698E-05   468   0.375E-02
   1 F= -.76915455E+03 E0= -.76915455E+03  d E =-.122543E-10  mag=     1.0000

  free  energy   TOTEN  =      -769.15455453 eV
  energy  without entropy=     -769.15455453  energy(sigma->0) =     -769.15455453
```

It started from PET-OMat's structure, with the bonds round one or two ions bent to hold the extra charge, slightly shaken. In 17 steps F fell by 0.53 eV, E0 ended at −769.1545 eV, and the largest force ended at 0.109 eV/Å. The cell's moment is 1.00 μB, against 0.00 without the defect. The relaxation and the second sampling of k took 97 min of wall time on 16 CPU cores.

Its atoms are F 1 to 4, Si 5 to 16, S 17 to 51, Cl 52, Cu 53 to 56 and Ce 57 to 64. These are the relaxed atoms nearest to the defect, and any others that moved far, with the moments that VASP found in their spheres.

| Atom | From the defect (Å) | Offset x, y, z (Å) | Moved (Å) | Moment (μB) |
|---|---|---|---|---|
| Cl52 (the defect's) | 0.00 | 0.00 0.00 0.00 | 0.16 | 0.00 |
| Si11 | 2.14 | 1.37 1.54 0.59 | 0.11 | 0.02 |
| Ce60 | 3.24 | 1.07 0.37 −3.04 | 0.21 | −0.97 |
| S19 | 3.28 | −0.04 2.89 1.55 | 0.12 | −0.01 |
| S28 | 3.29 | 0.39 −2.87 −1.56 | 0.02 | 0.00 |
| Ce58 | 3.30 | −2.46 2.18 −0.20 | 0.16 | 1.16 |
| F2 | 3.34 | −1.58 −1.91 2.24 | 0.02 | 0.00 |
| S47 | 3.37 | 1.90 2.53 −1.15 | 0.12 | 0.00 |
| S40 | 3.54 | 2.96 0.87 1.73 | 0.08 | 0.00 |
| S50 | 3.68 | 1.39 −2.75 2.01 | 0.04 | 0.00 |
| S31 | 3.74 | −1.38 1.98 −2.86 | 0.17 | −0.01 |
| Cu56 | 3.82 | 2.39 −0.97 2.81 | 0.05 | 0.00 |
| S27 | 3.86 | −3.42 −0.54 −1.70 | 0.03 | 0.00 |
| Si9 | 4.08 | −0.49 −2.93 2.80 | 0.03 | 0.00 |

VASP's levels round the last filled one were these, in eV.

```
 spin component 1
 k-point     1 :       0.2300   -0.2720    0.2500
  band No.  band energies     occupation
    212       3.9771      1.00000
    213       3.9921      1.00000
    214       4.0389      1.00000
    215       4.0566      1.00000
    216       4.0854      1.00000
    217       6.2088      1.00000
    218       6.4298      0.00000
    219       6.4394      0.00000
    220       6.5753      0.00000
    221       6.6190      0.00000
    222       6.7531      0.00000
    223       6.7884      0.00000
 spin component 2
 k-point     1 :       0.2300   -0.2720    0.2500
  band No.  band energies     occupation
    211       3.9530      1.00000
    212       3.9813      1.00000
    213       3.9948      1.00000
    214       4.0407      1.00000
    215       4.0611      1.00000
    216       4.0893      1.00000
    217       6.3906      0.00000
    218       6.4919      0.00000
    219       6.5569      0.00000
    220       6.6721      0.00000
    221       6.7314      0.00000
    222       6.8285      0.00000
```

The mean potential at the atoms differs from the perfect cell's so that −0.008 eV is added to each, and the perfect cell's highest filled level, 4.086 eV, is taken away. The shares are from VASP's projections on the atoms.

| Spin | Band | Level (eV) | Filling | Atoms spanned | Largest shares |
|---|---|---|---|---|---|
| up | 217 | 2.11 | 1.00 | 7.3 | Ce58 33%, Ce62 11%, Si5 5% |
| up | 218 | 2.34 | 0.00 | 9.2 | Ce61 27%, Ce62 12%, Ce59 9% |
| down | 216 | −0.01 | 1.00 | 4.9 | Cu53 37%, Cu54 25%, Cu55 6% |
| down | 217 | 2.30 | 0.00 | 16.5 | Ce63 13%, Ce64 12%, Ce60 9% |

The orbital that holds the electron, or part of it, spans 7.3 atoms and lies near the conduction band's edge, so the electron has gone to the band. From this start the defect doesn't localise that carrier, so this isn't counted as a charge state of its own. The carrier is taken as free, which leaves out any weaker binding.

##### Its transition levels

Only charge +1 counts as a state of its own, so no level is found.

#### The Zn-on-Cu substitute, on site Cu1

##### Charge +1

VASP printed this energy after each step of the relaxation, in eV, and then these last iterations.

```
   1 F= -.77558901E+03 E0= -.77558901E+03  d E =-.413532E-40  mag=     0.0000
   1 F= -.77512140E+03 E0= -.77512140E+03  d E =-.775121E+03  mag=     0.0000
   2 F= -.77574626E+03 E0= -.77574626E+03  d E =-.775746E+03  mag=     0.0000
   3 F= -.77563527E+03 E0= -.77563527E+03  d E =-.775635E+03  mag=     0.0000
   4 F= -.77576998E+03 E0= -.77576998E+03  d E =-.775770E+03  mag=    -0.0000
   5 F= -.77570215E+03 E0= -.77570215E+03  d E =-.775702E+03  mag=    -0.0000
   6 F= -.77579329E+03 E0= -.77579329E+03  d E =-.775793E+03  mag=     0.0000
   7 F= -.77576293E+03 E0= -.77576293E+03  d E =-.775763E+03  mag=     0.0000
   8 F= -.77580010E+03 E0= -.77580010E+03  d E =-.775800E+03  mag=    -0.0000
   9 F= -.77578102E+03 E0= -.77578102E+03  d E =-.775781E+03  mag=     0.0000
  10 F= -.77580333E+03 E0= -.77580333E+03  d E =-.775803E+03  mag=    -0.0000
  11 F= -.77579721E+03 E0= -.77579721E+03  d E =-.775797E+03  mag=    -0.0000
  12 F= -.77580421E+03 E0= -.77580421E+03  d E =-.775804E+03  mag=     0.0000
  13 F= -.77579659E+03 E0= -.77579659E+03  d E =-.775797E+03  mag=    -0.0000
  14 F= -.77580475E+03 E0= -.77580475E+03  d E =-.775805E+03  mag=    -0.0000
  15 F= -.77579811E+03 E0= -.77579811E+03  d E =-.775798E+03  mag=    -0.0000
   1 F= -.77579910E+03 E0= -.77579910E+03  d E =-.396347E-17  mag=    -0.0000

       N       E                     dE             d eps       ncg     rms          rms(c)
DAV:   1    -0.775799086704E+03   -0.77580E+03   -0.54803E-04   528   0.545E-02    0.294E-02
DAV:   2    -0.775799093278E+03   -0.65743E-05   -0.99981E-05   480   0.501E-02    0.235E-02
DAV:   3    -0.775799097708E+03   -0.44301E-05   -0.46483E-05   480   0.231E-02
   1 F= -.77579910E+03 E0= -.77579910E+03  d E =-.396347E-17  mag=    -0.0000

  free  energy   TOTEN  =      -775.79909771 eV
  energy  without entropy=     -775.79909771  energy(sigma->0) =     -775.79909771
```

At this charge every ion could keep its nominal one. It started from the perfect crystal's positions, slightly shaken. In 17 steps F fell by 0.21 eV, E0 ended at −775.7991 eV, and the largest force ended at 0.140 eV/Å. The cell's moment is 0.00 μB, against 0.00 without the defect. The relaxation and the second sampling of k took 112 min of wall time on 16 CPU cores.

Its atoms are F 1 to 4, Si 5 to 16, S 17 to 52, Cu 53 to 55, Zn 56 and Ce 57 to 64. These are the relaxed atoms nearest to the defect, and any others that moved far, with the moments that VASP found in their spheres.

| Atom | From the defect (Å) | Offset x, y, z (Å) | Moved (Å) | Moment (μB) |
|---|---|---|---|---|
| Zn56 (the defect's) | 0.00 | 0.00 0.00 0.00 | 0.11 | 0.00 |
| S52 | 2.23 | 0.97 −1.85 0.80 | 0.06 | 0.00 |
| S22 | 2.23 | −0.60 1.87 1.06 | 0.07 | 0.00 |
| S42 | 2.32 | −0.72 −0.27 −2.19 | 0.02 | 0.00 |
| S38 | 2.76 | 2.01 1.39 −1.29 | 0.06 | 0.00 |
| F3 | 3.26 | −3.06 −1.02 0.52 | 0.10 | 0.00 |
| Si12 | 3.28 | 0.61 1.20 −2.99 | 0.03 | 0.00 |
| Si8 | 3.49 | 1.05 2.42 2.29 | 0.05 | 0.00 |
| Si10 | 3.49 | 2.85 −2.02 −0.02 | 0.05 | 0.00 |
| S45 | 3.87 | 2.41 0.96 2.87 | 0.04 | 0.00 |
| S50 | 3.93 | −1.49 −2.55 2.59 | 0.06 | 0.00 |
| S19 | 3.96 | 2.91 −1.63 −2.12 | 0.03 | 0.00 |
| F1 | 4.12 | 3.95 −1.01 0.54 | 0.03 | 0.00 |
| Si15 | 4.31 | 2.38 3.48 −0.86 | 0.05 | 0.00 |

VASP's levels round the last filled one were these, in eV.

```
 spin component 1
 k-point     1 :       0.2300   -0.2720    0.2500
  band No.  band energies     occupation
    211       3.9500      1.00000
    212       3.9936      1.00000
    213       4.0410      1.00000
    214       4.0711      1.00000
    215       4.0917      1.00000
    216       4.1129      1.00000
    217       6.2886      0.00000
    218       6.3893      0.00000
    219       6.4618      0.00000
    220       6.5961      0.00000
    221       6.6435      0.00000
    222       6.7715      0.00000
 spin component 2
 k-point     1 :       0.2300   -0.2720    0.2500
  band No.  band energies     occupation
    211       3.9496      1.00000
    212       3.9939      1.00000
    213       4.0402      1.00000
    214       4.0718      1.00000
    215       4.0915      1.00000
    216       4.1121      1.00000
    217       6.3079      0.00000
    218       6.4081      0.00000
    219       6.4674      0.00000
    220       6.5843      0.00000
    221       6.6203      0.00000
    222       6.7581      0.00000
```

The mean potential at the atoms differs from the perfect cell's so that +0.022 eV is added to each, and the perfect cell's highest filled level, 4.086 eV, is taken away. The shares are from VASP's projections on the atoms.

| Spin | Band | Level (eV) | Filling | Atoms spanned | Largest shares |
|---|---|---|---|---|---|
| up | 216 | 0.05 | 1.00 | 5.8 | Cu54 27%, Cu53 24%, Cu55 19% |
| up | 217 | 2.22 | 0.00 | 11 | Ce61 23%, Ce57 14%, Ce58 5% |
| down | 216 | 0.05 | 1.00 | 5.6 | Cu53 29%, Cu54 25%, Cu55 17% |
| down | 217 | 2.24 | 0.00 | 14.6 | Ce59 16%, Ce63 11%, Ce61 11% |

VASP's potentials at the atoms were these, in eV.

```
       1 -81.0469       2 -80.9106       3 -80.9798       4 -80.9729       5 -88.6776
       6 -88.8286       7 -88.8534       8 -88.8713       9 -89.2079      10 -89.3866
      11 -88.6548      12 -89.0199      13 -88.7561      14 -88.7119      15 -89.2893
      16 -89.2197      17 -90.5289      18 -90.4539      19 -90.4988      20 -90.4919
      21 -89.8524      22 -89.9962      23 -89.5609      24 -89.8709      25 -89.6977
      26 -89.3223      27 -89.4259      28 -89.7547      29 -89.5794      30 -89.4946
      31 -89.5478      32 -89.5334      33 -89.6063      34 -89.5710      35 -90.4397
      36 -90.5349      37 -90.4491      38 -90.7335      39 -89.7941      40 -89.5608
      41 -89.5349      42 -90.2498      43 -89.7881      44 -89.3771      45 -89.4579
      46 -89.6459      47 -89.5793      48 -89.5048      49 -89.6106      50 -89.4537
      51 -89.5961      52 -89.9238      53 -70.7961      54 -70.8521      55 -70.8183
      56 -40.6291      57 -85.4075      58 -85.2496      59 -85.3179      60 -85.3059
      61 -85.4678      62 -85.2189      63 -85.2673      64 -85.4309
```

The point-charge model gives +0.183 eV for the images. Beyond 5.02 Å the 38 far atoms' potentials differ from the model's by +0.037 V, with a scatter of 0.049 V. So E_corr = 0.183 − (+1)(0.037) = +0.146 eV.

E_defect − E_perfect = −775.7991 − (−772.2911) = −3.508 eV.

With the second sampling of k the same atoms gave this.

```
   1 F= -.77572562E+03 E0= -.77572562E+03  d E =-.143805E-32  mag=    -0.0000
```

There the difference is −775.7256 − (−772.1946) = −3.531 eV. The error bar is √(0.023² + 0.049² + 0.012²), which is rounded to 0.06 eV.

Against the pure elements, with E_F = 0, E_f = −3.508 + (0.146) + (−10.534) − (−8.562) + (+1)(4.117) = −1.22 ± 0.06 eV. It becomes −1.22 + (0.03) − (−1.01) = −0.18 eV when fixed by the rival phases.

##### Charge 0

VASP printed this energy after each step of the relaxation, in eV, and then these last iterations.

```
   1 F= -.76931413E+03 E0= -.76931413E+03  d E =-.346195E-07  mag=     1.0000
   1 F= -.76927755E+03 E0= -.76927755E+03  d E =-.769278E+03  mag=     1.0000
   2 F= -.76953198E+03 E0= -.76953198E+03  d E =-.769532E+03  mag=     1.0000
   3 F= -.76937147E+03 E0= -.76937147E+03  d E =-.769371E+03  mag=     1.0000
   4 F= -.76955107E+03 E0= -.76955107E+03  d E =-.769551E+03  mag=     1.0000
   5 F= -.76949462E+03 E0= -.76949462E+03  d E =-.769495E+03  mag=     1.0000
   6 F= -.76956940E+03 E0= -.76956940E+03  d E =-.769569E+03  mag=     1.0000
   7 F= -.76953041E+03 E0= -.76953041E+03  d E =-.769530E+03  mag=     1.0000
   8 F= -.76957415E+03 E0= -.76957415E+03  d E =-.769574E+03  mag=     1.0000
   9 F= -.76955483E+03 E0= -.76955483E+03  d E =-.769555E+03  mag=     1.0000
  10 F= -.76957808E+03 E0= -.76957808E+03  d E =-.769578E+03  mag=     1.0000
  11 F= -.76956946E+03 E0= -.76956946E+03  d E =-.769569E+03  mag=     1.0000
  12 F= -.76958153E+03 E0= -.76958153E+03  d E =-.769582E+03  mag=     1.0000
  13 F= -.76956692E+03 E0= -.76956692E+03  d E =-.769567E+03  mag=     1.0000
  14 F= -.76958461E+03 E0= -.76958461E+03  d E =-.769585E+03  mag=     1.0000
  15 F= -.76957450E+03 E0= -.76957450E+03  d E =-.769574E+03  mag=     1.0000
  16 F= -.76958534E+03 E0= -.76958534E+03  d E =-.769585E+03  mag=     1.0000
  17 F= -.76956836E+03 E0= -.76956836E+03  d E =-.769568E+03  mag=     1.0000
  18 F= -.76958404E+03 E0= -.76958404E+03  d E =-.769584E+03  mag=     1.0000
  19 F= -.76954472E+03 E0= -.76954472E+03  d E =-.769545E+03  mag=     1.0000
   1 F= -.76958742E+03 E0= -.76958742E+03  d E =-.194894E-08  mag=     1.0000

       N       E                     dE             d eps       ncg     rms          rms(c)
DAV:   1    -0.769587394897E+03   -0.76959E+03   -0.14652E-03   576   0.149E-01    0.582E-02
DAV:   2    -0.769587407125E+03   -0.12228E-04   -0.22093E-04   512   0.768E-02    0.483E-02
DAV:   3    -0.769587417183E+03   -0.10058E-04   -0.12386E-04   464   0.440E-02
   1 F= -.76958742E+03 E0= -.76958742E+03  d E =-.194894E-08  mag=     1.0000

  free  energy   TOTEN  =      -769.58741718 eV
  energy  without entropy=     -769.58741718  energy(sigma->0) =     -769.58741718
```

It started from PET-OMat's structure, with the bonds round one or two ions bent to hold the extra charge, slightly shaken. In 21 steps F fell by 0.27 eV, E0 ended at −769.5874 eV, and the largest force ended at 0.093 eV/Å. The cell's moment is 1.00 μB, against 0.00 without the defect. The relaxation and the second sampling of k took 151 min of wall time on 16 CPU cores.

Its atoms are F 1 to 4, Si 5 to 16, S 17 to 52, Cu 53 to 55, Zn 56 and Ce 57 to 64. These are the relaxed atoms nearest to the defect, and any others that moved far, with the moments that VASP found in their spheres.

| Atom | From the defect (Å) | Offset x, y, z (Å) | Moved (Å) | Moment (μB) |
|---|---|---|---|---|
| Zn56 (the defect's) | 0.00 | 0.00 0.00 0.00 | 0.23 | 0.03 |
| S22 | 2.25 | −0.74 1.81 1.11 | 0.07 | 0.01 |
| S52 | 2.25 | 0.87 −1.88 0.89 | 0.09 | 0.01 |
| S42 | 2.32 | −0.84 −0.30 −2.14 | 0.03 | −0.01 |
| S38 | 2.66 | 1.90 1.36 −1.26 | 0.05 | 0.00 |
| Si12 | 3.24 | 0.48 1.15 −2.99 | 0.09 | 0.04 |
| F3 | 3.43 | −3.20 −1.08 0.60 | 0.05 | 0.00 |
| Si8 | 3.44 | 0.93 2.37 2.31 | 0.05 | 0.02 |
| Si10 | 3.44 | 2.74 −2.08 0.05 | 0.05 | 0.00 |
| S45 | 3.83 | 2.31 0.93 2.90 | 0.05 | 0.00 |
| S19 | 3.85 | 2.79 −1.68 −2.06 | 0.04 | 0.00 |
| S50 | 4.04 | −1.61 −2.60 2.65 | 0.05 | 0.00 |
| F1 | 4.06 | 3.86 −1.08 0.59 | 0.04 | 0.00 |
| Si15 | 4.21 | 2.29 3.44 −0.82 | 0.03 | 0.00 |

VASP's levels round the last filled one were these, in eV.

```
 spin component 1
 k-point     1 :       0.2300   -0.2720    0.2500
  band No.  band energies     occupation
    212       3.9561      1.00000
    213       3.9984      1.00000
    214       4.0175      1.00000
    215       4.0437      1.00000
    216       4.0899      1.00000
    217       6.1700      1.00000
    218       6.3619      0.00000
    219       6.4223      0.00000
    220       6.5522      0.00000
    221       6.5979      0.00000
    222       6.7413      0.00000
    223       6.7959      0.00000
 spin component 2
 k-point     1 :       0.2300   -0.2720    0.2500
  band No.  band energies     occupation
    211       3.8948      1.00000
    212       3.9612      1.00000
    213       4.0025      1.00000
    214       4.0211      1.00000
    215       4.0478      1.00000
    216       4.0929      1.00000
    217       6.3279      0.00000
    218       6.4190      0.00000
    219       6.4686      0.00000
    220       6.6206      0.00000
    221       6.6626      0.00000
    222       6.7479      0.00000
```

The mean potential at the atoms differs from the perfect cell's so that +0.014 eV is added to each, and the perfect cell's highest filled level, 4.086 eV, is taken away. The shares are from VASP's projections on the atoms.

| Spin | Band | Level (eV) | Filling | Atoms spanned | Largest shares |
|---|---|---|---|---|---|
| up | 217 | 2.10 | 1.00 | 7.9 | Ce61 32%, Ce57 9%, Si12 6% |
| up | 218 | 2.29 | 0.00 | 13.4 | Ce61 15%, Ce57 14%, Ce62 13% |
| down | 216 | 0.02 | 1.00 | 4 | Cu54 41%, Cu55 27%, S24 5% |
| down | 217 | 2.26 | 0.00 | 14.1 | Ce64 17%, Ce63 10%, Ce60 10% |

The orbital that holds the electron, or part of it, spans 7.9 atoms and lies near the conduction band's edge, so the electron has gone to the band. From this start the defect doesn't localise that carrier, so this isn't counted as a charge state of its own. The carrier is taken as free, which leaves out any weaker binding.

##### Its transition levels

Only charge +1 counts as a state of its own, so no level is found.

#### The O-on-F substitute, on site F1

##### Charge 0

VASP printed this energy after each step of the relaxation, in eV, and then these last iterations.

```
   1 F= -.77300512E+03 E0= -.77300505E+03  d E =-.142086E-03  mag=    -1.0000
   1 F= -.77311547E+03 E0= -.77311547E+03  d E =-.773115E+03  mag=    -1.0000
   2 F= -.77319389E+03 E0= -.77319389E+03  d E =-.773194E+03  mag=    -1.0000
   3 F= -.77327127E+03 E0= -.77327127E+03  d E =-.773271E+03  mag=    -1.0000
   4 F= -.77325162E+03 E0= -.77325162E+03  d E =-.773252E+03  mag=    -1.0000
   5 F= -.77331166E+03 E0= -.77331166E+03  d E =-.773312E+03  mag=    -1.0000
   6 F= -.77330860E+03 E0= -.77330859E+03  d E =-.773309E+03  mag=    -1.0000
   7 F= -.77335924E+03 E0= -.77335924E+03  d E =-.773359E+03  mag=    -1.0000
   8 F= -.77332097E+03 E0= -.77332097E+03  d E =-.773321E+03  mag=    -1.0000
   9 F= -.77341238E+03 E0= -.77341238E+03  d E =-.773412E+03  mag=    -1.0000
  10 F= -.77338789E+03 E0= -.77338789E+03  d E =-.773388E+03  mag=    -1.0000
  11 F= -.77342067E+03 E0= -.77342067E+03  d E =-.773421E+03  mag=    -1.0000
  12 F= -.77340655E+03 E0= -.77340655E+03  d E =-.773407E+03  mag=    -1.0000
  13 F= -.77342298E+03 E0= -.77342298E+03  d E =-.773423E+03  mag=    -1.0000
  14 F= -.77340338E+03 E0= -.77340338E+03  d E =-.773403E+03  mag=    -1.0000
  15 F= -.77341861E+03 E0= -.77341861E+03  d E =-.773419E+03  mag=    -1.0000
  16 F= -.77338164E+03 E0= -.77338164E+03  d E =-.773382E+03  mag=    -1.0000
  17 F= -.77342814E+03 E0= -.77342814E+03  d E =-.773428E+03  mag=    -1.0000
  18 F= -.77337069E+03 E0= -.77337069E+03  d E =-.773371E+03  mag=    -1.0000
  19 F= -.77343053E+03 E0= -.77343053E+03  d E =-.773431E+03  mag=    -1.0000
  20 F= -.77341305E+03 E0= -.77341305E+03  d E =-.773413E+03  mag=    -1.0000
  21 F= -.77342816E+03 E0= -.77342816E+03  d E =-.773428E+03  mag=    -1.0000
  22 F= -.77340401E+03 E0= -.77340401E+03  d E =-.773404E+03  mag=    -1.0000
  23 F= -.77342871E+03 E0= -.77342871E+03  d E =-.773429E+03  mag=    -1.0000
  24 F= -.77341705E+03 E0= -.77341705E+03  d E =-.773417E+03  mag=    -1.0000
   1 F= -.77341876E+03 E0= -.77341876E+03  d E =-.769404E-06  mag=    -1.0000

       N       E                     dE             d eps       ncg     rms          rms(c)
DAV:   1    -0.773418977521E+03   -0.77342E+03   -0.35686E-03   544   0.819E-02    0.419E-01
DAV:   2    -0.773418824084E+03    0.15344E-03   -0.31663E-04   488   0.863E-02    0.315E-01
DAV:   3    -0.773418764846E+03    0.59239E-04   -0.22197E-04   480   0.631E-02
   1 F= -.77341876E+03 E0= -.77341876E+03  d E =-.769404E-06  mag=    -1.0000

  free  energy   TOTEN  =      -773.41876485 eV
  energy  without entropy=     -773.41876408  energy(sigma->0) =     -773.41876446
```

It started from PET-OMat's structure, with the bonds round one or two ions bent to hold the extra charge, slightly shaken. In 26 steps F fell by 0.41 eV, E0 ended at −773.4188 eV, and the largest force ended at 0.215 eV/Å. The cell's moment is −1.00 μB, against 0.00 without the defect. The relaxation and the second sampling of k took 199 min of wall time on 16 CPU cores.

Its atoms are O 1, F 2 to 4, Si 5 to 16, S 17 to 52, Cu 53 to 56 and Ce 57 to 64. These are the relaxed atoms nearest to the defect, and any others that moved far, with the moments that VASP found in their spheres.

| Atom | From the defect (Å) | Offset x, y, z (Å) | Moved (Å) | Moment (μB) |
|---|---|---|---|---|
| O1 (the defect's) | 0.00 | 0.00 0.00 0.00 | 0.44 | −0.03 |
| Si10 | 1.57 | −1.17 −0.97 −0.39 | 0.41 | 0.00 |
| Cu55 | 1.91 | 1.89 0.24 −0.19 | 0.98 | −0.33 |
| S19 | 3.01 | −1.34 −0.78 −2.58 | 0.04 | 0.00 |
| S32 | 3.08 | 1.29 −1.74 2.19 | 0.10 | −0.01 |
| S52 | 3.24 | −3.10 −0.84 0.42 | 0.35 | −0.05 |
| S17 | 3.32 | −1.04 −3.16 0.00 | 0.14 | 0.00 |
| S40 | 3.34 | 2.17 2.45 0.64 | 0.17 | −0.03 |
| S24 | 3.39 | 2.08 0.49 −2.62 | 0.06 | −0.02 |
| S45 | 3.60 | −1.90 1.79 2.48 | 0.06 | 0.00 |
| S38 | 3.63 | −2.25 2.23 −1.78 | 0.00 | 0.00 |
| S34 | 3.83 | 3.67 −1.02 0.34 | 0.04 | −0.03 |
| Si7 | 3.88 | 0.33 −3.50 1.64 | 0.02 | 0.00 |
| S41 | 4.09 | 1.58 −2.88 −2.44 | 0.07 | −0.01 |

VASP's levels round the last filled one were these, in eV.

```
 spin component 1
 k-point     1 :       0.2300   -0.2720    0.2500
  band No.  band energies     occupation
    210       3.7314      1.00000
    211       3.8414      1.00000
    212       3.9239      1.00000
    213       3.9441      1.00000
    214       3.9684      1.00000
    215       4.0281      0.99999
    216       4.1520      0.00001
    217       6.3670      0.00000
    218       6.4665      0.00000
    219       6.5223      0.00000
    220       6.6010      0.00000
    221       6.6632      0.00000
 spin component 2
 k-point     1 :       0.2300   -0.2720    0.2500
  band No.  band energies     occupation
    211       3.6798      1.00000
    212       3.7403      1.00000
    213       3.8338      1.00000
    214       3.8459      1.00000
    215       3.8972      1.00000
    216       3.9323      1.00000
    217       6.3789      0.00000
    218       6.4645      0.00000
    219       6.5273      0.00000
    220       6.6061      0.00000
    221       6.6510      0.00000
    222       6.7911      0.00000
```

The mean potential at the atoms differs from the perfect cell's so that +0.016 eV is added to each, and the perfect cell's highest filled level, 4.086 eV, is taken away. The shares are from VASP's projections on the atoms.

| Spin | Band | Level (eV) | Filling | Atoms spanned | Largest shares |
|---|---|---|---|---|---|
| up | 215 | −0.04 | 1.00 | 5.4 | Cu53 30%, Cu55 28%, Cu54 8% |
| up | 216 | 0.08 | 0.00 | 5.2 | Cu55 39%, Cu53 15%, Cu56 7% |
| down | 216 | −0.14 | 1.00 | 2.5 | Cu54 62%, S33 9%, S39 6% |
| down | 217 | 2.31 | 0.00 | 15.1 | Ce59 15%, Ce60 12%, Ce64 10% |

The orbital that holds the hole, or part of it, spans 5.2 atoms and lies near the valence band's edge, so the hole has gone to the band. From this start the defect doesn't localise that carrier, so this isn't counted as a charge state of its own. The carrier is taken as free, which leaves out any weaker binding.

##### Charge −1

VASP printed this energy after each step of the relaxation, in eV, and then these last iterations.

```
   1 F= -.76824822E+03 E0= -.76824822E+03  d E =-.765829E-50  mag=    -0.0000
   1 F= -.76848314E+03 E0= -.76848314E+03  d E =-.768483E+03  mag=     0.0000
   2 F= -.76860480E+03 E0= -.76860480E+03  d E =-.768605E+03  mag=     0.0000
   3 F= -.76868254E+03 E0= -.76868254E+03  d E =-.768683E+03  mag=     0.0000
   4 F= -.76879473E+03 E0= -.76879473E+03  d E =-.768795E+03  mag=     0.0000
   5 F= -.76894921E+03 E0= -.76894921E+03  d E =-.768949E+03  mag=    -0.0000
   6 F= -.76900857E+03 E0= -.76900857E+03  d E =-.769009E+03  mag=     0.0000
   7 F= -.76886690E+03 E0= -.76886690E+03  d E =-.768867E+03  mag=     0.0000
   8 F= -.76918253E+03 E0= -.76918253E+03  d E =-.769183E+03  mag=    -0.0000
   9 F= -.76915488E+03 E0= -.76915488E+03  d E =-.769155E+03  mag=     0.0000
  10 F= -.76920838E+03 E0= -.76920838E+03  d E =-.769208E+03  mag=    -0.0000
  11 F= -.76920843E+03 E0= -.76920843E+03  d E =-.769208E+03  mag=    -0.0000
  12 F= -.76922047E+03 E0= -.76922047E+03  d E =-.769220E+03  mag=    -0.0000
  13 F= -.76920901E+03 E0= -.76920901E+03  d E =-.769209E+03  mag=     0.0000
  14 F= -.76922600E+03 E0= -.76922600E+03  d E =-.769226E+03  mag=     0.0000
  15 F= -.76921846E+03 E0= -.76921846E+03  d E =-.769218E+03  mag=    -0.0000
  16 F= -.76922801E+03 E0= -.76922801E+03  d E =-.769228E+03  mag=    -0.0000
  17 F= -.76922156E+03 E0= -.76922156E+03  d E =-.769222E+03  mag=    -0.0000
  18 F= -.76922648E+03 E0= -.76922648E+03  d E =-.769226E+03  mag=    -0.0000
  19 F= -.76921593E+03 E0= -.76921593E+03  d E =-.769216E+03  mag=    -0.0000
  20 F= -.76922803E+03 E0= -.76922803E+03  d E =-.769228E+03  mag=    -0.0000
  21 F= -.76921782E+03 E0= -.76921782E+03  d E =-.769218E+03  mag=     0.0000
   1 F= -.76922077E+03 E0= -.76922077E+03  d E =-.140382E-11  mag=     0.0000

       N       E                     dE             d eps       ncg     rms          rms(c)
DAV:   1    -0.769220743613E+03   -0.76922E+03   -0.57797E-04   544   0.127E-01    0.278E-02
DAV:   2    -0.769220761528E+03   -0.17915E-04   -0.19582E-04   520   0.580E-02    0.230E-02
DAV:   3    -0.769220771987E+03   -0.10459E-04   -0.10258E-04   488   0.436E-02
   1 F= -.76922077E+03 E0= -.76922077E+03  d E =-.140382E-11  mag=     0.0000

  free  energy   TOTEN  =      -769.22077199 eV
  energy  without entropy=     -769.22077199  energy(sigma->0) =     -769.22077199
```

At this charge every ion could keep its nominal one. It started from the perfect crystal's positions, slightly shaken. In 23 steps F fell by 0.97 eV, E0 ended at −769.2208 eV, and the largest force ended at 0.163 eV/Å. The cell's moment is 0.00 μB, against 0.00 without the defect. The relaxation and the second sampling of k took 144 min of wall time on 16 CPU cores.

Its atoms are O 1, F 2 to 4, Si 5 to 16, S 17 to 52, Cu 53 to 56 and Ce 57 to 64. These are the relaxed atoms nearest to the defect, and any others that moved far, with the moments that VASP found in their spheres.

| Atom | From the defect (Å) | Offset x, y, z (Å) | Moved (Å) | Moment (μB) |
|---|---|---|---|---|
| O1 (the defect's) | 0.00 | 0.00 0.00 0.00 | 0.40 | 0.00 |
| Si10 | 1.56 | −1.18 −0.93 −0.40 | 0.38 | 0.00 |
| Cu55 | 1.98 | 1.89 0.48 −0.33 | 0.87 | 0.00 |
| S19 | 3.01 | −1.34 −0.72 −2.60 | 0.03 | 0.00 |
| S32 | 3.02 | 1.26 −1.66 2.19 | 0.10 | 0.00 |
| S52 | 3.25 | −3.13 −0.82 0.33 | 0.28 | 0.01 |
| S17 | 3.29 | −1.04 −3.12 −0.02 | 0.11 | 0.00 |
| S24 | 3.43 | 2.08 0.59 −2.66 | 0.03 | −0.01 |
| S40 | 3.43 | 2.19 2.58 0.58 | 0.12 | 0.00 |
| S45 | 3.59 | −1.85 1.86 2.44 | 0.03 | 0.00 |
| S38 | 3.68 | −2.24 2.29 −1.81 | 0.02 | 0.00 |
| S34 | 3.71 | 3.57 −0.97 0.26 | 0.14 | 0.00 |
| Si7 | 3.81 | 0.33 −3.43 1.63 | 0.03 | 0.00 |
| S41 | 4.07 | 1.58 −2.80 −2.49 | 0.09 | 0.00 |

VASP's levels round the last filled one were these, in eV.

```
 spin component 1
 k-point     1 :       0.2300   -0.2720    0.2500
  band No.  band energies     occupation
    211       3.9891      1.00000
    212       4.0279      1.00000
    213       4.0843      1.00000
    214       4.2072      1.00000
    215       4.3245      1.00000
    216       4.4488      1.00000
    217       6.3495      0.00000
    218       6.4396      0.00000
    219       6.5234      0.00000
    220       6.5992      0.00000
    221       6.6479      0.00000
    222       6.7837      0.00000
 spin component 2
 k-point     1 :       0.2300   -0.2720    0.2500
  band No.  band energies     occupation
    211       3.9912      1.00000
    212       4.0280      1.00000
    213       4.0824      1.00000
    214       4.2065      1.00000
    215       4.3212      1.00000
    216       4.4449      1.00000
    217       6.3410      0.00000
    218       6.4559      0.00000
    219       6.5055      0.00000
    220       6.6272      0.00000
    221       6.6665      0.00000
    222       6.7544      0.00000
```

The mean potential at the atoms differs from the perfect cell's so that −0.017 eV is added to each, and the perfect cell's highest filled level, 4.086 eV, is taken away. The shares are from VASP's projections on the atoms.

| Spin | Band | Level (eV) | Filling | Atoms spanned | Largest shares |
|---|---|---|---|---|---|
| up | 214 | 0.10 | 1.00 | 1.8 | Cu55 74%, Cu53 5%, O1 4% |
| up | 215 | 0.22 | 1.00 | 1.6 | Cu55 79%, S40 4%, O1 4% |
| up | 216 | 0.35 | 1.00 | 1.6 | Cu55 79%, S34 4%, O1 4% |
| up | 217 | 2.25 | 0.00 | 14.3 | Ce61 15%, Ce58 13%, Ce62 12% |
| down | 214 | 0.10 | 1.00 | 1.8 | Cu55 74%, Cu53 5%, O1 4% |
| down | 215 | 0.22 | 1.00 | 1.6 | Cu55 79%, O1 4%, S40 4% |
| down | 216 | 0.34 | 1.00 | 1.6 | Cu55 78%, S34 4%, O1 4% |
| down | 217 | 2.24 | 0.00 | 12.7 | Ce59 20%, Ce63 10%, Ce60 9% |

VASP's potentials at the atoms were these, in eV.

```
       1 -73.5910       2 -81.0222       3 -80.9492       4 -81.0368       5 -88.7831
       6 -88.8356       7 -88.8377       8 -88.7757       9 -89.2819      10 -88.2328
      11 -88.6737      12 -88.8893      13 -88.9202      14 -88.6994      15 -89.2971
      16 -89.2626      17 -90.3499      18 -90.4981      19 -90.2366      20 -90.4598
      21 -89.9322      22 -89.6440      23 -89.6824      24 -89.7945      25 -89.7426
      26 -89.3670      27 -89.3773      28 -89.7768      29 -89.5955      30 -89.5849
      31 -89.5461      32 -89.5311      33 -89.6337      34 -89.5098      35 -90.5373
      36 -90.5363      37 -90.4994      38 -90.5633      39 -89.9721      40 -89.4269
      41 -89.5747      42 -89.9264      43 -89.6926      44 -89.4086      45 -89.4110
      46 -89.7254      47 -89.4445      48 -89.5636      49 -89.5736      50 -89.6125
      51 -89.6646      52 -89.4041      53 -70.8914      54 -70.9610      55 -70.3600
      56 -70.9227      57 -85.3422      58 -85.2695      59 -85.3521      60 -85.3072
      61 -85.4180      62 -85.3091      63 -85.2379      64 -85.3639
```

The point-charge model gives +0.183 eV for the images. Beyond 5.02 Å the 39 far atoms' potentials differ from the model's by −0.026 V, with a scatter of 0.040 V. So E_corr = 0.183 − (−1)(−0.026) = +0.158 eV.

E_defect − E_perfect = −769.2208 − (−772.2911) = 3.070 eV.

With the second sampling of k the same atoms gave this.

```
   1 F= -.76910107E+03 E0= -.76910107E+03  d E =-.150627E-11  mag=     0.0000
```

There the difference is −769.1011 − (−772.1946) = 3.093 eV. The error bar is √(0.023² + 0.040² + 0.013²), which is rounded to 0.05 eV.

Against the pure elements, with E_F = 0, E_f = 3.070 + (0.158) + (−2.857) − (−5.676) + (−1)(4.117) = 1.93 ± 0.05 eV. It becomes 1.93 + (−4.15) − (−4.56) = 2.34 eV when fixed by the rival phases.

##### Its transition levels

Only charge −1 counts as a state of its own, so no level is found.

#### The Al-on-Si substitute, on site Si3

##### Charge 0

VASP printed this energy after each step of the relaxation, in eV, and then these last iterations.

```
   1 F= -.77062242E+03 E0= -.77062058E+03  d E =-.367003E-02  mag=    -1.0000
   1 F= -.77064003E+03 E0= -.77063946E+03  d E =-.770640E+03  mag=    -1.0000
   2 F= -.77080491E+03 E0= -.77080412E+03  d E =-.770805E+03  mag=    -1.0000
   3 F= -.77077534E+03 E0= -.77077459E+03  d E =-.770775E+03  mag=    -1.0000
   4 F= -.77086560E+03 E0= -.77086528E+03  d E =-.770866E+03  mag=    -1.0000
   5 F= -.77079104E+03 E0= -.77079037E+03  d E =-.770791E+03  mag=    -1.0000
   6 F= -.77088241E+03 E0= -.77088195E+03  d E =-.770882E+03  mag=    -1.0000
   7 F= -.77079029E+03 E0= -.77078931E+03  d E =-.770790E+03  mag=    -1.0000
   8 F= -.77086895E+03 E0= -.77086839E+03  d E =-.770869E+03  mag=    -1.0000
   9 F= -.77081065E+03 E0= -.77081039E+03  d E =-.770811E+03  mag=    -1.0000
  10 F= -.77088967E+03 E0= -.77088913E+03  d E =-.770890E+03  mag=    -1.0000
  11 F= -.77085888E+03 E0= -.77085868E+03  d E =-.770859E+03  mag=    -1.0000
  12 F= -.77090493E+03 E0= -.77090458E+03  d E =-.770905E+03  mag=    -1.0000
  13 F= -.77087119E+03 E0= -.77087101E+03  d E =-.770871E+03  mag=    -1.0000
  14 F= -.77091261E+03 E0= -.77091227E+03  d E =-.770913E+03  mag=    -1.0000
  15 F= -.77089579E+03 E0= -.77089549E+03  d E =-.770896E+03  mag=    -1.0000
  16 F= -.77091304E+03 E0= -.77091282E+03  d E =-.770913E+03  mag=    -1.0000
  17 F= -.77088664E+03 E0= -.77088631E+03  d E =-.770887E+03  mag=    -1.0000
  18 F= -.77091605E+03 E0= -.77091574E+03  d E =-.770916E+03  mag=    -1.0000
  19 F= -.77089884E+03 E0= -.77089846E+03  d E =-.770899E+03  mag=    -1.0000
  20 F= -.77091157E+03 E0= -.77091124E+03  d E =-.770912E+03  mag=    -1.0000
  21 F= -.77087212E+03 E0= -.77087174E+03  d E =-.770872E+03  mag=    -1.0000
   1 F= -.77091819E+03 E0= -.77091789E+03  d E =-.607326E-03  mag=    -1.0000

       N       E                     dE             d eps       ncg     rms          rms(c)
DAV:   1    -0.770918220890E+03   -0.77092E+03   -0.75421E-03   632   0.233E-01    0.268E-01
DAV:   2    -0.770918196855E+03    0.24036E-04   -0.58552E-04   480   0.143E-01    0.229E-01
DAV:   3    -0.770918194315E+03    0.25395E-05   -0.46365E-04   480   0.642E-02
   1 F= -.77091819E+03 E0= -.77091789E+03  d E =-.607326E-03  mag=    -1.0000

  free  energy   TOTEN  =      -770.91819432 eV
  energy  without entropy=     -770.91758699  energy(sigma->0) =     -770.91789065
```

It started from PET-OMat's structure, with the bonds round one or two ions bent to hold the extra charge, slightly shaken. In 23 steps F fell by 0.30 eV, E0 ended at −770.9179 eV, and the largest force ended at 0.237 eV/Å. The cell's moment is −1.00 μB, against 0.00 without the defect. The relaxation and the second sampling of k took 137 min of wall time on 16 CPU cores.

Its atoms are F 1 to 4, Al 5, Si 6 to 16, S 17 to 52, Cu 53 to 56 and Ce 57 to 64. These are the relaxed atoms nearest to the defect, and any others that moved far, with the moments that VASP found in their spheres.

| Atom | From the defect (Å) | Offset x, y, z (Å) | Moved (Å) | Moment (μB) |
|---|---|---|---|---|
| Al5 (the defect's) | 0.00 | 0.00 0.00 0.00 | 0.43 | 0.00 |
| F2 | 1.68 | −1.25 1.05 −0.38 | 0.59 | 0.00 |
| S51 | 2.20 | 1.96 0.17 −0.98 | 0.45 | −0.15 |
| S18 | 2.27 | 0.18 0.26 2.25 | 0.13 | 0.00 |
| S20 | 2.29 | −0.06 −2.26 −0.38 | 0.07 | −0.04 |
| S31 | 3.55 | −2.34 −0.75 −2.55 | 0.06 | 0.00 |
| Si7 | 3.57 | −1.40 −2.55 −2.07 | 0.06 | 0.00 |
| Cu56 | 3.59 | 3.20 1.62 −0.02 | 0.16 | −0.26 |
| Si14 | 3.62 | −1.04 −1.25 3.24 | 0.09 | 0.00 |
| S17 | 3.68 | 1.11 3.22 1.39 | 0.02 | 0.00 |
| S40 | 3.87 | −2.66 −1.90 2.07 | 0.08 | 0.00 |
| Cu54 | 3.90 | −3.54 1.64 0.00 | 0.30 | −0.04 |
| S26 | 4.07 | 0.73 2.79 −2.87 | 0.05 | −0.01 |
| Ce61 | 4.07 | 2.18 −2.29 −2.57 | 0.10 | 0.99 |
| Cu55 | 4.09 | −1.87 −3.55 0.79 | 0.39 | −0.11 |

VASP's levels round the last filled one were these, in eV.

```
 spin component 1
 k-point     1 :       0.2300   -0.2720    0.2500
  band No.  band energies     occupation
    210       3.7239      1.00000
    211       3.8368      1.00000
    212       3.8723      1.00000
    213       3.9453      1.00000
    214       4.0479      1.00000
    215       4.0793      0.99219
    216       4.1476      0.00781
    217       6.3583      0.00000
    218       6.4850      0.00000
    219       6.5267      0.00000
    220       6.6080      0.00000
    221       6.6840      0.00000
 spin component 2
 k-point     1 :       0.2300   -0.2720    0.2500
  band No.  band energies     occupation
    211       3.6803      1.00000
    212       3.7503      1.00000
    213       3.8390      1.00000
    214       3.9038      1.00000
    215       3.9613      1.00000
    216       4.0080      1.00000
    217       6.3506      0.00000
    218       6.4519      0.00000
    219       6.5176      0.00000
    220       6.6377      0.00000
    221       6.6951      0.00000
    222       6.8026      0.00000
```

The mean potential at the atoms differs from the perfect cell's so that 0.000 eV is added to each, and the perfect cell's highest filled level, 4.086 eV, is taken away. The shares are from VASP's projections on the atoms.

| Spin | Band | Level (eV) | Filling | Atoms spanned | Largest shares |
|---|---|---|---|---|---|
| up | 215 | −0.01 | 0.99 | 2.9 | Cu54 57%, Cu53 10%, S39 5% |
| up | 216 | 0.06 | 0.01 | 6 | Cu56 34%, S51 16%, Cu55 14% |
| down | 216 | −0.08 | 1.00 | 4.2 | Cu54 39%, Cu53 28%, S23 5% |
| down | 217 | 2.27 | 0.00 | 10.3 | Ce60 27%, Ce63 7%, Ce64 7% |

The orbital that holds the hole, or part of it, spans 6 atoms and lies near the valence band's edge, so the hole has gone to the band. From this start the defect doesn't localise that carrier, so this isn't counted as a charge state of its own. The carrier is taken as free, which leaves out any weaker binding.

##### Charge −1

VASP printed this energy after each step of the relaxation, in eV, and then these last iterations.

```
   1 F= -.76597445E+03 E0= -.76597445E+03  d E =-.175397E-31  mag=     0.0000
   1 F= -.76634614E+03 E0= -.76634614E+03  d E =-.766346E+03  mag=     0.0000
   2 F= -.76623866E+03 E0= -.76623866E+03  d E =-.766239E+03  mag=     0.0000
   3 F= -.76663172E+03 E0= -.76663172E+03  d E =-.766632E+03  mag=    -0.0000
   4 F= -.76634421E+03 E0= -.76634421E+03  d E =-.766344E+03  mag=    -0.0000
   5 F= -.76667052E+03 E0= -.76667052E+03  d E =-.766671E+03  mag=     0.0000
   6 F= -.76653364E+03 E0= -.76653364E+03  d E =-.766534E+03  mag=    -0.0000
   7 F= -.76669138E+03 E0= -.76669138E+03  d E =-.766691E+03  mag=     0.0000
   8 F= -.76666029E+03 E0= -.76666029E+03  d E =-.766660E+03  mag=    -0.0000
   9 F= -.76671686E+03 E0= -.76671686E+03  d E =-.766717E+03  mag=     0.0000
  10 F= -.76672265E+03 E0= -.76672265E+03  d E =-.766723E+03  mag=    -0.0000
  11 F= -.76673603E+03 E0= -.76673603E+03  d E =-.766736E+03  mag=    -0.0000
  12 F= -.76673275E+03 E0= -.76673275E+03  d E =-.766733E+03  mag=    -0.0000
  13 F= -.76674220E+03 E0= -.76674220E+03  d E =-.766742E+03  mag=     0.0000
  14 F= -.76673994E+03 E0= -.76673994E+03  d E =-.766740E+03  mag=    -0.0000
  15 F= -.76674824E+03 E0= -.76674824E+03  d E =-.766748E+03  mag=    -0.0000
  16 F= -.76673070E+03 E0= -.76673070E+03  d E =-.766731E+03  mag=    -0.0000
  17 F= -.76674811E+03 E0= -.76674811E+03  d E =-.766748E+03  mag=    -0.0000
  18 F= -.76673486E+03 E0= -.76673486E+03  d E =-.766735E+03  mag=    -0.0000
  19 F= -.76675149E+03 E0= -.76675149E+03  d E =-.766751E+03  mag=    -0.0000
  20 F= -.76674058E+03 E0= -.76674058E+03  d E =-.766741E+03  mag=    -0.0000
  21 F= -.76675541E+03 E0= -.76675541E+03  d E =-.766755E+03  mag=    -0.0000
  22 F= -.76673961E+03 E0= -.76673961E+03  d E =-.766740E+03  mag=    -0.0000
  23 F= -.76675646E+03 E0= -.76675646E+03  d E =-.766756E+03  mag=    -0.0000
  24 F= -.76672740E+03 E0= -.76672740E+03  d E =-.766727E+03  mag=    -0.0000
  25 F= -.76675908E+03 E0= -.76675908E+03  d E =-.766759E+03  mag=    -0.0000
  26 F= -.76675165E+03 E0= -.76675165E+03  d E =-.766752E+03  mag=    -0.0000
  27 F= -.76675749E+03 E0= -.76675749E+03  d E =-.766757E+03  mag=    -0.0000
  28 F= -.76673754E+03 E0= -.76673754E+03  d E =-.766738E+03  mag=    -0.0000
   1 F= -.76673881E+03 E0= -.76673881E+03  d E =-.453977E-17  mag=    -0.0000
   1 F= -.76676058E+03 E0= -.76676058E+03  d E =-.303374E-28  mag=    -0.0000

       N       E                     dE             d eps       ncg     rms          rms(c)
DAV:   1    -0.766760546294E+03   -0.76676E+03   -0.49748E-04   480   0.123E-01    0.267E-02
DAV:   2    -0.766760568386E+03   -0.22093E-04   -0.23809E-04   456   0.763E-02    0.179E-02
DAV:   3    -0.766760582587E+03   -0.14201E-04   -0.13754E-04   456   0.507E-02
   1 F= -.76676058E+03 E0= -.76676058E+03  d E =-.303374E-28  mag=    -0.0000

  free  energy   TOTEN  =      -766.76058259 eV
  energy  without entropy=     -766.76058259  energy(sigma->0) =     -766.76058259
```

At this charge every ion could keep its nominal one. It started from the perfect crystal's positions, slightly shaken. In 31 steps F fell by 0.79 eV, E0 ended at −766.7606 eV, and the largest force ended at 0.043 eV/Å. The cell's moment is 0.00 μB, against 0.00 without the defect. The relaxation and the second sampling of k took 135 min of wall time on 16 CPU cores.

Its atoms are F 1 to 4, Al 5, Si 6 to 16, S 17 to 52, Cu 53 to 56 and Ce 57 to 64. These are the relaxed atoms nearest to the defect, and any others that moved far, with the moments that VASP found in their spheres.

| Atom | From the defect (Å) | Offset x, y, z (Å) | Moved (Å) | Moment (μB) |
|---|---|---|---|---|
| Al5 (the defect's) | 0.00 | 0.00 0.00 0.00 | 0.31 | 0.00 |
| F2 | 1.68 | −1.24 1.06 −0.43 | 0.45 | 0.00 |
| S51 | 2.17 | 2.02 0.08 −0.79 | 0.15 | −0.01 |
| S18 | 2.29 | 0.01 0.30 2.27 | 0.18 | 0.01 |
| S20 | 2.29 | −0.22 −2.24 −0.42 | 0.08 | 0.00 |
| Si7 | 3.61 | −1.57 −2.51 −2.07 | 0.02 | 0.00 |
| Cu56 | 3.63 | 3.18 1.77 −0.03 | 0.08 | 0.00 |
| Si14 | 3.65 | −1.19 −1.24 3.22 | 0.09 | 0.00 |
| S17 | 3.66 | 1.00 3.25 1.37 | 0.03 | 0.00 |
| S31 | 3.67 | −2.51 −0.72 −2.58 | 0.05 | 0.00 |
| Ce61 | 3.88 | 2.01 −2.18 −2.49 | 0.22 | 0.99 |
| S40 | 3.95 | −2.81 −1.88 2.04 | 0.07 | 0.00 |
| Cu54 | 4.02 | −3.67 1.64 −0.02 | 0.31 | 0.00 |
| S26 | 4.07 | 0.62 2.80 −2.88 | 0.04 | 0.00 |

VASP's levels round the last filled one were these, in eV.

```
 spin component 1
 k-point     1 :       0.2300   -0.2720    0.2500
  band No.  band energies     occupation
    211       3.9359      1.00000
    212       4.0005      1.00000
    213       4.0381      1.00000
    214       4.0490      1.00000
    215       4.1468      1.00000
    216       4.2452      1.00000
    217       6.3382      0.00000
    218       6.4935      0.00000
    219       6.5150      0.00000
    220       6.6062      0.00000
    221       6.6755      0.00000
    222       6.7942      0.00000
 spin component 2
 k-point     1 :       0.2300   -0.2720    0.2500
  band No.  band energies     occupation
    211       3.9359      1.00000
    212       3.9997      1.00000
    213       4.0379      1.00000
    214       4.0492      1.00000
    215       4.1470      1.00000
    216       4.2473      1.00000
    217       6.3450      0.00000
    218       6.4502      0.00000
    219       6.5121      0.00000
    220       6.6422      0.00000
    221       6.6829      0.00000
    222       6.7964      0.00000
```

The mean potential at the atoms differs from the perfect cell's so that −0.029 eV is added to each, and the perfect cell's highest filled level, 4.086 eV, is taken away. The shares are from VASP's projections on the atoms.

| Spin | Band | Level (eV) | Filling | Atoms spanned | Largest shares |
|---|---|---|---|---|---|
| up | 216 | 0.13 | 1.00 | 2.7 | Cu56 59%, S51 13%, Cu55 7% |
| up | 217 | 2.22 | 0.00 | 12.2 | Ce62 20%, Ce58 15%, Ce60 7% |
| down | 216 | 0.13 | 1.00 | 2.7 | Cu56 59%, S51 13%, Cu55 7% |
| down | 217 | 2.23 | 0.00 | 13.5 | Ce60 19%, Ce63 10%, Ce64 9% |

VASP's potentials at the atoms were these, in eV.

```
       1 -81.0316       2 -79.6194       3 -81.0457       4 -81.0300       5 -78.7118
       6 -88.7412       7 -88.7291       8 -88.9184       9 -88.7637      10 -89.3167
      11 -88.7896      12 -88.8991      13 -88.8968      14 -88.6377      15 -89.3137
      16 -89.2903      17 -90.5654      18 -90.0065      19 -90.5493      20 -90.0140
      21 -89.9409      22 -89.6325      23 -89.6031      24 -89.8491      25 -89.6335
      26 -89.4363      27 -89.3824      28 -89.7517      29 -89.5495      30 -89.4914
      31 -89.4964      32 -89.6034      33 -89.6442      34 -89.6479      35 -90.5275
      36 -90.5163      37 -90.4825      38 -90.5548      39 -89.9371      40 -89.5359
      41 -89.6355      42 -89.9467      43 -89.7492      44 -89.4291      45 -89.4047
      46 -89.7588      47 -89.5117      48 -89.6200      49 -89.5417      50 -89.5967
      51 -88.8619      52 -89.6666      53 -70.9429      54 -70.7931      55 -70.8857
      56 -70.7780      57 -85.3316      58 -85.3086      59 -85.2644      60 -85.4091
      61 -85.1831      62 -85.3211      63 -85.2482      64 -85.4287
```

The point-charge model gives +0.183 eV for the images. Beyond 5.02 Å the 41 far atoms' potentials differ from the model's by −0.020 V, with a scatter of 0.037 V. So E_corr = 0.183 − (−1)(−0.020) = +0.163 eV.

E_defect − E_perfect = −766.7606 − (−772.2911) = 5.530 eV.

With the second sampling of k the same atoms gave this.

```
   1 F= -.76661578E+03 E0= -.76661578E+03  d E =-.666724E-35  mag=    -0.0000
```

There the difference is −766.6158 − (−772.1946) = 5.579 eV. The error bar is √(0.048² + 0.037² + 0.006²), which is rounded to 0.06 eV.

Against the pure elements, with E_F = 0, E_f = 5.530 + (0.163) + (−8.703) − (−6.668) + (−1)(4.117) = −0.46 ± 0.06 eV. It becomes −0.46 + (−0.18) − (−3.08) = 2.45 eV when fixed by the rival phases.

##### Its transition levels

Only charge −1 counts as a state of its own, so no level is found.

#### The Nb-on-Si substitute, on site Si2

##### Charge +1

VASP printed this energy after each step of the relaxation, in eV, and then these last iterations.

```
   1 F= -.79121124E+03 E0= -.79121124E+03  d E =-.998132E-20  mag=    -0.0000
   1 F= -.79235136E+03 E0= -.79235136E+03  d E =-.792351E+03  mag=    -0.0000
   2 F= -.79230653E+03 E0= -.79230653E+03  d E =-.792307E+03  mag=     0.0000
   3 F= -.79269419E+03 E0= -.79269419E+03  d E =-.792694E+03  mag=    -0.0000
   4 F= -.79259725E+03 E0= -.79259725E+03  d E =-.792597E+03  mag=     0.0000
   5 F= -.79274040E+03 E0= -.79274040E+03  d E =-.792740E+03  mag=    -0.0000
   6 F= -.79278148E+03 E0= -.79278148E+03  d E =-.792781E+03  mag=     0.0000
   7 F= -.79280406E+03 E0= -.79280406E+03  d E =-.792804E+03  mag=     0.0000
   8 F= -.79275587E+03 E0= -.79275587E+03  d E =-.792756E+03  mag=    -0.0000
   9 F= -.79283932E+03 E0= -.79283932E+03  d E =-.792839E+03  mag=    -0.0000
  10 F= -.79286610E+03 E0= -.79286610E+03  d E =-.792866E+03  mag=    -0.0000
  11 F= -.79285421E+03 E0= -.79285421E+03  d E =-.792854E+03  mag=    -0.0000
  12 F= -.79287031E+03 E0= -.79287031E+03  d E =-.792870E+03  mag=    -0.0000
  13 F= -.79285057E+03 E0= -.79285057E+03  d E =-.792851E+03  mag=    -0.0000
  14 F= -.79287412E+03 E0= -.79287412E+03  d E =-.792874E+03  mag=    -0.0000
  15 F= -.79283708E+03 E0= -.79283708E+03  d E =-.792837E+03  mag=    -0.0000
  16 F= -.79288252E+03 E0= -.79288252E+03  d E =-.792883E+03  mag=    -0.0000
  17 F= -.79286623E+03 E0= -.79286623E+03  d E =-.792866E+03  mag=    -0.0000
  18 F= -.79288367E+03 E0= -.79288367E+03  d E =-.792884E+03  mag=    -0.0000
  19 F= -.79287508E+03 E0= -.79287508E+03  d E =-.792875E+03  mag=    -0.0000
  20 F= -.79288631E+03 E0= -.79288631E+03  d E =-.792886E+03  mag=    -0.0000
  21 F= -.79287659E+03 E0= -.79287659E+03  d E =-.792877E+03  mag=    -0.0000
  22 F= -.79288655E+03 E0= -.79288655E+03  d E =-.792887E+03  mag=    -0.0000
  23 F= -.79286947E+03 E0= -.79286947E+03  d E =-.792869E+03  mag=     0.0000
   1 F= -.79287064E+03 E0= -.79287064E+03  d E =-.445997E-24  mag=     0.0000
   1 F= -.79288908E+03 E0= -.79288908E+03  d E =-.986402E-27  mag=    -0.0000

       N       E                     dE             d eps       ncg     rms          rms(c)
DAV:   1    -0.792889055360E+03   -0.79289E+03   -0.44890E-04   512   0.115E-01    0.316E-02
DAV:   2    -0.792889073805E+03   -0.18446E-04   -0.19373E-04   512   0.686E-02    0.189E-02
DAV:   3    -0.792889084330E+03   -0.10525E-04   -0.10611E-04   488   0.466E-02
   1 F= -.79288908E+03 E0= -.79288908E+03  d E =-.986402E-27  mag=    -0.0000

  free  energy   TOTEN  =      -792.88908433 eV
  energy  without entropy=     -792.88908433  energy(sigma->0) =     -792.88908433
```

At this charge every ion could keep its nominal one. It started from the perfect crystal's positions, slightly shaken. In 26 steps F fell by 1.68 eV, E0 ended at −792.8891 eV, and the largest force ended at 0.135 eV/Å. The cell's moment is 0.00 μB, against 0.00 without the defect. The relaxation and the second sampling of k took 179 min of wall time on 16 CPU cores.

Its atoms are F 1 to 4, Si 5 to 15, S 16 to 51, Cu 52 to 55, Nb 56 and Ce 57 to 64. These are the relaxed atoms nearest to the defect, and any others that moved far, with the moments that VASP found in their spheres.

| Atom | From the defect (Å) | Offset x, y, z (Å) | Moved (Å) | Moment (μB) |
|---|---|---|---|---|
| Nb56 (the defect's) | 0.00 | 0.00 0.00 0.00 | 0.13 | 0.00 |
| S30 | 2.23 | −1.07 1.87 −0.60 | 0.07 | 0.00 |
| S23 | 2.28 | −1.53 −1.48 0.80 | 0.19 | −0.01 |
| S24 | 2.28 | 0.96 −0.85 −1.88 | 0.15 | 0.00 |
| S19 | 2.38 | 1.52 0.24 1.82 | 0.32 | 0.00 |
| Cu54 | 2.82 | −0.32 −0.93 2.64 | 0.59 | 0.00 |
| Si8 | 3.63 | 1.76 2.38 2.10 | 0.12 | 0.00 |
| F2 | 3.63 | 0.57 3.26 1.50 | 0.11 | 0.00 |
| S36 | 3.63 | 2.21 −2.79 0.75 | 0.05 | 0.00 |
| Ce57 | 3.67 | −3.62 0.10 −0.64 | 0.13 | 0.99 |
| Ce61 | 3.73 | 3.66 0.07 −0.72 | 0.16 | 0.99 |
| Ce59 | 3.83 | −0.12 1.89 −3.33 | 0.10 | −0.99 |
| Ce62 | 3.94 | −0.12 −3.81 −1.00 | 0.14 | 0.99 |
| S26 | 4.09 | −2.33 −0.12 −3.36 | 0.09 | 0.00 |

VASP's levels round the last filled one were these, in eV.

```
 spin component 1
 k-point     1 :       0.2300   -0.2720    0.2500
  band No.  band energies     occupation
    214       3.9241      1.00000
    215       3.9712      1.00000
    216       4.0059      1.00000
    217       4.0363      1.00000
    218       4.0704      1.00000
    219       4.1096      1.00000
    220       5.3049      0.00000
    221       5.6000      0.00000
    222       5.8534      0.00000
    223       5.9498      0.00000
    224       6.2579      0.00000
    225       6.4809      0.00000
 spin component 2
 k-point     1 :       0.2300   -0.2720    0.2500
  band No.  band energies     occupation
    214       3.9247      1.00000
    215       3.9717      1.00000
    216       4.0053      1.00000
    217       4.0359      1.00000
    218       4.0691      1.00000
    219       4.1094      1.00000
    220       5.3157      0.00000
    221       5.6042      0.00000
    222       5.9131      0.00000
    223       5.9716      0.00000
    224       6.2723      0.00000
    225       6.4333      0.00000
```

The mean potential at the atoms differs from the perfect cell's so that +0.036 eV is added to each, and the perfect cell's highest filled level, 4.086 eV, is taken away. The shares are from VASP's projections on the atoms.

| Spin | Band | Level (eV) | Filling | Atoms spanned | Largest shares |
|---|---|---|---|---|---|
| up | 219 | 0.06 | 1.00 | 4.1 | Cu52 42%, Cu53 25%, S51 4% |
| up | 220 | 1.25 | 0.00 | 2.1 | Nb56 69%, S30 5%, S24 5% |
| up | 221 | 1.55 | 0.00 | 2.5 | Nb56 62%, Cu54 8%, S23 6% |
| up | 222 | 1.80 | 0.00 | 4.8 | Nb56 41%, Ce57 13%, Ce61 12% |
| up | 223 | 1.90 | 0.00 | 4 | Nb56 48%, S30 6%, Ce57 5% |
| down | 219 | 0.06 | 1.00 | 4.2 | Cu52 40%, Cu53 27%, S51 4% |
| down | 220 | 1.27 | 0.00 | 2 | Nb56 70%, S30 6%, S24 5% |
| down | 221 | 1.55 | 0.00 | 2.5 | Nb56 62%, Cu54 8%, S23 6% |
| down | 222 | 1.86 | 0.00 | 4 | Nb56 48%, Ce57 10%, Ce61 8% |
| down | 223 | 1.92 | 0.00 | 4.1 | Nb56 47%, Ce59 6%, S30 6% |

VASP's potentials at the atoms were these, in eV.

```
       1 -80.8440       2 -81.0463       3 -80.9347       4 -80.8977       5 -88.6919
       6 -88.8154       7 -88.6882       8 -89.3109       9 -89.1752      10 -88.6902
      11 -88.8224      12 -88.8140      13 -88.6886      14 -89.2060      15 -89.2127
      16 -90.4657      17 -90.5564      18 -90.4489      19 -90.9354      20 -89.9148
      21 -89.5912      22 -89.5526      23 -90.4106      24 -90.0832      25 -89.3368
      26 -89.3847      27 -89.7058      28 -89.4911      29 -89.5506      30 -90.1496
      31 -89.4836      32 -89.5962      33 -89.5891      34 -90.4993      35 -90.4130
      36 -90.5037      37 -90.4969      38 -89.8518      39 -89.5188      40 -89.5862
      41 -89.8718      42 -89.6958      43 -89.3709      44 -89.4017      45 -89.7224
      46 -89.5277      47 -89.5680      48 -89.5448      49 -89.5083      50 -89.6304
      51 -89.5682      52 -70.8575      53 -70.8301      54 -71.9035      55 -70.9027
      56 -41.9000      57 -85.4562      58 -85.1798      59 -85.2967      60 -85.3789
      61 -85.4236      62 -85.2959      63 -85.2673      64 -85.2979
```

The point-charge model gives +0.183 eV for the images. Beyond 5.02 Å the 43 far atoms' potentials differ from the model's by +0.035 V, with a scatter of 0.038 V. So E_corr = 0.183 − (+1)(0.035) = +0.148 eV.

E_defect − E_perfect = −792.8891 − (−772.2911) = −20.598 eV.

With the second sampling of k the same atoms gave this.

```
   1 F= -.79280366E+03 E0= -.79280366E+03  d E =-.197085E-35  mag=     0.0000
```

There the difference is −792.8037 − (−772.1946) = −20.609 eV. The error bar is √(0.011² + 0.038² + 0.006²), which is rounded to 0.04 eV.

Against the pure elements, with E_F = 0, E_f = −20.598 + (0.148) + (−8.703) − (−24.536) + (+1)(4.117) = −0.50 ± 0.04 eV. It becomes −0.50 + (−0.18) − (−1.66) = 0.98 eV when fixed by the rival phases.

##### Charge 0

VASP printed this energy after each step of the relaxation, in eV, and then these last iterations.

```
   1 F= -.78723258E+03 E0= -.78723258E+03  d E =-.308687E-21  mag=     1.0000
   1 F= -.78726939E+03 E0= -.78726939E+03  d E =-.787269E+03  mag=     1.0000
   2 F= -.78763453E+03 E0= -.78763453E+03  d E =-.787635E+03  mag=     1.0000
   3 F= -.78755697E+03 E0= -.78755697E+03  d E =-.787557E+03  mag=     1.0000
   4 F= -.78768458E+03 E0= -.78768458E+03  d E =-.787685E+03  mag=     1.0000
   5 F= -.78763666E+03 E0= -.78763666E+03  d E =-.787637E+03  mag=     1.0000
   6 F= -.78770372E+03 E0= -.78770372E+03  d E =-.787704E+03  mag=     1.0000
   7 F= -.78766398E+03 E0= -.78766398E+03  d E =-.787664E+03  mag=     1.0000
   8 F= -.78771093E+03 E0= -.78771093E+03  d E =-.787711E+03  mag=     1.0000
   9 F= -.78769494E+03 E0= -.78769494E+03  d E =-.787695E+03  mag=     1.0000
  10 F= -.78771537E+03 E0= -.78771537E+03  d E =-.787715E+03  mag=     1.0000
  11 F= -.78770558E+03 E0= -.78770558E+03  d E =-.787706E+03  mag=     1.0000
  12 F= -.78771802E+03 E0= -.78771802E+03  d E =-.787718E+03  mag=     1.0000
  13 F= -.78770026E+03 E0= -.78770026E+03  d E =-.787700E+03  mag=     1.0000
  14 F= -.78772057E+03 E0= -.78772057E+03  d E =-.787721E+03  mag=     1.0000
  15 F= -.78769765E+03 E0= -.78769765E+03  d E =-.787698E+03  mag=     1.0000
  16 F= -.78772302E+03 E0= -.78772302E+03  d E =-.787723E+03  mag=     1.0000
  17 F= -.78771144E+03 E0= -.78771144E+03  d E =-.787711E+03  mag=     1.0000
  18 F= -.78772352E+03 E0= -.78772352E+03  d E =-.787724E+03  mag=     1.0000
  19 F= -.78771641E+03 E0= -.78771641E+03  d E =-.787716E+03  mag=     1.0000
   1 F= -.78771818E+03 E0= -.78771818E+03  d E =-.468323E-31  mag=     1.0000

       N       E                     dE             d eps       ncg     rms          rms(c)
DAV:   1    -0.787718158406E+03   -0.78772E+03   -0.20658E-04   512   0.228E-01    0.280E-02
DAV:   2    -0.787718174412E+03   -0.16006E-04   -0.17084E-04   512   0.540E-02    0.432E-02
DAV:   3    -0.787718182770E+03   -0.83584E-05   -0.84086E-05   488   0.431E-02
   1 F= -.78771818E+03 E0= -.78771818E+03  d E =-.468323E-31  mag=     1.0000

  free  energy   TOTEN  =      -787.71818277 eV
  energy  without entropy=     -787.71818277  energy(sigma->0) =     -787.71818277
```

It has 1 electron more than the nominal charges would give. It started from PET-OMat's structure, with the bonds round one or two ions bent to hold the extra charge, slightly shaken. In 21 steps F fell by 0.49 eV, E0 ended at −787.7182 eV, and the largest force ended at 0.278 eV/Å. The cell's moment is 1.00 μB, against 0.00 without the defect. The relaxation and the second sampling of k took 130 min of wall time on 16 CPU cores.

Its atoms are F 1 to 4, Si 5 to 15, S 16 to 51, Cu 52 to 55, Nb 56 and Ce 57 to 64. These are the relaxed atoms nearest to the defect, and any others that moved far, with the moments that VASP found in their spheres.

| Atom | From the defect (Å) | Offset x, y, z (Å) | Moved (Å) | Moment (μB) |
|---|---|---|---|---|
| Nb56 (the defect's) | 0.00 | 0.00 0.00 0.00 | 0.20 | 0.64 |
| S30 | 2.27 | −1.11 1.86 −0.67 | 0.10 | 0.00 |
| S23 | 2.32 | −1.53 −1.58 0.74 | 0.16 | 0.00 |
| S24 | 2.34 | 0.88 −0.90 −1.97 | 0.20 | 0.01 |
| S19 | 2.42 | 1.49 0.17 1.90 | 0.44 | 0.00 |
| Cu54 | 2.82 | −0.40 −0.97 2.62 | 0.59 | −0.01 |
| F2 | 3.53 | 0.39 3.13 1.58 | 0.28 | 0.00 |
| Si8 | 3.53 | 1.63 2.29 2.14 | 0.18 | 0.01 |
| Ce61 | 3.54 | 3.47 −0.01 −0.73 | 0.15 | 1.05 |
| S36 | 3.60 | 2.13 −2.82 0.72 | 0.03 | 0.00 |
| Ce57 | 3.65 | −3.59 0.07 −0.65 | 0.05 | 1.00 |
| Ce59 | 3.79 | −0.20 1.80 −3.33 | 0.05 | −0.99 |
| Ce62 | 3.92 | −0.22 −3.78 −1.03 | 0.05 | 1.00 |
| S26 | 4.18 | −2.44 −0.19 −3.39 | 0.06 | 0.00 |

VASP's levels round the last filled one were these, in eV.

```
 spin component 1
 k-point     1 :       0.2300   -0.2720    0.2500
  band No.  band energies     occupation
    215       3.9402      1.00000
    216       3.9922      1.00000
    217       4.0118      1.00000
    218       4.0508      1.00000
    219       4.0788      1.00000
    220       4.9806      1.00000
    221       5.7329      0.00000
    222       5.9093      0.00000
    223       6.0848      0.00000
    224       6.3902      0.00000
    225       6.4782      0.00000
    226       6.5447      0.00000
 spin component 2
 k-point     1 :       0.2300   -0.2720    0.2500
  band No.  band energies     occupation
    214       3.8929      1.00000
    215       3.9454      1.00000
    216       3.9971      1.00000
    217       4.0128      1.00000
    218       4.0516      1.00000
    219       4.0880      1.00000
    220       5.9451      0.00000
    221       6.0652      0.00000
    222       6.1388      0.00000
    223       6.1910      0.00000
    224       6.4075      0.00000
    225       6.5062      0.00000
```

The mean potential at the atoms differs from the perfect cell's so that +0.026 eV is added to each, and the perfect cell's highest filled level, 4.086 eV, is taken away. The shares are from VASP's projections on the atoms.

| Spin | Band | Level (eV) | Filling | Atoms spanned | Largest shares |
|---|---|---|---|---|---|
| up | 220 | 0.92 | 1.00 | 2.4 | Nb56 63%, Ce61 7%, S24 6% |
| up | 221 | 1.67 | 0.00 | 2.4 | Nb56 63%, Cu54 8%, S30 5% |
| up | 222 | 1.85 | 0.00 | 4.9 | Nb56 40%, Ce57 15%, Ce61 13% |
| up | 223 | 2.02 | 0.00 | 4.7 | Nb56 44%, Ce57 7%, Ce59 6% |
| down | 219 | 0.03 | 1.00 | 4.4 | Cu55 43%, Cu52 17%, S50 8% |
| down | 220 | 1.88 | 0.00 | 3.5 | Nb56 52%, Ce61 10%, Ce59 5% |
| down | 221 | 2.00 | 0.00 | 2.2 | Nb56 67%, S30 4%, Cu54 4% |
| down | 222 | 2.08 | 0.00 | 5.4 | Nb56 39%, Ce57 13%, Ce61 11% |
| down | 223 | 2.13 | 0.00 | 4.5 | Nb56 45%, Ce59 7%, Ce57 6% |

E_defect − E_perfect = −787.7182 − (−772.2911) = −15.427 eV.

With the second sampling of k the same atoms gave this.

```
   1 F= -.78762650E+03 E0= -.78762650E+03  d E =-.526223E-12  mag=     1.0000
```

There the difference is −787.6265 − (−772.1946) = −15.432 eV. The error bar is √(0.005² + 0.011²), which is rounded to 0.01 eV.

Against the pure elements, with E_F = 0, E_f = −15.427 + (−8.703) − (−24.536) = 0.41 ± 0.01 eV. It becomes 0.41 + (−0.18) − (−1.66) = 1.89 eV when fixed by the rival phases.

##### Charge −1

VASP printed this energy after each step of the relaxation, in eV, and then these last iterations.

```
   1 F= -.78185068E+03 E0= -.78185068E+03  d E =-.663503E-13  mag=     0.0000
   1 F= -.78166717E+03 E0= -.78166717E+03  d E =-.781667E+03  mag=     0.0000
   2 F= -.78196978E+03 E0= -.78196978E+03  d E =-.781970E+03  mag=     0.0000
   3 F= -.78187161E+03 E0= -.78187161E+03  d E =-.781872E+03  mag=     0.0000
   4 F= -.78202166E+03 E0= -.78202166E+03  d E =-.782022E+03  mag=     0.0000
   5 F= -.78189278E+03 E0= -.78189278E+03  d E =-.781893E+03  mag=    -0.0000
   6 F= -.78202667E+03 E0= -.78202667E+03  d E =-.782027E+03  mag=    -0.0000
   7 F= -.78197907E+03 E0= -.78197907E+03  d E =-.781979E+03  mag=     0.0000
   8 F= -.78203012E+03 E0= -.78203012E+03  d E =-.782030E+03  mag=    -0.0000
   9 F= -.78201821E+03 E0= -.78201821E+03  d E =-.782018E+03  mag=    -0.0000
  10 F= -.78203668E+03 E0= -.78203668E+03  d E =-.782037E+03  mag=    -0.0000
  11 F= -.78202489E+03 E0= -.78202489E+03  d E =-.782025E+03  mag=    -0.0000
  12 F= -.78204107E+03 E0= -.78204107E+03  d E =-.782041E+03  mag=    -0.0000
  13 F= -.78202411E+03 E0= -.78202411E+03  d E =-.782024E+03  mag=     0.0000
  14 F= -.78204245E+03 E0= -.78204245E+03  d E =-.782042E+03  mag=    -0.0000
  15 F= -.78202127E+03 E0= -.78202127E+03  d E =-.782021E+03  mag=    -0.0000
  16 F= -.78204496E+03 E0= -.78204496E+03  d E =-.782045E+03  mag=     0.0000
  17 F= -.78203981E+03 E0= -.78203981E+03  d E =-.782040E+03  mag=    -0.0000
  18 F= -.78204520E+03 E0= -.78204520E+03  d E =-.782045E+03  mag=     0.0000
  19 F= -.78203761E+03 E0= -.78203761E+03  d E =-.782038E+03  mag=    -0.0000
   1 F= -.78203965E+03 E0= -.78203965E+03  d E =-.140735E-32  mag=    -0.0000

       N       E                     dE             d eps       ncg     rms          rms(c)
DAV:   1    -0.782039630226E+03   -0.78204E+03   -0.56277E-04   528   0.102E-01    0.384E-02
DAV:   2    -0.782039638998E+03   -0.87716E-05   -0.10787E-04   512   0.492E-02    0.229E-02
DAV:   3    -0.782039645595E+03   -0.65973E-05   -0.60202E-05   488   0.326E-02
   1 F= -.78203965E+03 E0= -.78203965E+03  d E =-.140735E-32  mag=    -0.0000

  free  energy   TOTEN  =      -782.03964559 eV
  energy  without entropy=     -782.03964559  energy(sigma->0) =     -782.03964559
```

It has 2 electrons more than the nominal charges would give. It started from the neutral state's atoms. In 21 steps F fell by 0.19 eV, E0 ended at −782.0397 eV, and the largest force ended at 0.263 eV/Å. The cell's moment is 0.00 μB, against 0.00 without the defect. The relaxation and the second sampling of k took 213 min of wall time on 16 CPU cores.

Its atoms are F 1 to 4, Si 5 to 15, S 16 to 51, Cu 52 to 55, Nb 56 and Ce 57 to 64. These are the relaxed atoms nearest to the defect, and any others that moved far, with the moments that VASP found in their spheres.

| Atom | From the defect (Å) | Offset x, y, z (Å) | Moved (Å) | Moment (μB) |
|---|---|---|---|---|
| Nb56 (the defect's) | 0.00 | 0.00 0.00 0.00 | 0.31 | −0.22 |
| S30 | 2.31 | −1.14 1.90 −0.65 | 0.12 | −0.01 |
| S24 | 2.35 | 0.76 −0.86 −2.05 | 0.29 | 0.00 |
| S23 | 2.36 | −1.62 −1.55 0.75 | 0.17 | 0.01 |
| S19 | 2.47 | 1.39 0.19 2.04 | 0.56 | 0.03 |
| Cu54 | 2.85 | −0.54 −0.91 2.65 | 0.58 | 0.02 |
| Ce61 | 3.36 | 3.27 −0.01 −0.74 | 0.22 | 1.12 |
| S36 | 3.47 | 1.99 −2.74 0.74 | 0.04 | 0.00 |
| Si8 | 3.51 | 1.49 2.31 2.18 | 0.21 | −0.01 |
| F2 | 3.56 | 0.20 3.13 1.69 | 0.40 | 0.00 |
| Ce57 | 3.64 | −3.59 0.17 −0.60 | 0.13 | 0.98 |
| Ce62 | 3.79 | −0.36 −3.63 −1.04 | 0.06 | 0.99 |
| Ce59 | 3.79 | −0.31 1.79 −3.33 | 0.06 | −1.00 |
| S28 | 4.17 | 2.46 2.35 −2.41 | 0.05 | 0.00 |

VASP's levels round the last filled one were these, in eV.

```
 spin component 1
 k-point     1 :       0.2300   -0.2720    0.2500
  band No.  band energies     occupation
    215       3.9203      1.00000
    216       3.9559      1.00000
    217       4.0029      1.00000
    218       4.0382      1.00000
    219       4.1232      1.00000
    220       5.3986      1.00000
    221       6.0774      0.00000
    222       6.1866      0.00000
    223       6.2837      0.00000
    224       6.4176      0.00000
    225       6.5252      0.00000
    226       6.5859      0.00000
 spin component 2
 k-point     1 :       0.2300   -0.2720    0.2500
  band No.  band energies     occupation
    215       3.9240      1.00000
    216       3.9580      1.00000
    217       4.0093      1.00000
    218       4.0445      1.00000
    219       4.1456      1.00000
    220       5.4140      1.00000
    221       6.0104      0.00000
    222       6.2064      0.00000
    223       6.2634      0.00000
    224       6.3712      0.00000
    225       6.4753      0.00000
    226       6.5801      0.00000
```

The mean potential at the atoms differs from the perfect cell's so that +0.016 eV is added to each, and the perfect cell's highest filled level, 4.086 eV, is taken away. The shares are from VASP's projections on the atoms.

| Spin | Band | Level (eV) | Filling | Atoms spanned | Largest shares |
|---|---|---|---|---|---|
| up | 220 | 1.33 | 1.00 | 3.8 | Nb56 45%, Ce61 23%, S23 5% |
| up | 221 | 2.01 | 0.00 | 4.6 | Nb56 43%, Ce57 14%, Ce61 8% |
| up | 222 | 2.12 | 0.00 | 4.9 | Nb56 42%, Ce57 11%, Ce62 8% |
| down | 220 | 1.34 | 1.00 | 2.1 | Nb56 68%, Ce61 5%, S30 5% |
| down | 221 | 1.94 | 0.00 | 2.7 | Nb56 60%, Cu54 6%, Ce59 4% |
| down | 222 | 2.14 | 0.00 | 5.7 | Nb56 37%, Ce61 14%, Ce57 12% |

VASP's potentials at the atoms were these, in eV.

```
       1 -81.0021       2 -80.8674       3 -81.1013       4 -80.9957       5 -88.8627
       6 -88.9121       7 -88.6639       8 -89.0284       9 -89.3085      10 -88.7898
      11 -88.8169      12 -88.9338      13 -88.7222      14 -89.2791      15 -89.3864
      16 -90.6161      17 -90.5123      18 -90.5305      19 -90.1953      20 -89.9877
      21 -89.6090      22 -89.7124      23 -89.6755      24 -89.4161      25 -89.4466
      26 -89.3964      27 -89.7128      28 -89.4438      29 -89.6800      30 -89.4014
      31 -89.6026      32 -89.6873      33 -89.6742      34 -90.6485      35 -90.4392
      36 -90.6931      37 -90.5006      38 -89.9865      39 -89.5296      40 -89.5759
      41 -89.8390      42 -89.6788      43 -89.5044      44 -89.3501      45 -89.7960
      46 -89.5388      47 -89.6505      48 -89.4606      49 -89.5950      50 -89.3628
      51 -89.7112      52 -70.9229      53 -70.9792      54 -71.4962      55 -70.8917
      56 -40.5022      57 -85.2918      58 -85.2827      59 -85.1351      60 -85.4675
      61 -84.9499      62 -85.2621      63 -85.2665      64 -85.4519
```

The point-charge model gives +0.183 eV for the images. Beyond 5.02 Å the 43 far atoms' potentials differ from the model's by −0.009 V, with a scatter of 0.060 V. So E_corr = 0.183 − (−1)(−0.009) = +0.174 eV.

E_defect − E_perfect = −782.0397 − (−772.2911) = −9.749 eV.

With the second sampling of k the same atoms gave this.

```
   1 F= -.78192226E+03 E0= -.78192226E+03  d E =-.174130E-15  mag=    -0.0000
```

There the difference is −781.9223 − (−772.1946) = −9.728 eV. The error bar is √(0.021² + 0.060² + 0.012²), which is rounded to 0.07 eV.

Against the pure elements, with E_F = 0, E_f = −9.749 + (0.174) + (−8.703) − (−24.536) + (−1)(4.117) = 2.14 ± 0.07 eV. It becomes 2.14 + (−0.18) − (−1.66) = 3.62 eV when fixed by the rival phases.

##### Its transition levels

Its lowest states cross where E_F = (0.41 − (−0.50))/1 = 0.91 eV, from +1 to 0 and E_F = (2.14 − (0.41))/1 = 1.74 eV, from 0 to −1.

#### The H interstitial, from void 4

##### Charge +1

VASP printed this energy after each step of the relaxation, in eV, and then these last iterations.

```
   1 F= -.77725858E+03 E0= -.77725296E+03  d E =-.112423E-01  mag=    -0.8786
   1 F= -.77755922E+03 E0= -.77755358E+03  d E =-.777559E+03  mag=    -0.9826
   2 F= -.77741678E+03 E0= -.77741116E+03  d E =-.777417E+03  mag=    -1.0705
   3 F= -.77761137E+03 E0= -.77760573E+03  d E =-.777611E+03  mag=    -1.0046
   4 F= -.77751975E+03 E0= -.77751415E+03  d E =-.777520E+03  mag=    -1.0940
   5 F= -.77762459E+03 E0= -.77761895E+03  d E =-.777625E+03  mag=    -0.9818
   6 F= -.77749949E+03 E0= -.77749385E+03  d E =-.777499E+03  mag=    -1.0220
   7 F= -.77763109E+03 E0= -.77762545E+03  d E =-.777631E+03  mag=    -1.0266
   8 F= -.77757243E+03 E0= -.77756678E+03  d E =-.777572E+03  mag=    -1.0121
   9 F= -.77764142E+03 E0= -.77763579E+03  d E =-.777641E+03  mag=    -1.0644
  10 F= -.77760830E+03 E0= -.77760267E+03  d E =-.777608E+03  mag=    -0.9554
  11 F= -.77764708E+03 E0= -.77764144E+03  d E =-.777647E+03  mag=    -1.0089
  12 F= -.77764414E+03 E0= -.77763851E+03  d E =-.777644E+03  mag=    -0.9542
  13 F= -.77753378E+03 E0= -.77752819E+03  d E =-.777534E+03  mag=    -0.8894
  14 F= -.77762049E+03 E0= -.77761487E+03  d E =-.777620E+03  mag=    -0.9310
  15 F= -.77765069E+03 E0= -.77764507E+03  d E =-.777651E+03  mag=    -0.9464
  16 F= -.77762889E+03 E0= -.77762327E+03  d E =-.777629E+03  mag=    -0.9278
  17 F= -.77765971E+03 E0= -.77765408E+03  d E =-.777660E+03  mag=    -0.9645
  18 F= -.77766517E+03 E0= -.77765953E+03  d E =-.777665E+03  mag=    -0.9786
  19 F= -.77758457E+03 E0= -.77757893E+03  d E =-.777585E+03  mag=    -0.9764
  20 F= -.77766371E+03 E0= -.77765807E+03  d E =-.777664E+03  mag=    -0.9972
  21 F= -.77763481E+03 E0= -.77762918E+03  d E =-.777635E+03  mag=    -0.9466
  22 F= -.77766793E+03 E0= -.77766229E+03  d E =-.777668E+03  mag=    -0.9932
  23 F= -.77765551E+03 E0= -.77764987E+03  d E =-.777656E+03  mag=    -0.9705
  24 F= -.77766788E+03 E0= -.77766224E+03  d E =-.777668E+03  mag=    -0.9744
  25 F= -.77678320E+03 E0= -.77677761E+03  d E =-.776783E+03  mag=    -1.1012
   1 F= -.77769065E+03 E0= -.77768501E+03  d E =-.112735E-01  mag=    -0.9670
   1 F= -.77713055E+03 E0= -.77712492E+03  d E =-.112555E-01  mag=    -0.9341
   1 F= -.77763205E+03 E0= -.77762647E+03  d E =-.111617E-01  mag=    -0.9884
   1 F= -.77767597E+03 E0= -.77767033E+03  d E =-.112820E-01  mag=    -0.9686
   1 F= -.77767053E+03 E0= -.77766500E+03  d E =-.110607E-01  mag=    -0.9731
   1 F= -.77764929E+03 E0= -.77764440E+03  d E =-.978121E-02  mag=    -0.0000
   1 F= -.77802961E+03 E0= -.77802961E+03  d E =-.115065E-20  mag=    -0.0000
   1 F= -.77762053E+03 E0= -.77762053E+03  d E =-.609676E-16  mag=     0.0000
   1 F= -.77837125E+03 E0= -.77837125E+03  d E =-.544955E-11  mag=    -0.0000
   1 F= -.77869190E+03 E0= -.77869190E+03  d E =-.336253E-11  mag=    -0.0000
   1 F= -.77886445E+03 E0= -.77886445E+03  d E =-.211526E-14  mag=    -0.0000
   1 F= -.77885334E+03 E0= -.77885334E+03  d E =-.217173E-13  mag=    -0.0000
   1 F= -.77855044E+03 E0= -.77855044E+03  d E =-.778550E+03  mag=     0.0000
   2 F= -.77912224E+03 E0= -.77912224E+03  d E =-.779122E+03  mag=    -0.0000
   3 F= -.77921015E+03 E0= -.77921015E+03  d E =-.779210E+03  mag=     0.0000
   4 F= -.77924252E+03 E0= -.77924252E+03  d E =-.779243E+03  mag=     0.0000
   5 F= -.77934181E+03 E0= -.77934181E+03  d E =-.779342E+03  mag=     0.0000
   6 F= -.77941959E+03 E0= -.77941959E+03  d E =-.779420E+03  mag=    -0.0000
   7 F= -.77945434E+03 E0= -.77945434E+03  d E =-.779454E+03  mag=    -0.0000
   8 F= -.77961031E+03 E0= -.77961031E+03  d E =-.779610E+03  mag=     0.0000
   9 F= -.77949580E+03 E0= -.77949580E+03  d E =-.779496E+03  mag=    -0.0000
  10 F= -.77970627E+03 E0= -.77970627E+03  d E =-.779706E+03  mag=     0.0000
  11 F= -.77980396E+03 E0= -.77980396E+03  d E =-.779804E+03  mag=    -0.0000
  12 F= -.77980360E+03 E0= -.77980360E+03  d E =-.779804E+03  mag=     0.0000
  13 F= -.77986014E+03 E0= -.77986014E+03  d E =-.779860E+03  mag=     0.0000
  14 F= -.77982680E+03 E0= -.77982680E+03  d E =-.779827E+03  mag=     0.0000
  15 F= -.77989640E+03 E0= -.77989640E+03  d E =-.779896E+03  mag=     0.0000
  16 F= -.77989087E+03 E0= -.77989087E+03  d E =-.779891E+03  mag=     0.0000
  17 F= -.77990660E+03 E0= -.77990660E+03  d E =-.779907E+03  mag=    -0.0000
  18 F= -.77989513E+03 E0= -.77989513E+03  d E =-.779895E+03  mag=    -0.0000
  19 F= -.77990787E+03 E0= -.77990787E+03  d E =-.779908E+03  mag=     0.0000
  20 F= -.77989295E+03 E0= -.77989295E+03  d E =-.779893E+03  mag=    -0.0000
  21 F= -.77991635E+03 E0= -.77991635E+03  d E =-.779916E+03  mag=    -0.0000
  22 F= -.77990043E+03 E0= -.77990043E+03  d E =-.779900E+03  mag=    -0.0000
  23 F= -.77992347E+03 E0= -.77992347E+03  d E =-.779923E+03  mag=    -0.0000
  24 F= -.77991108E+03 E0= -.77991108E+03  d E =-.779911E+03  mag=    -0.0000
  25 F= -.77992560E+03 E0= -.77992560E+03  d E =-.779926E+03  mag=    -0.0000
  26 F= -.77990774E+03 E0= -.77990774E+03  d E =-.779908E+03  mag=     0.0000
  27 F= -.77992463E+03 E0= -.77992463E+03  d E =-.779925E+03  mag=    -0.0000
  28 F= -.77990370E+03 E0= -.77990370E+03  d E =-.779904E+03  mag=    -0.0000
  29 F= -.77992838E+03 E0= -.77992838E+03  d E =-.779928E+03  mag=    -0.0000
  30 F= -.77992217E+03 E0= -.77992217E+03  d E =-.779922E+03  mag=    -0.0000
   1 F= -.77992383E+03 E0= -.77992383E+03  d E =-.156734E-18  mag=    -0.0000

       N       E                     dE             d eps       ncg     rms          rms(c)
DAV:   1    -0.779923822984E+03   -0.77992E+03   -0.65057E-04   520   0.659E-02    0.281E-02
DAV:   2    -0.779923829917E+03   -0.69326E-05   -0.89824E-05   480   0.490E-02    0.254E-02
DAV:   3    -0.779923834385E+03   -0.44683E-05   -0.47227E-05   480   0.276E-02
   1 F= -.77992383E+03 E0= -.77992383E+03  d E =-.156734E-18  mag=    -0.0000

  free  energy   TOTEN  =      -779.92383439 eV
  energy  without entropy=     -779.92383439  energy(sigma->0) =     -779.92383439
```

At this charge every ion could keep its nominal one. It started from PET-OMat's structure, slightly shaken. In 69 steps F fell by 2.67 eV, E0 ended at −779.9238 eV, and the largest force ended at 0.149 eV/Å. The cell's moment is 0.00 μB, against 0.00 without the defect. The last 32 of those steps, a run of their own, and the second sampling of k took 154 min of wall time on 16 CPU cores.

Its atoms are H 1, F 2 to 5, Si 6 to 17, S 18 to 53, Cu 54 to 57 and Ce 58 to 65. These are the relaxed atoms nearest to the defect, and any others that moved far, with the moments that VASP found in their spheres.

| Atom | From the defect (Å) | Offset x, y, z (Å) | Moved (Å) | Moment (μB) |
|---|---|---|---|---|
| H1 (the defect's) | 0.00 | 0.00 0.00 0.00 |  | 0.00 |
| S24 | 1.36 | −0.22 0.97 0.92 | 0.27 | 0.00 |
| S29 | 2.49 | 0.51 −0.24 −2.42 | 0.06 | 0.00 |
| Si6 | 2.65 | −1.95 1.78 −0.25 | 0.15 | 0.00 |
| Cu55 | 2.67 | −1.14 −0.52 2.36 | 0.45 | 0.00 |
| Ce59 | 3.13 | 1.66 2.47 −0.99 | 0.23 | 0.99 |
| F3 | 3.21 | 2.26 −1.63 1.58 | 0.04 | 0.00 |
| S32 | 3.24 | 0.67 −3.14 −0.44 | 0.01 | 0.00 |
| S34 | 3.31 | −1.82 −2.40 1.38 | 0.07 | 0.00 |
| S45 | 3.41 | −3.30 0.33 −0.77 | 0.04 | 0.00 |
| S31 | 3.62 | −1.19 2.87 −1.86 | 0.11 | 0.00 |
| S27 | 3.84 | 3.75 0.38 −0.76 | 0.06 | 0.00 |
| Ce65 | 4.23 | −2.14 0.65 −3.59 | 0.11 | −0.99 |
| S48 | 4.40 | −2.76 −2.62 −2.20 | 0.02 | 0.00 |

VASP's levels round the last filled one were these, in eV.

```
 spin component 1
 k-point     1 :       0.2300   -0.2720    0.2500
  band No.  band energies     occupation
    211       3.9648      1.00000
    212       4.0204      1.00000
    213       4.0585      1.00000
    214       4.0954      1.00000
    215       4.1217      1.00000
    216       4.1520      1.00000
    217       6.3284      0.00000
    218       6.4870      0.00000
    219       6.5566      0.00000
    220       6.6142      0.00000
    221       6.6634      0.00000
    222       6.7675      0.00000
 spin component 2
 k-point     1 :       0.2300   -0.2720    0.2500
  band No.  band energies     occupation
    211       3.9643      1.00000
    212       4.0214      1.00000
    213       4.0563      1.00000
    214       4.0950      1.00000
    215       4.1200      1.00000
    216       4.1524      1.00000
    217       6.3690      0.00000
    218       6.4760      0.00000
    219       6.5520      0.00000
    220       6.6477      0.00000
    221       6.6795      0.00000
    222       6.8073      0.00000
```

The mean potential at the atoms differs from the perfect cell's so that 0.000 eV is added to each, and the perfect cell's highest filled level, 4.086 eV, is taken away. The shares are from VASP's projections on the atoms.

| Spin | Band | Level (eV) | Filling | Atoms spanned | Largest shares |
|---|---|---|---|---|---|
| up | 216 | 0.07 | 1.00 | 5.1 | Cu56 36%, Cu57 23%, Cu54 10% |
| up | 217 | 2.24 | 0.00 | 8.7 | Ce59 27%, Ce63 17%, Si6 6% |
| down | 216 | 0.07 | 1.00 | 5.3 | Cu56 35%, Cu57 23%, Cu54 11% |
| down | 217 | 2.28 | 0.00 | 15.7 | Ce65 14%, Ce61 12%, Ce59 10% |

VASP's potentials at the atoms were these, in eV.

```
       1 -37.0724       2 -80.8609       3 -80.8717       4 -81.0066       5 -80.8346
       6 -89.1054       7 -88.7749       8 -88.8550       9 -88.6068      10 -89.1652
      11 -89.1871      12 -88.6438      13 -88.8363      14 -88.8260      15 -88.6132
      16 -89.1137      17 -89.2954      18 -90.4979      19 -90.4085      20 -90.4070
      21 -90.4491      22 -89.8189      23 -89.4955      24 -91.3129      25 -89.8341
      26 -89.6332      27 -89.4050      28 -89.3062      29 -89.7210      30 -89.4328
      31 -89.6725      32 -89.4684      33 -89.5997      34 -89.4918      35 -89.5966
      36 -90.7057      37 -90.3521      38 -90.6889      39 -90.4047      40 -89.8687
      41 -89.4692      42 -89.5070      43 -89.9024      44 -89.7470      45 -89.5295
      46 -89.2813      47 -89.6501      48 -89.4250      49 -89.4752      50 -89.4756
      51 -89.4689      52 -89.5197      53 -89.5976      54 -70.8157      55 -71.2428
      56 -70.7962      57 -70.8118      58 -85.2859      59 -85.4015      60 -85.1264
      61 -85.3516      62 -85.2358      63 -85.2769      64 -85.1751      65 -85.3541
```

The point-charge model gives +0.183 eV for the images. Beyond 5.02 Å the 42 far atoms' potentials differ from the model's by −0.009 V, with a scatter of 0.044 V. So E_corr = 0.183 − (+1)(−0.009) = +0.192 eV.

E_defect − E_perfect = −779.9238 − (−772.2911) = −7.633 eV.

With the second sampling of k the same atoms gave this.

```
   1 F= -.77981651E+03 E0= -.77981651E+03  d E =-.816732E-23  mag=    -0.0000
```

There the difference is −779.8165 − (−772.1946) = −7.622 eV. The error bar is √(0.011² + 0.044² + 0.011²), which is rounded to 0.05 eV.

Against the pure elements, with E_F = 0, E_f = −7.633 + (0.192) − (−3.410) + (+1)(4.117) = 0.09 ± 0.05 eV. It becomes 0.09 − (0.00) = 0.09 eV when fixed by the rival phases.

##### Charge 0

VASP printed this energy after each step of the relaxation, in eV, and then these last iterations.

```
   1 F= -.77335225E+03 E0= -.77335225E+03  d E =-.454526E-12  mag=    -1.0000
   1 F= -.77352582E+03 E0= -.77352582E+03  d E =-.773526E+03  mag=    -1.0000
   2 F= -.77354168E+03 E0= -.77354168E+03  d E =-.773542E+03  mag=    -1.0000
   3 F= -.77358236E+03 E0= -.77358236E+03  d E =-.773582E+03  mag=    -1.0000
   4 F= -.77356372E+03 E0= -.77356372E+03  d E =-.773564E+03  mag=    -1.0000
   5 F= -.77361250E+03 E0= -.77361250E+03  d E =-.773613E+03  mag=    -1.0000
   6 F= -.77359282E+03 E0= -.77359282E+03  d E =-.773593E+03  mag=    -1.0000
   7 F= -.77362501E+03 E0= -.77362501E+03  d E =-.773625E+03  mag=    -1.0000
   8 F= -.77360191E+03 E0= -.77360191E+03  d E =-.773602E+03  mag=    -1.0000
   9 F= -.77363507E+03 E0= -.77363507E+03  d E =-.773635E+03  mag=    -1.0000
  10 F= -.77363986E+03 E0= -.77363986E+03  d E =-.773640E+03  mag=    -1.0000
  11 F= -.77364029E+03 E0= -.77364029E+03  d E =-.773640E+03  mag=    -1.0000
  12 F= -.77364154E+03 E0= -.77364154E+03  d E =-.773642E+03  mag=    -1.0000
  13 F= -.77364314E+03 E0= -.77364314E+03  d E =-.773643E+03  mag=    -1.0000
  14 F= -.77364531E+03 E0= -.77364531E+03  d E =-.773645E+03  mag=    -1.0000
  15 F= -.77364693E+03 E0= -.77364693E+03  d E =-.773647E+03  mag=    -1.0000
  16 F= -.77365515E+03 E0= -.77365515E+03  d E =-.773655E+03  mag=    -1.0000
  17 F= -.77365860E+03 E0= -.77365860E+03  d E =-.773659E+03  mag=    -1.0000
  18 F= -.77366755E+03 E0= -.77366755E+03  d E =-.773668E+03  mag=    -1.0000
  19 F= -.77366981E+03 E0= -.77366981E+03  d E =-.773670E+03  mag=    -1.0000
  20 F= -.77367196E+03 E0= -.77367196E+03  d E =-.773672E+03  mag=    -1.0000
  21 F= -.77367318E+03 E0= -.77367318E+03  d E =-.773673E+03  mag=    -1.0000
  22 F= -.77367567E+03 E0= -.77367567E+03  d E =-.773676E+03  mag=    -1.0000
  23 F= -.77367348E+03 E0= -.77367348E+03  d E =-.773673E+03  mag=    -1.0000
  24 F= -.77367724E+03 E0= -.77367724E+03  d E =-.773677E+03  mag=    -1.0000
  25 F= -.77367237E+03 E0= -.77367237E+03  d E =-.773672E+03  mag=    -1.0000
  26 F= -.77367787E+03 E0= -.77367787E+03  d E =-.773678E+03  mag=    -1.0000
  27 F= -.77367091E+03 E0= -.77367091E+03  d E =-.773671E+03  mag=    -1.0000
   1 F= -.77367331E+03 E0= -.77367331E+03  d E =-.175128E-13  mag=    -1.0000

       N       E                     dE             d eps       ncg     rms          rms(c)
DAV:   1    -0.773673284496E+03   -0.77367E+03   -0.48649E-04   528   0.997E-02    0.256E-02
DAV:   2    -0.773673297273E+03   -0.12777E-04   -0.14452E-04   512   0.528E-02    0.206E-02
DAV:   3    -0.773673305471E+03   -0.81977E-05   -0.80119E-05   496   0.363E-02
   1 F= -.77367331E+03 E0= -.77367331E+03  d E =-.175128E-13  mag=    -1.0000

  free  energy   TOTEN  =      -773.67330547 eV
  energy  without entropy=     -773.67330547  energy(sigma->0) =     -773.67330547
```

It has 1 electron more than the nominal charges would give. It started from PET-OMat's structure, with the bonds round one or two ions bent to hold the extra charge, slightly shaken. In 29 steps F fell by 0.32 eV, E0 ended at −773.6733 eV, and the largest force ended at 0.120 eV/Å. The cell's moment is −1.00 μB, against 0.00 without the defect. The relaxation and the second sampling of k took 117 min of wall time on 16 CPU cores.

Its atoms are H 1, F 2 to 5, Si 6 to 17, S 18 to 53, Cu 54 to 57 and Ce 58 to 65. These are the relaxed atoms nearest to the defect, and any others that moved far, with the moments that VASP found in their spheres.

| Atom | From the defect (Å) | Offset x, y, z (Å) | Moved (Å) | Moment (μB) |
|---|---|---|---|---|
| H1 (the defect's) | 0.00 | 0.00 0.00 0.00 |  | −0.21 |
| S24 | 1.77 | −1.77 0.12 −0.01 | 0.06 | −0.08 |
| Ce59 | 2.34 | 0.06 1.24 −1.98 | 0.01 | 0.91 |
| F3 | 2.88 | 0.79 −2.73 0.41 | 0.02 | 0.00 |
| Cu55 | 3.03 | −2.26 −1.76 1.00 | 0.01 | −0.01 |
| S27 | 3.11 | 2.32 −0.75 −1.93 | 0.04 | −0.01 |
| S20 | 3.29 | 2.45 2.18 −0.27 | 0.03 | −0.01 |
| S53 | 3.30 | 0.42 1.95 2.64 | 0.01 | 0.00 |
| Si11 | 3.44 | 2.30 1.77 1.85 | 0.01 | 0.00 |
| S18 | 3.54 | 2.67 −0.30 2.31 | 0.01 | 0.00 |
| Si6 | 3.71 | −3.42 0.67 −1.28 | 0.04 | −0.06 |
| S43 | 3.74 | −1.22 3.52 −0.32 | 0.01 | −0.01 |
| S29 | 3.91 | −1.03 −1.36 −3.52 | 0.01 | 0.00 |
| Si12 | 3.97 | 3.70 0.66 −1.29 | 0.02 | 0.00 |

VASP's levels round the last filled one were these, in eV.

```
 spin component 1
 k-point     1 :       0.2300   -0.2720    0.2500
  band No.  band energies     occupation
    211       3.9576      1.00000
    212       3.9766      1.00000
    213       4.0136      1.00000
    214       4.0442      1.00000
    215       4.0522      1.00000
    216       4.0932      1.00000
    217       5.4526      0.00000
    218       6.4052      0.00000
    219       6.4814      0.00000
    220       6.5594      0.00000
    221       6.6535      0.00000
    222       6.7790      0.00000
 spin component 2
 k-point     1 :       0.2300   -0.2720    0.2500
  band No.  band energies     occupation
    212       3.9584      1.00000
    213       3.9817      1.00000
    214       4.0152      1.00000
    215       4.0407      1.00000
    216       4.0876      1.00000
    217       4.1347      1.00000
    218       6.3843      0.00000
    219       6.4812      0.00000
    220       6.5213      0.00000
    221       6.6502      0.00000
    222       6.7368      0.00000
    223       6.8090      0.00000
```

The mean potential at the atoms differs from the perfect cell's so that −0.005 eV is added to each, and the perfect cell's highest filled level, 4.086 eV, is taken away. The shares are from VASP's projections on the atoms.

| Spin | Band | Level (eV) | Filling | Atoms spanned | Largest shares |
|---|---|---|---|---|---|
| up | 216 | 0.00 | 1.00 | 6.2 | Cu56 31%, Cu57 20%, Cu54 12% |
| up | 217 | 1.36 | 0.00 | 6 | Ce59 30%, H1 21%, S24 11% |
| down | 217 | 0.04 | 1.00 | 10.2 | Cu54 21%, Cu55 16%, S24 8% |
| down | 218 | 2.29 | 0.00 | 14.1 | Ce64 15%, Ce61 13%, Ce60 11% |

E_defect − E_perfect = −773.6733 − (−772.2911) = −1.382 eV.

With the second sampling of k the same atoms gave this.

```
   1 F= -.77364123E+03 E0= -.77364123E+03  d E =-.165270E-32  mag=    -1.0000
```

There the difference is −773.6412 − (−772.1946) = −1.447 eV. The error bar is √(0.064² + 0.011²), which is rounded to 0.07 eV.

Against the pure elements, with E_F = 0, E_f = −1.382 − (−3.410) = 2.03 ± 0.07 eV. It becomes 2.03 − (0.00) = 2.03 eV when fixed by the rival phases.

##### Charge −1

VASP printed this energy after each step of the relaxation, in eV, and then these last iterations.

```
   1 F= -.76879636E+03 E0= -.76879636E+03  d E =-.476916E-40  mag=     0.0000
   1 F= -.76898348E+03 E0= -.76898348E+03  d E =-.768983E+03  mag=    -0.0000
   2 F= -.76901755E+03 E0= -.76901755E+03  d E =-.769018E+03  mag=    -0.0000
   3 F= -.76907963E+03 E0= -.76907963E+03  d E =-.769080E+03  mag=    -0.0000
   4 F= -.76911048E+03 E0= -.76911048E+03  d E =-.769110E+03  mag=     0.0000
   5 F= -.76911572E+03 E0= -.76911572E+03  d E =-.769116E+03  mag=     0.0000
   6 F= -.76915408E+03 E0= -.76915408E+03  d E =-.769154E+03  mag=    -0.0000
   7 F= -.76915899E+03 E0= -.76915899E+03  d E =-.769159E+03  mag=     0.0000
   8 F= -.76918117E+03 E0= -.76918117E+03  d E =-.769181E+03  mag=    -0.0000
   9 F= -.76920762E+03 E0= -.76920762E+03  d E =-.769208E+03  mag=    -0.0000
  10 F= -.76939441E+03 E0= -.76939441E+03  d E =-.769394E+03  mag=     0.0000
  11 F= -.76946707E+03 E0= -.76946707E+03  d E =-.769467E+03  mag=     0.0000
  12 F= -.76957310E+03 E0= -.76957310E+03  d E =-.769573E+03  mag=     0.0000
  13 F= -.76964624E+03 E0= -.76964624E+03  d E =-.769646E+03  mag=     0.0000
  14 F= -.76966873E+03 E0= -.76966873E+03  d E =-.769669E+03  mag=    -0.0000
  15 F= -.76973539E+03 E0= -.76973539E+03  d E =-.769735E+03  mag=     0.0000
  16 F= -.76971982E+03 E0= -.76971982E+03  d E =-.769720E+03  mag=     0.0000
  17 F= -.76978031E+03 E0= -.76978031E+03  d E =-.769780E+03  mag=     0.0000
  18 F= -.76973898E+03 E0= -.76973898E+03  d E =-.769739E+03  mag=     0.0000
  19 F= -.76980073E+03 E0= -.76980073E+03  d E =-.769801E+03  mag=     0.0000
  20 F= -.76981105E+03 E0= -.76981105E+03  d E =-.769811E+03  mag=     0.0000
  21 F= -.76981541E+03 E0= -.76981541E+03  d E =-.769815E+03  mag=     0.0000
  22 F= -.76982103E+03 E0= -.76982103E+03  d E =-.769821E+03  mag=     0.0000
  23 F= -.76982456E+03 E0= -.76982456E+03  d E =-.769825E+03  mag=     0.0000
  24 F= -.76982898E+03 E0= -.76982898E+03  d E =-.769829E+03  mag=     0.0000
  25 F= -.76982661E+03 E0= -.76982661E+03  d E =-.769827E+03  mag=    -0.0000
  26 F= -.76983411E+03 E0= -.76983411E+03  d E =-.769834E+03  mag=     0.0000
  27 F= -.76983301E+03 E0= -.76983301E+03  d E =-.769833E+03  mag=    -0.0000
  28 F= -.76983850E+03 E0= -.76983850E+03  d E =-.769839E+03  mag=     0.0000
  29 F= -.76983399E+03 E0= -.76983399E+03  d E =-.769834E+03  mag=    -0.0000
  30 F= -.76984138E+03 E0= -.76984138E+03  d E =-.769841E+03  mag=    -0.0000
  31 F= -.76983609E+03 E0= -.76983609E+03  d E =-.769836E+03  mag=     0.0000
  32 F= -.76984336E+03 E0= -.76984336E+03  d E =-.769843E+03  mag=    -0.0000
  33 F= -.76983746E+03 E0= -.76983746E+03  d E =-.769837E+03  mag=     0.0000
  34 F= -.76984729E+03 E0= -.76984729E+03  d E =-.769847E+03  mag=     0.0000
  35 F= -.76984170E+03 E0= -.76984170E+03  d E =-.769842E+03  mag=     0.0000
  36 F= -.76984870E+03 E0= -.76984870E+03  d E =-.769849E+03  mag=    -0.0000
  37 F= -.76984049E+03 E0= -.76984049E+03  d E =-.769840E+03  mag=     0.0000
  38 F= -.76984922E+03 E0= -.76984922E+03  d E =-.769849E+03  mag=     0.0000
  39 F= -.76982159E+03 E0= -.76982159E+03  d E =-.769822E+03  mag=    -0.0000
   1 F= -.76985222E+03 E0= -.76985222E+03  d E =-.208710E-50  mag=     0.0000
   1 F= -.76981095E+03 E0= -.76981095E+03  d E =-.169036E-46  mag=     0.0000
   1 F= -.76985479E+03 E0= -.76985479E+03  d E =-.324637E-51  mag=     0.0000

       N       E                     dE             d eps       ncg     rms          rms(c)
DAV:   1    -0.769854752206E+03   -0.76985E+03   -0.70585E-04   536   0.127E-01    0.272E-02
DAV:   2    -0.769854774926E+03   -0.22721E-04   -0.25200E-04   512   0.804E-02    0.179E-02
DAV:   3    -0.769854788461E+03   -0.13534E-04   -0.13189E-04   464   0.476E-02
   1 F= -.76985479E+03 E0= -.76985479E+03  d E =-.324637E-51  mag=     0.0000

  free  energy   TOTEN  =      -769.85478846 eV
  energy  without entropy=     -769.85478846  energy(sigma->0) =     -769.85478846
```

It has 2 electrons more than the nominal charges would give. It started from PET-OMat's structure, with the bonds round one or two ions bent to hold the extra charge, slightly shaken. In 43 steps F fell by 1.06 eV, E0 ended at −769.8548 eV, and the largest force ended at 0.052 eV/Å. The cell's moment is 0.00 μB, against 0.00 without the defect. The relaxation and the second sampling of k took 217 min of wall time on 16 CPU cores.

Its atoms are H 1, F 2 to 5, Si 6 to 17, S 18 to 53, Cu 54 to 57 and Ce 58 to 65. These are the relaxed atoms nearest to the defect, and any others that moved far, with the moments that VASP found in their spheres.

| Atom | From the defect (Å) | Offset x, y, z (Å) | Moved (Å) | Moment (μB) |
|---|---|---|---|---|
| H1 (the defect's) | 0.00 | 0.00 0.00 0.00 |  | 0.00 |
| Si11 | 1.54 | 0.81 0.93 0.92 | 0.55 | 0.00 |
| S18 | 2.50 | 1.39 −1.02 1.81 | 0.18 | 0.00 |
| S20 | 2.55 | 1.31 1.89 −1.10 | 0.43 | −0.01 |
| S53 | 2.77 | −0.74 1.50 2.21 | 0.18 | 0.01 |
| Ce59 | 2.79 | −1.12 0.71 −2.45 | 0.11 | 0.99 |
| S27 | 2.98 | 1.09 −1.24 −2.48 | 0.08 | 0.00 |
| S24 | 3.08 | −3.00 −0.41 −0.57 | 0.06 | 0.00 |
| F2 | 3.12 | 2.11 1.74 1.51 | 0.59 | 0.00 |
| Si12 | 3.15 | 2.47 0.24 −1.94 | 0.17 | 0.00 |
| F3 | 3.33 | −0.49 −3.29 −0.08 | 0.06 | 0.00 |
| Cu57 | 3.91 | 3.24 −2.12 0.53 | 0.39 | 0.00 |
| Cu54 | 3.92 | −1.91 3.14 1.36 | 0.09 | 0.00 |
| S43 | 3.97 | −2.45 3.00 −0.84 | 0.04 | −0.01 |

VASP's levels round the last filled one were these, in eV.

```
 spin component 1
 k-point     1 :       0.2300   -0.2720    0.2500
  band No.  band energies     occupation
    212       3.9351      1.00000
    213       3.9841      1.00000
    214       4.0008      1.00000
    215       4.0369      1.00000
    216       4.0757      1.00000
    217       4.2107      1.00000
    218       6.3416      0.00000
    219       6.4365      0.00000
    220       6.5562      0.00000
    221       6.6453      0.00000
    222       6.6754      0.00000
    223       6.7784      0.00000
 spin component 2
 k-point     1 :       0.2300   -0.2720    0.2500
  band No.  band energies     occupation
    212       3.9357      1.00000
    213       3.9849      1.00000
    214       4.0010      1.00000
    215       4.0354      1.00000
    216       4.0751      1.00000
    217       4.2119      1.00000
    218       6.3376      0.00000
    219       6.4525      0.00000
    220       6.5298      0.00000
    221       6.6681      0.00000
    222       6.6980      0.00000
    223       6.7680      0.00000
```

The mean potential at the atoms differs from the perfect cell's so that −0.032 eV is added to each, and the perfect cell's highest filled level, 4.086 eV, is taken away. The shares are from VASP's projections on the atoms.

| Spin | Band | Level (eV) | Filling | Atoms spanned | Largest shares |
|---|---|---|---|---|---|
| up | 217 | 0.09 | 1.00 | 2.8 | Cu54 57%, S53 16%, S43 4% |
| up | 218 | 2.22 | 0.00 | 9 | Ce62 29%, Ce60 8%, Ce58 7% |
| down | 217 | 0.09 | 1.00 | 2.9 | Cu54 56%, S53 16%, S43 4% |
| down | 218 | 2.22 | 0.00 | 12.1 | Ce60 20%, Ce64 14%, Ce62 8% |

VASP's potentials at the atoms were these, in eV.

```
       1 -33.2811       2 -79.8811       3 -81.0361       4 -81.0691       5 -81.0422
       6 -88.7231       7 -88.8878       8 -88.6773       9 -88.8129      10 -89.2717
      11 -88.5326      12 -88.6105      13 -88.9021      14 -88.9177      15 -88.7408
      16 -89.3331      17 -89.3262      18 -90.1268      19 -90.4504      20 -90.0395
      21 -90.5563      22 -89.8126      23 -89.6587      24 -89.6030      25 -89.9333
      26 -89.7546      27 -89.3834      28 -89.4275      29 -89.6038      30 -89.6151
      31 -89.5130      32 -89.5888      33 -89.4096      34 -89.6987      35 -89.6776
      36 -90.5803      37 -90.5648      38 -90.5207      39 -90.5534      40 -89.9271
      41 -89.6431      42 -89.4831      43 -89.9621      44 -89.6847      45 -89.4171
      46 -89.4529      47 -89.7564      48 -89.5194      49 -89.4782      50 -89.6074
      51 -89.5606      52 -89.6147      53 -89.1477      54 -70.8654      55 -70.9430
      56 -70.9513      57 -70.8683      58 -85.3110      59 -85.1894      60 -85.3127
      61 -85.3418      62 -85.4448      63 -85.2307      64 -85.2556      65 -85.2383
```

The point-charge model gives +0.183 eV for the images. Beyond 5.02 Å the 38 far atoms' potentials differ from the model's by −0.021 V, with a scatter of 0.044 V. So E_corr = 0.183 − (−1)(−0.021) = +0.162 eV.

E_defect − E_perfect = −769.8548 − (−772.2911) = 2.436 eV.

With the second sampling of k the same atoms gave this.

```
   1 F= -.76977012E+03 E0= -.76977012E+03  d E =-.795276E-13  mag=     0.0000
```

There the difference is −769.7701 − (−772.1946) = 2.424 eV. The error bar is √(0.012² + 0.044² + 0.004²), which is rounded to 0.05 eV.

Against the pure elements, with E_F = 0, E_f = 2.436 + (0.162) − (−3.410) + (−1)(4.117) = 1.89 ± 0.05 eV. It becomes 1.89 − (0.00) = 1.89 eV when fixed by the rival phases.

##### Its transition levels

Its lowest states cross where E_F = (1.89 − (0.09))/2 = 0.90 eV, from +1 to −1.

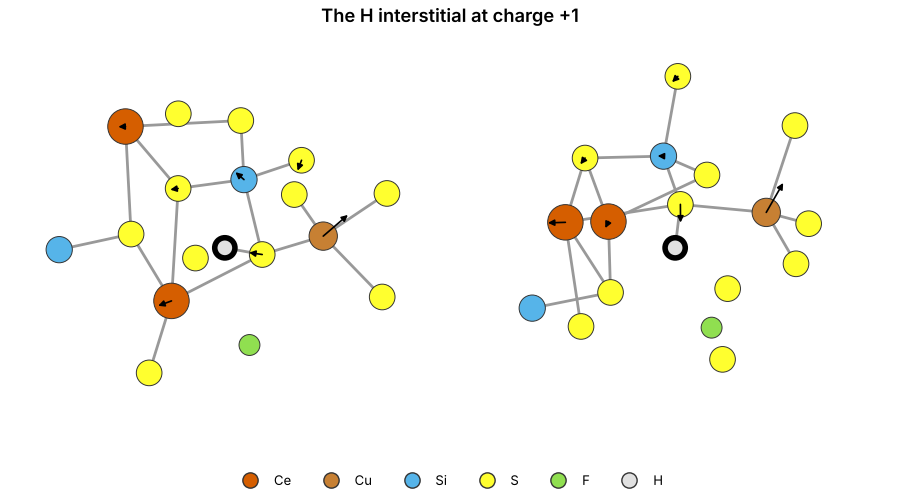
The relaxed atoms within 4.6 Å of the H interstitial at charge +1, in two views. The defect's own atom has a thick black ring. An arrow starts at an atom's new place and shows the move that brought it there, 2 times enlarged, where that is over 0.1 Å.

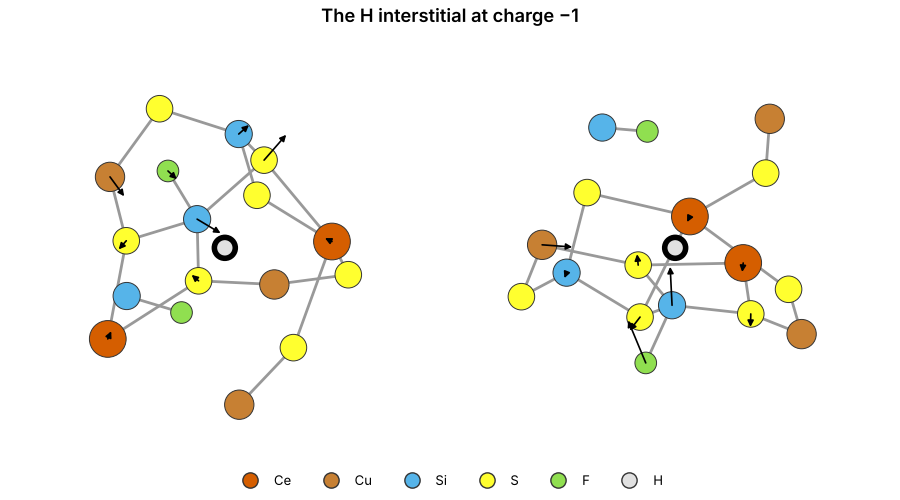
The relaxed atoms within 4.4 Å of the H interstitial at charge −1, in two views. The defect's own atom has a thick black ring. An arrow starts at an atom's new place and shows the move that brought it there, 2 times enlarged, where that is over 0.1 Å.

### All the dopants' energies

| Dopant | Charge | fixed by the rival phases (eV) | Error bar (eV) |
|---|---|---|---|
| Ca-on-Ce substitute | −1 | 1.44 | 0.04 |
| Cl-on-S substitute | +1 | 0.11 | 0.05 |
| Zn-on-Cu substitute | +1 | −0.18 | 0.06 |
| O-on-F substitute | −1 | 2.34 | 0.05 |
| Al-on-Si substitute | −1 | 2.45 | 0.06 |
| Nb-on-Si substitute | +1 | 0.98 | 0.04 |
| Nb-on-Si substitute | 0 | 1.89 | 0.01 |
| Nb-on-Si substitute | −1 | 3.62 | 0.07 |
| H interstitial | +1 | 0.09 | 0.05 |
| H interstitial | 0 | 2.03 | 0.07 |
| H interstitial | −1 | 1.89 | 0.05 |

These are for a Fermi level at the valence band's top. A value that stays negative at the crystal's own Fermi level means that the dopant would alloy with it, or form a compound that wasn't counted.

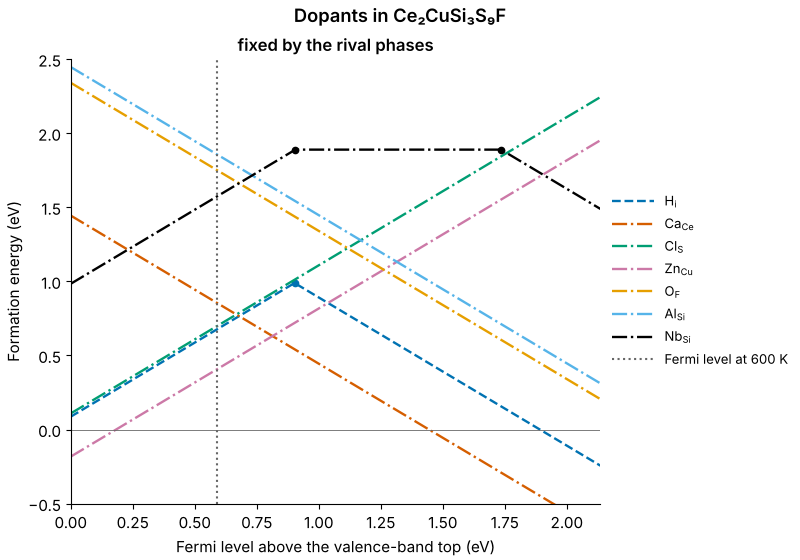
Each dopant's formation energy against the Fermi level, in the lowest of the charge states that gave an energy, at the chemical potentials that the neighbouring phases fix. A line's slope is the charge, and a dot is a transition level. Each dopant is as rich as its element and the binaries that were calculated allow, and its subscript is the site that it takes, or i between the sites. The dotted line is the Fermi level at which the undoped crystal is neutral at 600 K. Lines above 2.5 eV or below −0.5 eV are cut off.

| Dopant | Transition levels (eV above the valence band's top) |
|---|---|
| Ca-on-Ce substitute | −1 throughout, of the charges tried |
| Cl-on-S substitute | +1 throughout, of the charges tried |
| Zn-on-Cu substitute | +1 throughout, of the charges tried |
| O-on-F substitute | −1 throughout, of the charges tried |
| Al-on-Si substitute | −1 throughout, of the charges tried |
| Nb-on-Si substitute | (+1/0) at 0.91 ± 0.04; (0/−1) at 1.74 ± 0.07 |
| H interstitial | (+1/−1) at 0.90 ± 0.03 |

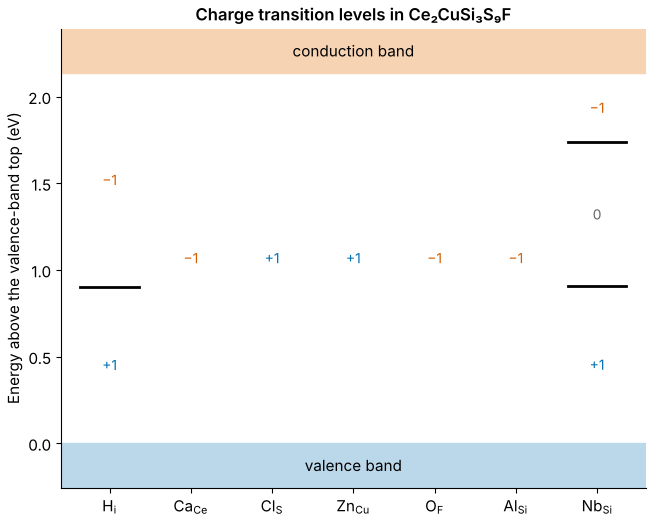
Each dopant's transition levels in the gap, as black bars, with the charge that it takes for a Fermi level between them. Only some charges were tried, so a level can be missing, most of all for a dear defect. One without a bar keeps one of those charges across the gap, and a range too narrow for a label has none.

### What doping would give

For each dopant the neutrality of the crystal was solved again, with 1.0×10¹⁸ of its atoms per cm³ put in whether or not they would dissolve. The native defects reach equilibrium with them at 600 K, and all are then frozen and cooled to 300 K. Where native defects are cheap they take up a dopant's charge, and the carriers stay near the undoped crystal's, which has 7.7×10¹⁴ holes and under 1 electrons per cm³ when fixed by the rival phases.

| Dopant | Condition | Fermi level at 600 K (eV) | Commonest native defect (cm⁻³) | Fermi level at 300 K (eV) | Free holes (cm⁻³) | Free electrons (cm⁻³) | Self-trapped carriers (cm⁻³) | The sought free carrier, middle 68% of 150 draws from the error bars |
|---|---|---|---|---|---|---|---|---|
| Ca-on-Ce substitute | fixed by the rival phases | 0.56 | Cu interstitial, 1.4×10¹⁸ | 0.25 | 1.3×10¹⁵ | under 1 | not calculated | holes, 5.6×10¹⁴ to 2.9×10¹⁵ |
| Cl-on-S substitute | fixed by the rival phases | 0.62 | S-on-F antisite, 1.3×10¹⁸ | 0.28 | 4.4×10¹⁴ | under 1 | not calculated | electrons, under 1 |
| Zn-on-Cu substitute | fixed by the rival phases | 0.62 | S-on-F antisite, 1.3×10¹⁸ | 0.28 | 4.4×10¹⁴ | under 1 | not calculated | electrons, under 1 |
| O-on-F substitute | fixed by the rival phases | 0.56 | Cu interstitial, 1.4×10¹⁸ | 0.25 | 1.3×10¹⁵ | under 1 | not calculated | holes, 5.6×10¹⁴ to 2.9×10¹⁵ |
| Al-on-Si substitute | fixed by the rival phases | 0.56 | Cu interstitial, 1.4×10¹⁸ | 0.25 | 1.3×10¹⁵ | under 1 | not calculated | holes, 5.6×10¹⁴ to 2.9×10¹⁵ |
| Nb-on-Si substitute | fixed by the rival phases | 0.62 | S-on-F antisite, 1.3×10¹⁸ | 0.76 | 4.4×10⁶ | under 1 | not calculated | electrons, under 1 |
| H interstitial | fixed by the rival phases | 0.62 | S-on-F antisite, 1.3×10¹⁸ | 0.29 | 4.1×10¹⁴ | under 1 | not calculated | electrons, under 1 |

### Limits

Each dopant was tried on one site, from one start for each charge, and all of hydrogen's charges started from its neutral structure. One that would rather sit elsewhere, or pair with a native defect, could compensate itself, and that wasn't tested. The error bars leave out the cell's size and the functional.

